# Simulated properties of Sr5Ge2Cl2, polymorph S1

The nominal charges in Sr5Ge2Cl2 are Sr +2, Ge -4 and Cl -1. A structure search gave the polymorphs and their orderings their names. “The learned potential” is the interatomic potential of that search. PET-MAD and PET-OMat are open learned potentials, and are named wherever they're used. Our DFT code, like VASP, is a plane-wave DFT code. These logs supplement a report on the compound, whose other calculations supply the inputs that aren't derived here.

S3, an ordered state of polymorph S1, as relaxed in r²SCAN+rVV10 with no U, in fractional coordinates:
P21/c; a 7.562, b 9.083, c 16.224, α 90.0, β 90.1, γ 90.0
Sr 4e 0.801 0.114 0.383
Sr 4e 0.800 0.613 0.617
Sr 4e 0.999 0.750 0.925
Sr 4e 0.501 0.251 0.043
Sr 4e 0.345 0.500 0.750
Ge 4e 0.234 0.445 0.933
Ge 4e 0.234 0.945 0.067
Cl 4e 0.292 0.329 0.204
Cl 4e 0.291 0.829 0.796
Sr has 5 or 6 Ge/Cl at 3.03–3.46 Å.
By those neighbours, the Sr polyhedra share corners, edges and faces with one another and form a three-dimensional network. All the bonds between cations and anions together form a three-dimensional network.

A calculation below may use another cell or other axes, or relax the structure again.

## Elastic constants of Sr5Ge2Cl2, polymorph S1

The elastic tensor says how hard the crystal is to deform in each way, and so whether it is mechanically stable, how stiff a polycrystal or a film of it would be, and how fast sound travels in it. It is found here by straining the cell a little, relaxing the atoms and reading the stress.

The values are for this polymorph's structure S3.

### The set-up

The calculations are in VASP, with the projector augmented-wave method, plane waves up to 600 eV and r²SCAN+rVV10. The cell has 36 atoms, and its k-mesh is 3×2×2, centred on Γ. There is no spin polarisation or spin–orbit coupling. Every distorted cell keeps that mesh and the same Fourier grids, of which the finer is 120×144×240, so that the errors of the grids cancel between cells. VASP calculates one fixed geometry at a time, which is called a point, and a quasi-Newton optimiser outside it moves the atoms between points, with a first guess at the curvatures that it corrects as it goes. The first point of a run starts from rough orbitals in PBE.

These settings move the minimum a little, so the cell was relaxed again, from where an earlier relaxation had ended, and then the atoms alone. The points' volumes were 1114.38, 1131.63, 1114.13, 1114.97, 1114.37, 1114.37, 1114.37, 1114.37, 1114.37 and 1114.37 Å³. A soft crystal's stress depends strongly on where its atoms sit, so the limit on forces is 3 meV/Å, or 6 after eight points. VASP's input for the last of these points was:

```
ENCUT = 600
PREC = Normal
LASPH = True
GGA_COMPAT = False
LMAXMIX = 6
LREAL = False
ISIF = 2
ALGO = Normal
EDIFF = 1.8e-06
NELM = 100
NELMIN = 14
NBANDS = 217
ISMEAR = 0
SIGMA = 0.03
NGXF = 120
NGYF = 144
NGZF = 240
NGX = 48
NGY = 60
NGZ = 108
AMIX = 0.4
AMIX_MAG = 0.6
BMIX_MAG = 0.3
AMIN = 0.1
METAGGA = R2SCAN
LUSE_VDW = True
IVDW_NL = 2
BPARAM = 11.95
CPARAM = 0.0093
```

At the first point the electrons settled in these cycles, whose columns are the step, the energy in eV, its change, the change of the band energy, the number of evaluations, and the residuals of the orbitals and of the density:

```
DAV:   1    -0.595027049546E+03   -0.59503E+03   -0.12309E+01  3692   0.138E+01    0.590E+01
DAV:   2    -0.594874511965E+03    0.15254E+00   -0.88618E-01  5056   0.521E+00    0.334E+01
DAV:   3    -0.594867635553E+03    0.68764E-02   -0.68554E-01  4600   0.271E+00    0.426E+00
DAV:   4    -0.594849647104E+03    0.17988E-01   -0.18540E-01  5096   0.219E+00    0.398E+00
DAV:   5    -0.594852113812E+03   -0.24667E-02   -0.17944E-02  5736   0.391E-01    0.573E-01
DAV:   6    -0.594851994450E+03    0.11936E-03   -0.63265E-04  5160   0.117E-01    0.377E-01
DAV:   7    -0.594851859780E+03    0.13467E-03   -0.22885E-04  4944   0.100E-01    0.794E-02
DAV:   8    -0.594851846590E+03    0.13190E-04   -0.46741E-05  3680   0.456E-02    0.679E-02
DAV:   9    -0.594851840524E+03    0.60666E-05   -0.42229E-06  2800   0.246E-02    0.338E-02
DAV:  10    -0.594851840279E+03    0.24492E-06   -0.54457E-06  2848   0.123E-02
```

For each point the next listing has VASP's last cycle, its energy in eV and its stress, and then the largest force. The stress is in kbar, in the order xx, yy, zz, xy, yz, zx, and is positive in compression. Below, stresses are multiplied by −0.1, to be in GPa and positive in tension, and are put in the order xx, yy, zz, yz, xz, xy.

```
point 1
DAV:  10    -0.594851840279E+03    0.24492E-06   -0.54457E-06  2848   0.123E-02
   1 F= -.59485184E+03 E0= -.59485184E+03  d E =-.928875E-15
  in kB       0.20974    -0.37515    -1.58355     0.00000     0.00000     0.23264
  largest force 47.9 meV/Å
point 2
DAV:  14    -0.594824044023E+03    0.15149E-05   -0.69471E-06  2796   0.146E-02
   1 F= -.59482404E+03 E0= -.59482404E+03  d E =-.117969E-13
  in kB      -4.82065    -4.85027    -5.78684     0.00000     0.00000     0.21986
  largest force 47.1 meV/Å
point 3
DAV:  14    -0.594855761119E+03    0.13797E-06   -0.84736E-06  2982   0.106E-02
   1 F= -.59485576E+03 E0= -.59485576E+03  d E =-.231646E-14
  in kB      -0.53367    -0.38968    -0.09600     0.00000     0.00000    -0.01570
  largest force 20.2 meV/Å
point 4
DAV:   8    -0.594856219291E+03    0.37639E-06   -0.17709E-06  2472   0.312E-02
   1 F= -.59485622E+03 E0= -.59485622E+03  d E =-.221264E-15
  in kB      -0.71961    -0.76870    -0.82036     0.00000     0.00000    -0.01636
  largest force 6.5 meV/Å
point 5
DAV:   9    -0.594856318725E+03   -0.16320E-05   -0.21837E-06  2176   0.103E-02
   1 F= -.59485632E+03 E0= -.59485632E+03  d E =-.764047E-15
  in kB      -0.46303    -0.45887    -0.46926     0.00000     0.00000    -0.00164
  largest force 4.4 meV/Å
point 6
DAV:   5    -0.594856319962E+03    0.15886E-06   -0.43444E-07  1984   0.336E-03
   1 F= -.59485632E+03 E0= -.59485632E+03  d E =-.768751E-15
  in kB      -0.45901    -0.45824    -0.47258    -0.00000    -0.00000    -0.00410
  largest force 4.3 meV/Å
point 7
DAV:   8    -0.594856345523E+03    0.38659E-06   -0.12613E-06  2240   0.969E-03
   1 F= -.59485635E+03 E0= -.59485635E+03  d E =-.417500E-15
  in kB      -0.58055    -0.58064    -0.57781     0.00000    -0.00000     0.04488
  largest force 3.1 meV/Å
point 8
DAV:   7    -0.594856364070E+03   -0.38010E-06   -0.19419E-06  2288   0.844E-03
   1 F= -.59485636E+03 E0= -.59485636E+03  d E =-.468975E-15
  in kB      -0.62353    -0.62117    -0.62037     0.00000    -0.00000     0.01702
  largest force 2.7 meV/Å
point 9
DAV:   6    -0.594856343156E+03   -0.11102E-05   -0.78306E-06  3312   0.242E-02
   1 F= -.59485634E+03 E0= -.59485634E+03  d E =-.582393E-15
  in kB      -0.50335    -0.50755    -0.52687     0.00000    -0.00000     0.00815
  largest force 1.8 meV/Å
point 10
DAV:  14    -0.594856343571E+03    0.30348E-07   -0.29968E-09  1858   0.131E-03
   1 F= -.59485634E+03 E0= -.59485634E+03  d E =-.583707E-15
  in kB      -0.51159    -0.51647    -0.53563     0.00000    -0.00000     0.00891
  largest force 1.8 meV/Å
```

The last point's cell, and its atoms' positions in Å and forces in eV/Å, follow. The atoms are in the order 8 Cl, 8 Ge and 20 Sr.

```
  volume of cell :     1114.37
      direct lattice vectors                 reciprocal lattice vectors
     7.575070143  0.000000000  0.006131912     0.132011877 -0.000000000  0.000126416
    -0.000000000  9.083566089  0.000000000     0.000000000  0.110088922 -0.000000000
    -0.015508773  0.000000000 16.195260448    -0.000049983 -0.000000000  0.061746412

 POSITION                                       TOTAL-FORCE (eV/Angst)
 -----------------------------------------------------------------------------------
      2.20432      2.98757      3.30702        -0.000741     -0.000821     -0.000040
      2.19365      7.52701     12.89229         0.000132      0.000687     -0.000276
      5.35524      6.09600     12.89437         0.000741      0.000821      0.000040
      5.36591      1.55656      3.30910        -0.000132     -0.000687      0.000276
      5.35816      2.98522     11.40673        -0.000132      0.000687      0.000276
      5.36299      7.52935      4.79674         0.000741     -0.000821      0.000040
      2.20140      6.09834      4.79466         0.000132     -0.000687     -0.000276
      2.19657      1.55421     11.40465        -0.000741      0.000821     -0.000040
      1.75322      4.04495     15.12325         0.000231      0.000967      0.001551
      1.76769      8.58721      1.07467         0.000485     -0.000192      0.000072
      1.75994      5.03814      9.17230         0.000485      0.000192      0.000072
      1.76098      0.49683      7.02561         0.000231     -0.000967      0.001551
      5.79962      4.04543      7.02909        -0.000485     -0.000192     -0.000072
      5.79858      8.58673      9.17578        -0.000231      0.000967     -0.001551
      5.80634      5.03862      1.07815        -0.000231     -0.000967     -0.001551
      5.79187      0.49636     15.12672        -0.000485      0.000192     -0.000072
      6.05173      1.02976      6.21512        -0.001247     -0.000400      0.001085
      6.04361      5.56995      9.98813         0.000935     -0.000068      0.000622
      1.50783      8.05381      9.98627         0.001247      0.000400     -0.001085
      1.51595      3.51362      6.21326        -0.000935      0.000068     -0.000622
      7.55999      6.81311     14.98495         0.000374      0.000013     -0.000077
      3.78771      2.27301      0.70424        -0.000228     -0.000223      0.000194
     -0.00043      2.27046      1.21644        -0.000374     -0.000013      0.000077
      3.77185      6.81055     15.49715         0.000228      0.000223     -0.000194
      2.60286      4.54064     12.14851         0.000754      0.000445      0.000684
      2.61061      0.00114      4.05088         0.000754     -0.000445      0.000684
      1.50819      1.02817     14.31089        -0.000935     -0.000068     -0.000622
      1.51558      5.57154      1.88864         0.001247     -0.000400     -0.001085
      6.05137      8.05540      1.89050         0.000935      0.000068      0.000622
      6.04398      3.51202     14.31275        -0.001247      0.000400      0.001085
      3.77961      6.81480      7.39952         0.000228     -0.000223     -0.000194
     -0.00819      2.27132      9.31407        -0.000374      0.000013      0.000077
      3.77995      2.26877      8.80187        -0.000228      0.000223      0.000194
      7.56775      6.81224      6.88732         0.000374     -0.000013     -0.000077
      4.95670      4.54292      4.05289        -0.000754     -0.000445     -0.000684
      4.94895      9.08243     12.15052        -0.000754      0.000445     -0.000684
 -----------------------------------------------------------------------------------
    total drift:                                0.000000      0.000000     -0.000000
```

This is the unstrained structure of polymorph S1. Reduced by its symmetry, with the conventional cell in Å and degrees and one atom of each site, it is:

```
Pcca; a 9.084, b 7.575, c 16.195, α 90.0, β 90.0, γ 90.0
Sr 8f 0.613 0.200 0.883
Sr 4d 0.250 0.000 0.425
Sr 4e 0.750 0.500 0.543
Sr 4c 0.000 0.655 0.250
Ge 8f 0.945 0.767 0.434
Cl 8f 0.829 0.709 0.704
Sr has 5 or 6 Ge/Cl at 3.03–3.45 Å.
```

Tensors and directions refer to the frame that has x along b, y along a and z along c. In it the conventional cell's vectors, in Å, are:

```
a = 0.0000 9.0836 0.0000
b = -7.5751 0.0000 -0.0061
c = -0.0155 0.0000 16.1953
```

### The strained cells

Hooke's law in Voigt's notation is σ = C ε, where the indices 1 to 6 stand for xx, yy, zz, yz, xz and xy, and a shear is the engineering strain, twice the tensor's entry. The symmetry of this cell leaves 13 independent constants. Each strain gives six stresses, and 4 strains fix them all. Each is taken with both signs, and half the difference of the two stresses is used, which cancels the stress at rest and the term of second order. In each run the first point has the atoms carried along by the strain, and the later ones relax them at a fixed cell. The last geometry is calculated again, from its own orbitals, since the stress settles later than the energy. The forces' change between such repeats is their noise, and can take them a little over the limit.

Strain 1 is ε₁ = 1%.

```
point 1
DAV:  10    -0.594839182332E+03    0.12321E-05   -0.11599E-06  2248   0.652E-03
   1 F= -.59483918E+03 E0= -.59483918E+03  d E =-.476461E-19
  in kB      -5.61074    -2.03995    -2.36295     0.00000     0.00000     0.00831
  largest force 31.3 meV/Å
point 2
DAV:  10    -0.594842437141E+03    0.10895E-05   -0.61965E-06  2528   0.117E-02
   1 F= -.59484244E+03 E0= -.59484244E+03  d E =-.129352E-14
  in kB      -4.34943    -1.94965    -3.58281     0.00000     0.00000     0.03590
  largest force 10.1 meV/Å
point 3
DAV:   8    -0.594842700862E+03   -0.56453E-06   -0.10664E-06  2184   0.792E-03
   1 F= -.59484270E+03 E0= -.59484270E+03  d E =-.259178E-11
  in kB      -4.71760    -2.08902    -3.34432     0.00000     0.00000     0.01160
  largest force 2.2 meV/Å
point 4
DAV:   6    -0.594842703251E+03   -0.10911E-05   -0.58781E-06  2784   0.178E-02
   1 F= -.59484270E+03 E0= -.59484270E+03  d E =-.231478E-11
  in kB      -4.62321    -2.01060    -3.30448     0.00000     0.00000     0.03302
  largest force 1.2 meV/Å
point 5
DAV:  14    -0.594842598282E+03   -0.19339E-07   -0.10538E-07  1964   0.195E-03
   1 F= -.59484260E+03 E0= -.59484260E+03  d E =-.262944E-11
  in kB      -4.56937    -1.98453    -3.34020     0.00000     0.00000     0.07279
  largest force 4.1 meV/Å
point 6
DAV:  14    -0.594842697328E+03   -0.14006E-07   -0.14768E-07  1936   0.213E-03
   1 F= -.59484270E+03 E0= -.59484270E+03  d E =-.258720E-11
  in kB      -4.58331    -1.98554    -3.30901     0.00000     0.00000     0.03417
  largest force 0.7 meV/Å
point 7
DAV:  14    -0.594842697314E+03    0.40382E-08   -0.25111E-09  1884   0.129E-03
   1 F= -.59484270E+03 E0= -.59484270E+03  d E =-.258633E-11
  in kB      -4.57991    -1.98203    -3.30542     0.00000     0.00000     0.03442
  largest force 1.1 meV/Å
```

The last point's cell, positions and forces are:

```
  volume of cell :     1125.52
      direct lattice vectors                 reciprocal lattice vectors
     7.650820800  0.000000000  0.006131900     0.130704829  0.000000000  0.000126416
    -0.000000000  9.083566100 -0.000000000    -0.000000000  0.110088922  0.000000000
    -0.015663900 -0.000000000 16.195260400    -0.000049488  0.000000000  0.061746412

 POSITION                                       TOTAL-FORCE (eV/Angst)
 -----------------------------------------------------------------------------------
      2.23542      2.98742      3.30180         0.000308      0.000374      0.000018
      2.22594      7.53037     12.89688        -0.000015     -0.000419     -0.000064
      5.39974      6.09614     12.89959        -0.000308     -0.000374     -0.000018
      5.40921      1.55320      3.30451         0.000015      0.000419      0.000064
      5.40138      2.98858     11.40214         0.000015     -0.000419      0.000064
      5.40757      7.52920      4.80196        -0.000308      0.000374     -0.000018
      2.23377      6.09498      4.79925        -0.000015      0.000419     -0.000064
      2.22758      1.55436     11.39943         0.000308     -0.000374      0.000018
      1.76383      4.04544     15.12546         0.000210     -0.000060     -0.000333
      1.77716      8.58708      1.07241        -0.000297      0.000056      0.000053
      1.76932      5.03827      9.17004        -0.000297     -0.000056      0.000053
      1.77166      0.49634      7.02783         0.000210      0.000060     -0.000333
      5.86583      4.04529      7.03135         0.000297      0.000056     -0.000053
      5.86350      8.58723      9.17356        -0.000210     -0.000060      0.000333
      5.87133      5.03812      1.07593        -0.000210      0.000060      0.000333
      5.85800      0.49649     15.12898         0.000297     -0.000056     -0.000053
      6.12338      1.02871      6.21354         0.000295     -0.000023      0.000039
      6.12277      5.57134      9.99280        -0.001088     -0.000118     -0.000346
      1.51177      8.05485      9.98785        -0.000295      0.000023     -0.000039
      1.51239      3.51223      6.20859         0.001088      0.000118      0.000346
     -0.01430      6.81239     14.97641        -0.000057      0.000154      0.000441
      3.82435      2.26949      0.69297         0.000206      0.000597      0.000383
      7.64946      2.27117      1.22499         0.000057     -0.000154     -0.000441
      3.81080      6.81408     15.50842        -0.000206     -0.000597     -0.000383
      2.63780      4.54239     12.14855        -0.000360     -0.000162     -0.000068
      2.64563      9.08296      4.05092        -0.000360      0.000162     -0.000068
      1.50456      1.02956     14.30622         0.001088     -0.000118      0.000346
      1.51961      5.57050      1.89022        -0.000295     -0.000023     -0.000039
      6.13060      8.05401      1.89517        -0.001088      0.000118     -0.000346
      6.11555      3.51307     14.31117         0.000295      0.000023      0.000039
      3.81864      6.81127      7.41079        -0.000206      0.000597     -0.000383
      7.64163      2.27061      9.32262         0.000057      0.000154     -0.000441
      3.81652      2.27229      8.79060         0.000206     -0.000597      0.000383
     -0.00647      6.81296      6.87878        -0.000057     -0.000154      0.000441
      4.99736      4.54118      4.05285         0.000360      0.000162      0.000068
      4.98953      0.00061     12.15048         0.000360     -0.000162      0.000068
 -----------------------------------------------------------------------------------
    total drift:                               -0.000000      0.000000     -0.000000
```

Strain 1 reversed is ε₁ = −1%.

```
point 1
DAV:  10    -0.594837081698E+03    0.13592E-05   -0.31729E-06  2616   0.932E-03
   1 F= -.59483708E+03 E0= -.59483708E+03  d E =-.638251E-17
  in kB       4.93910     1.08339     1.36998     0.00000     0.00000     0.00943
  largest force 32.3 meV/Å
point 2
DAV:  10    -0.594840527071E+03   -0.19085E-07   -0.66067E-06  2672   0.143E-02
   1 F= -.59484053E+03 E0= -.59484053E+03  d E =-.225366E-15
  in kB       3.48869     1.04073     2.77998     0.00000     0.00000     0.03607
  largest force 17.3 meV/Å
point 3
DAV:   8    -0.594841059847E+03   -0.11900E-05   -0.98596E-07  2232   0.862E-03
   1 F= -.59484106E+03 E0= -.59484106E+03  d E =-.713534E-14
  in kB       3.65950     0.92444     2.28674     0.00000     0.00000     0.01662
  largest force 2.5 meV/Å
point 4
DAV:   7    -0.594841057714E+03   -0.73118E-06   -0.28890E-06  2464   0.864E-03
   1 F= -.59484106E+03 E0= -.59484106E+03  d E =-.100898E-13
  in kB       3.74474     0.99021     2.34941     0.00000     0.00000     0.03436
  largest force 2.7 meV/Å
point 5
DAV:  14    -0.594841069032E+03    0.14705E-07   -0.17189E-08  1940   0.154E-03
   1 F= -.59484107E+03 E0= -.59484107E+03  d E =-.108383E-13
  in kB       3.76311     1.02163     2.40369     0.00000     0.00000     0.02288
  largest force 1.3 meV/Å
point 6
DAV:  14    -0.594841069052E+03    0.69122E-09   -0.94735E-10  1856   0.203E-04
   1 F= -.59484107E+03 E0= -.59484107E+03  d E =-.109689E-13
  in kB       3.76470     1.02349     2.40552     0.00000     0.00000     0.02296
  largest force 1.0 meV/Å
```

The last point's cell, positions and forces are:

```
  volume of cell :     1103.23
      direct lattice vectors                 reciprocal lattice vectors
     7.499319400 -0.000000000  0.006131900     0.133345331  0.000000000  0.000126416
    -0.000000000  9.083566100  0.000000000     0.000000000  0.110088922  0.000000000
    -0.015353700  0.000000000 16.195260400    -0.000050488 -0.000000000  0.061746412

 POSITION                                       TOTAL-FORCE (eV/Angst)
 -----------------------------------------------------------------------------------
      2.17197      2.98438      3.31206        -0.000602      0.000485      0.000119
      2.16238      7.52696     12.88656        -0.000573     -0.000252      0.000126
      5.31200      6.09918     12.88934         0.000602     -0.000485     -0.000119
      5.32159      1.55661      3.31483         0.000573      0.000252     -0.000126
      5.31391      2.98518     11.41246         0.000573     -0.000252     -0.000126
      5.31967      7.52617      4.79170         0.000602      0.000485     -0.000119
      2.17005      6.09839      4.78893        -0.000573      0.000252      0.000126
      2.16429      1.55740     11.40969        -0.000602     -0.000485      0.000119
      1.74364      4.04525     15.12145         0.000233     -0.000021     -0.000070
      1.75706      8.58680      1.07671        -0.000495      0.000380     -0.000727
      1.74938      5.03855      9.17434        -0.000495     -0.000380     -0.000727
      1.75132      0.49654      7.02382         0.000233      0.000021     -0.000070
      5.73458      4.04501      7.02706         0.000495      0.000380      0.000727
      5.73265      8.58703      9.17757        -0.000233     -0.000021      0.000070
      5.74032      5.03832      1.07994        -0.000233      0.000021      0.000070
      5.72691      0.49677     15.12469         0.000495     -0.000380      0.000727
      5.97297      1.02836      6.21987         0.000481      0.000167     -0.000460
      5.97062      5.57076      9.98590        -0.000174      0.000020      0.000248
      1.51100      8.05521      9.98153        -0.000481     -0.000167      0.000460
      1.51335      3.51280      6.21549         0.000174     -0.000020     -0.000248
     -0.01417      6.81276     14.98180        -0.000037      0.000005     -0.000445
      3.74889      2.27026      0.71602         0.000094      0.000299     -0.000368
      7.49814      2.27081      1.21959         0.000037     -0.000005      0.000445
      3.73508      6.81330     15.48537        -0.000094     -0.000299      0.000368
      2.56770      4.54218     12.14862        -0.000397     -0.000130      0.000005
      2.57538      9.08317      4.05099        -0.000397      0.000130      0.000005
      1.50567      1.02898     14.31312         0.000174      0.000020     -0.000248
      1.51867      5.57014      1.88390        -0.000481      0.000167      0.000460
      5.97829      8.05458      1.88827        -0.000174     -0.000020      0.000248
      5.96529      3.51342     14.31750         0.000481     -0.000167     -0.000460
      3.74276      6.81205      7.38774        -0.000094      0.000299      0.000368
      7.49046      2.27097      9.31722         0.000037      0.000005      0.000445
      3.74121      2.27152      8.81365         0.000094     -0.000299     -0.000368
     -0.00650      6.81259      6.88417        -0.000037     -0.000005     -0.000445
      4.91627      4.54139      4.05278         0.000397      0.000130     -0.000005
      4.90859      0.00039     12.15041         0.000397     -0.000130     -0.000005
 -----------------------------------------------------------------------------------
    total drift:                                0.000000      0.000000     -0.000000
```

Strain 2 is ε₂ = 1%.

```
point 1
DAV:  11    -0.594826562689E+03    0.54535E-06   -0.63013E-07  2188   0.833E-03
   1 F= -.59482656E+03 E0= -.59482656E+03  d E =-.443682E-12
  in kB      -2.02812    -9.20128    -2.11247     0.00000     0.00000     0.00789
  largest force 23.2 meV/Å
point 2
DAV:   8    -0.594827753965E+03   -0.73142E-06   -0.10387E-06  2304   0.116E-02
   1 F= -.59482775E+03 E0= -.59482775E+03  d E =-.170577E-14
  in kB      -2.01806    -8.88782    -2.54827     0.00000     0.00000     0.04263
  largest force 6.0 meV/Å
point 3
DAV:   7    -0.594827812165E+03   -0.88163E-06   -0.16484E-06  2344   0.646E-03
   1 F= -.59482781E+03 E0= -.59482781E+03  d E =-.280642E-15
  in kB      -2.03818    -8.87876    -2.40391     0.00000     0.00000     0.01224
  largest force 3.9 meV/Å
point 4
DAV:   5    -0.594827817716E+03    0.16668E-06   -0.76686E-06  2904   0.190E-02
   1 F= -.59482782E+03 E0= -.59482782E+03  d E =-.207950E-15
  in kB      -1.94873    -8.82582    -2.31526     0.00000     0.00000     0.01913
  largest force 2.4 meV/Å
point 5
DAV:  14    -0.594827689431E+03   -0.13293E-07   -0.68212E-08  1980   0.223E-03
   1 F= -.59482769E+03 E0= -.59482769E+03  d E =-.229477E-15
  in kB      -1.92654    -8.86110    -2.25298     0.00000     0.00000     0.06249
  largest force 9.6 meV/Å
point 6
DAV:  14    -0.594827817143E+03    0.94078E-08   -0.66767E-08  1944   0.307E-03
   1 F= -.59482782E+03 E0= -.59482782E+03  d E =-.257484E-15
  in kB      -1.93706    -8.81845    -2.31154     0.00000     0.00000     0.02681
  largest force 1.9 meV/Å
point 7
DAV:  14    -0.594827817188E+03   -0.34925E-08   -0.17294E-09  1882   0.489E-04
   1 F= -.59482782E+03 E0= -.59482782E+03  d E =-.257808E-15
  in kB      -1.93426    -8.81594    -2.30942     0.00000     0.00000     0.02687
  largest force 2.0 meV/Å
```

The last point's cell, positions and forces are:

```
  volume of cell :     1125.52
      direct lattice vectors                 reciprocal lattice vectors
     7.575070100 -0.000000000  0.006131900     0.132011877 -0.000000000  0.000126416
     0.000000000  9.174401800  0.000000000     0.000000000  0.108998932  0.000000000
    -0.015508800  0.000000000 16.195260400    -0.000049983  0.000000000  0.061746412

 POSITION                                       TOTAL-FORCE (eV/Angst)
 -----------------------------------------------------------------------------------
      2.20537      3.02196      3.30378        -0.000136      0.000336     -0.000230
      2.19546      7.60867     12.89518         0.000031      0.000675      0.000147
      5.35419      6.15244     12.89761         0.000136     -0.000336      0.000230
      5.36411      1.56573      3.30621        -0.000031     -0.000675     -0.000147
      5.35635      3.02147     11.40384        -0.000031      0.000675     -0.000147
      5.36195      7.60916      4.79998         0.000136      0.000336      0.000230
      2.20321      6.15293      4.79755         0.000031     -0.000675      0.000147
      2.19761      1.56524     11.40141        -0.000136     -0.000336     -0.000230
      1.75167      4.08067     15.12316        -0.000023     -0.000212     -0.000344
      1.76502      8.66804      1.07464         0.001267     -0.000760      0.001290
      1.75727      5.09356      9.17227         0.001267      0.000760      0.001290
      1.75943      0.50653      7.02553        -0.000023      0.000212     -0.000344
      5.80229      4.08084      7.02912        -0.001267     -0.000760     -0.001290
      5.80013      8.66787      9.17587         0.000023     -0.000212      0.000344
      5.80789      5.09373      1.07823         0.000023      0.000212      0.000344
      5.79454      0.50636     15.12675        -0.001267      0.000760     -0.001290
      6.05026      1.03941      6.21683         0.000021      0.000013      0.000425
      6.04648      5.62617      9.98804        -0.000082      0.000325     -0.000120
      1.50930      8.13499      9.98457        -0.000021     -0.000013     -0.000425
      1.51308      3.54823      6.21335         0.000082     -0.000325      0.000120
      7.56046      6.88061     14.97916         0.000095      0.000345     -0.001298
      3.78713      2.29398      0.70528        -0.000225     -0.000360      0.000258
     -0.00090      2.29379      1.22223        -0.000095     -0.000345      0.001298
      3.77244      6.88042     15.49611         0.000225      0.000360     -0.000258
      2.60055      4.58706     12.14843         0.000898     -0.000109      0.000212
      2.60830      0.00014      4.05080         0.000898      0.000109      0.000212
      1.50532      1.03897     14.31098         0.000082      0.000325      0.000120
      1.51705      5.62661      1.88694        -0.000021      0.000013     -0.000425
      6.05424      8.13543      1.89041        -0.000082     -0.000325     -0.000120
      6.04251      3.54779     14.31446         0.000021     -0.000013      0.000425
      3.78019      6.88118      7.39848         0.000225     -0.000360     -0.000258
     -0.00865      2.29341      9.31986        -0.000095      0.000345      0.001298
      3.77937      2.29322      8.80291        -0.000225      0.000360      0.000258
      7.56822      6.88099      6.88153         0.000095     -0.000345     -0.001298
      4.95901      4.58734      4.05296        -0.000898      0.000109     -0.000212
      4.95126      9.17426     12.15059        -0.000898     -0.000109     -0.000212
 -----------------------------------------------------------------------------------
    total drift:                                0.000000      0.000000     -0.000000
```

Strain 2 reversed is ε₂ = −1%.

```
point 1
DAV:  10    -0.594823560830E+03   -0.62991E-06   -0.87625E-07  2288   0.961E-03
   1 F= -.59482356E+03 E0= -.59482356E+03  d E =-.342672E-16
  in kB       1.05933     8.80397     1.08262     0.00000     0.00000     0.00969
  largest force 29.8 meV/Å
point 2
DAV:   8    -0.594824914059E+03   -0.56568E-06   -0.15549E-06  2448   0.136E-02
   1 F= -.59482491E+03 E0= -.59482491E+03  d E =-.615042E-16
  in kB       0.84739     8.20789     1.27166     0.00000     0.00000     0.04082
  largest force 6.7 meV/Å
point 3
DAV:   7    -0.594824995727E+03   -0.80249E-06   -0.12041E-06  2240   0.115E-02
   1 F= -.59482500E+03 E0= -.59482500E+03  d E =-.192413E-15
  in kB       0.99312     8.33714     1.23620     0.00000     0.00000     0.01055
  largest force 3.6 meV/Å
point 4
DAV:   5    -0.594824995796E+03   -0.17363E-06   -0.42939E-06  2568   0.156E-02
   1 F= -.59482500E+03 E0= -.59482500E+03  d E =-.320909E-15
  in kB       1.16070     8.53398     1.40583     0.00000     0.00000     0.02132
  largest force 2.1 meV/Å
point 5
DAV:  14    -0.594824898252E+03    0.91881E-07   -0.51152E-08  1984   0.275E-03
   1 F= -.59482490E+03 E0= -.59482490E+03  d E =-.234408E-13
  in kB       1.09817     8.53233     1.34380     0.00000     0.00000     0.03951
  largest force 8.4 meV/Å
point 6
DAV:  14    -0.594824992363E+03   -0.46712E-08   -0.40844E-08  1920   0.172E-03
   1 F= -.59482499E+03 E0= -.59482499E+03  d E =-.211024E-11
  in kB       1.07733     8.46087     1.33476     0.00000     0.00000     0.02678
  largest force 1.9 meV/Å
point 7
DAV:  14    -0.594824992332E+03   -0.37835E-09   -0.14357E-09  1842   0.326E-04
   1 F= -.59482499E+03 E0= -.59482499E+03  d E =-.242863E-11
  in kB       1.07631     8.45983     1.33387     0.00000     0.00000     0.02658
  largest force 1.9 meV/Å
```

The last point's cell, positions and forces are:

```
  volume of cell :     1103.23
      direct lattice vectors                 reciprocal lattice vectors
     7.575070100 -0.000000000  0.006131900     0.132011877 -0.000000000  0.000126416
     0.000000000  8.992730400  0.000000000     0.000000000  0.111200932  0.000000000
    -0.015508800  0.000000000 16.195260400    -0.000049983  0.000000000  0.061746412

 POSITION                                       TOTAL-FORCE (eV/Angst)
 -----------------------------------------------------------------------------------
      2.20226      2.95220      3.31008        -0.000128     -0.000484      0.000087
      2.19252      7.44725     12.88906        -0.000014     -0.000305     -0.000157
      5.35730      6.04053     12.89132         0.000128      0.000484     -0.000087
      5.36704      1.54548      3.31234         0.000014      0.000305      0.000157
      5.35928      2.95088     11.40997         0.000014     -0.000305      0.000157
      5.36506      7.44856      4.79369         0.000128     -0.000484     -0.000087
      2.20028      6.04185      4.79143        -0.000014      0.000305     -0.000157
      2.19451      1.54417     11.40771        -0.000128      0.000484      0.000087
      1.75602      4.00968     15.12363        -0.001130      0.001168      0.001036
      1.76996      8.50643      1.07436         0.000108      0.000487     -0.000316
      1.76220      4.98267      9.17199         0.000108     -0.000487     -0.000316
      1.76378      0.48669      7.02600        -0.001130     -0.001168      0.001036
      5.79736      4.01006      7.02940        -0.000108      0.000487      0.000316
      5.79578      8.50604      9.17540         0.001130      0.001168     -0.001036
      5.80354      4.98305      1.07777         0.001130     -0.001168     -0.001036
      5.78960      0.48630     15.12704        -0.000108     -0.000487      0.000316
      6.05062      1.01907      6.21483        -0.000531     -0.000567      0.000277
      6.04452      5.51416      9.98903         0.000349      0.000164      0.000503
      1.50894      7.97366      9.98656         0.000531      0.000567     -0.000277
      1.51504      3.47857      6.21236        -0.000349     -0.000164     -0.000503
      7.56027      6.74452     14.99033         0.000108      0.000547      0.001316
      3.78740      2.24966      0.70316        -0.000234     -0.000955     -0.000165
     -0.00071      2.24821      1.21106        -0.000108     -0.000547     -0.001316
      3.77217      6.74307     15.49824         0.000234      0.000955      0.000165
      2.60639      4.49560     12.14853         0.000076      0.000295      0.000229
      2.61415      0.00076      4.05090         0.000076     -0.000295      0.000229
      1.50728      1.01779     14.30999        -0.000349      0.000164     -0.000503
      1.51669      5.51543      1.88893         0.000531     -0.000567     -0.000277
      6.05228      7.97494      1.89140         0.000349     -0.000164      0.000503
      6.04287      3.47730     14.31246        -0.000531      0.000567      0.000277
      3.77992      6.74602      7.40061         0.000234     -0.000955      0.000165
     -0.00846      2.24816      9.30869        -0.000108      0.000547     -0.001316
      3.77964      2.24671      8.80079        -0.000234      0.000955     -0.000165
      7.56802      6.74457      6.89270         0.000108     -0.000547      0.001316
      4.95317      4.49713      4.05286        -0.000076     -0.000295     -0.000229
      4.94541      8.99197     12.15049        -0.000076      0.000295     -0.000229
 -----------------------------------------------------------------------------------
    total drift:                                0.000000     -0.000000     -0.000000
```

Strain 3 is ε₃ = 1%, ε₄ = 1.5%.

```
point 1
DAV:  10    -0.594805528194E+03   -0.70329E-07   -0.10743E-06  2272   0.701E-03
   1 F= -.59480553E+03 E0= -.59480553E+03  d E =-.476433E-17
  in kB      -2.33747    -2.04696    -8.50317    -0.00158    -4.44132     0.00907
  largest force 72.7 meV/Å
point 2
DAV:   9    -0.594812934092E+03   -0.19465E-06   -0.18402E-06  2672   0.592E-03
   1 F= -.59481293E+03 E0= -.59481293E+03  d E =-.198254E-22
  in kB      -3.59175    -2.51692    -6.77570    -0.00650    -3.55860     0.04657
  largest force 26.0 meV/Å
point 3
DAV:   8    -0.594814024185E+03   -0.12531E-05   -0.40152E-06  2816   0.117E-02
   1 F= -.59481402E+03 E0= -.59481402E+03  d E =-.777298E-18
  in kB      -3.52611    -2.49173    -6.90034    -0.00248    -3.76765     0.02073
  largest force 11.0 meV/Å
point 4
DAV:   7    -0.594814217536E+03   -0.17263E-05   -0.66247E-06  3252   0.125E-02
   1 F= -.59481422E+03 E0= -.59481422E+03  d E =-.502240E-14
  in kB      -3.26526    -2.38320    -7.10428     0.00323    -3.81239     0.02040
  largest force 4.5 meV/Å
point 5
DAV:  14    -0.594814266509E+03   -0.53260E-08   -0.48957E-08  1976   0.118E-03
   1 F= -.59481427E+03 E0= -.59481427E+03  d E =-.583603E-12
  in kB      -3.17607    -2.26748    -6.95574     0.00090    -3.80966     0.02183
  largest force 1.9 meV/Å
point 6
DAV:  14    -0.594814266503E+03    0.21828E-10   -0.15794E-09  1880   0.302E-04
   1 F= -.59481427E+03 E0= -.59481427E+03  d E =-.130204E-11
  in kB      -3.17476    -2.26621    -6.95426     0.00083    -3.80966     0.02182
  largest force 1.5 meV/Å
```

The last point's cell, positions and forces are:

```
  volume of cell :     1125.46
      direct lattice vectors                 reciprocal lattice vectors
     7.575070100  0.000046000  0.006193200     0.132011877 -0.000000939  0.000125172
     0.000000000  9.083566100  0.068126700    -0.000000000  0.110095054 -0.000817538
    -0.015508800  0.121464500 16.357213000    -0.000049983 -0.000458538  0.061138467

 POSITION                                       TOTAL-FORCE (eV/Angst)
 -----------------------------------------------------------------------------------
      2.18884      3.00910      3.36473        -0.000086      0.000018      0.000090
      2.19115      7.62573     13.07658        -0.000353      0.000619      0.000330
      5.37072      6.19598     13.06680         0.000086     -0.000018     -0.000090
      5.36841      1.57935      3.35495         0.000353     -0.000619     -0.000330
      5.37257      3.06980     11.54597         0.000066     -0.000009      0.000038
      5.36652      7.56504      4.90059         0.000336      0.000716      0.000600
      2.18699      6.13527      4.88556        -0.000066      0.000009     -0.000038
      2.19304      1.64004     11.53094        -0.000336     -0.000716     -0.000600
      1.75135      4.16339     15.30504        -0.001080     -0.000069     -0.000480
      1.78507      8.59639      1.15242        -0.000275      0.000130      0.000028
      1.75729      5.10240      9.30170        -0.001174      0.000325      0.000407
      1.77898      0.54795      7.09703        -0.000365     -0.000328      0.000291
      5.80227      4.10268      7.12984         0.001174     -0.000325     -0.000407
      5.78058      8.65713      9.33451         0.000365      0.000328     -0.000291
      5.80821      5.04168      1.12649         0.001080      0.000069      0.000480
      5.77449      0.60869     15.27911         0.000275     -0.000130     -0.000028
      6.00726      1.08099      6.29789        -0.000625      0.000736      0.000672
      6.05417      5.64737     10.13930        -0.000658     -0.000005      0.000287
      1.55230      8.12409     10.13364         0.000625     -0.000736     -0.000672
      1.50539      3.55771      6.29224         0.000658      0.000005     -0.000287
      7.55444      6.93640     15.20641        -0.000587      0.000101      0.000881
      3.79103      2.29365      0.73902        -0.000339     -0.000624     -0.000080
      0.00512      2.26867      1.22512         0.000587     -0.000101     -0.000881
      3.76853      6.91143     15.69252         0.000339      0.000624      0.000080
      2.59458      4.63294     12.30413         0.000028     -0.000021     -0.000059
      2.58933      9.11391      4.15958        -0.001518      0.000075     -0.000087
      1.54849      1.14178     14.47268         0.000497      0.000675      0.000887
      1.50948      5.58661      1.95678         0.000383     -0.000024      0.000291
      6.01107      8.06330      1.95885        -0.000497     -0.000675     -0.000887
      6.05008      3.61847     14.47475        -0.000383      0.000024     -0.000291
      3.78448      6.85089      7.51397        -0.000481      0.000692      0.000168
      7.56014      2.32982      9.40992        -0.000607     -0.000076     -0.000888
      3.77508      2.35419      8.91756         0.000481     -0.000692     -0.000168
     -0.00058      6.87525      7.02162         0.000607      0.000076      0.000888
      4.96499      4.57213      4.12740        -0.000028      0.000021      0.000059
      4.97023      0.09116     12.27196         0.001518     -0.000075      0.000087
 -----------------------------------------------------------------------------------
    total drift:                                0.000000      0.000000      0.000000
```

Strain 3 reversed is ε₃ = −1%, ε₄ = −1.5%.

```
point 1
DAV:  10    -0.594801505159E+03   -0.13850E-05   -0.13957E-06  2248   0.629E-03
   1 F= -.59480151E+03 E0= -.59480151E+03  d E =-.661328E-21
  in kB       1.45361     1.23737     8.19388     0.00151     4.69243     0.00858
  largest force 73.4 meV/Å
point 2
DAV:   9    -0.594807462181E+03   -0.17595E-06   -0.23607E-06  2800   0.712E-03
   1 F= -.59480746E+03 E0= -.59480746E+03  d E =-.380742E-17
  in kB       2.93638     1.23856     5.28057    -0.01223     3.62266     0.01882
  largest force 56.0 meV/Å
point 3
DAV:  11    -0.594811033143E+03   -0.27493E-06   -0.29392E-06  2320   0.763E-03
   1 F= -.59481103E+03 E0= -.59481103E+03  d E =-.818695E-19
  in kB       2.57198     1.46486     6.19632     0.00500     4.03041     0.02706
  largest force 10.2 meV/Å
point 4
DAV:   8    -0.594811160275E+03   -0.63759E-07   -0.92449E-07  2248   0.669E-03
   1 F= -.59481116E+03 E0= -.59481116E+03  d E =-.133420E-18
  in kB       2.40648     1.35199     6.32078    -0.00186     4.00304     0.01993
  largest force 3.5 meV/Å
point 5
DAV:  14    -0.594811190920E+03    0.29104E-08   -0.25845E-08  1928   0.104E-03
   1 F= -.59481119E+03 E0= -.59481119E+03  d E =-.174852E-18
  in kB       2.54581     1.44616     6.32544    -0.00104     4.01257     0.02201
  largest force 1.4 meV/Å
point 6
DAV:  14    -0.594811190951E+03   -0.26921E-09   -0.15049E-09  1880   0.216E-04
   1 F= -.59481119E+03 E0= -.59481119E+03  d E =-.182792E-18
  in kB       2.54875     1.44870     6.32779    -0.00108     4.01260     0.02196
  largest force 1.3 meV/Å
```

The last point's cell, positions and forces are:

```
  volume of cell :     1103.17
      direct lattice vectors                 reciprocal lattice vectors
     7.575070100 -0.000046000  0.006070600     0.132011877  0.000000958  0.000127701
     0.000000000  9.083566100 -0.068126700     0.000000000  0.110095177  0.000834055
    -0.015508800 -0.121464500 16.033307800    -0.000049983  0.000467802  0.062373657

 POSITION                                       TOTAL-FORCE (eV/Angst)
 -----------------------------------------------------------------------------------
      2.21698      2.96446      3.24824        -0.000158     -0.000010      0.000060
      2.20055      7.42976     12.70687        -0.000136     -0.000167     -0.000128
      5.34258      5.99760     12.72301         0.000158      0.000010     -0.000060
      5.35901      1.53230      3.26438         0.000136      0.000167      0.000128
      5.34463      2.90368     11.26745         0.000100      0.000013      0.000090
      5.35698      7.49049      4.69283         0.000115     -0.000200     -0.000267
      2.21494      6.05837      4.70380        -0.000100     -0.000013     -0.000090
      2.20258      1.47157     11.27842        -0.000115      0.000200      0.000267
      1.75490      3.92695     14.94112         0.001085     -0.000052     -0.000675
      1.75265      8.57937      0.99561        -0.000068      0.000101     -0.000455
      1.76086      4.97443      9.04335         0.000990      0.000103      0.000790
      1.74668      0.44343      6.95556        -0.000049     -0.000207      0.000429
      5.79870      3.98763      6.92790        -0.000990     -0.000103     -0.000790
      5.81288      8.51862      9.01569         0.000049      0.000207     -0.000429
      5.80466      5.03511      1.03013        -0.001085      0.000052      0.000675
      5.80691      0.38269     14.97564         0.000068     -0.000101      0.000455
      6.08519      0.97615      6.13618        -0.000555      0.000049      0.000753
      6.04386      5.49682      9.84078         0.000325      0.000073     -0.000198
      1.47437      7.98590      9.83508         0.000555     -0.000049     -0.000753
      1.51570      3.46524      6.13047        -0.000325     -0.000073      0.000198
     -0.00849      6.69127     14.75601         0.000151      0.000072     -0.000266
      3.78329      2.25318      0.66943         0.000317      0.000572      0.000068
      7.56805      2.27078      1.21524        -0.000151     -0.000072      0.000266
      3.77627      6.70888     15.30182        -0.000317     -0.000572     -0.000068
      2.61402      4.45072     11.99303         0.000185     -0.000011      0.000025
      2.63316      9.05318      3.94234         0.000464     -0.000038     -0.000008
      1.47003      0.91555     14.14875         0.000745      0.000043      0.000846
      1.51998      5.55748      1.82018        -0.000416      0.000092     -0.000147
      6.08953      8.04650      1.82250        -0.000745     -0.000043     -0.000846
      6.03958      3.40457     14.15107         0.000416     -0.000092      0.000147
      3.77673      6.76950      7.28516         0.000238     -0.000420     -0.000098
     -0.00287      2.21038      9.22586         0.000139     -0.000038      0.000196
      3.78283      2.19255      8.68609        -0.000238      0.000420      0.000098
      7.56243      6.75168      6.74539        -0.000139      0.000038     -0.000196
      4.94554      4.51134      3.97822        -0.000185      0.000011     -0.000025
      4.92640     -0.09113     12.02891        -0.000464      0.000038      0.000008
 -----------------------------------------------------------------------------------
    total drift:                                0.000000     -0.000000      0.000000
```

Strain 4 is ε₅ = 1.5%, ε₆ = 1.5%.

```
point 1
DAV:  10    -0.594815834499E+03    0.83633E-06   -0.11539E-06  2280   0.564E-03
   1 F= -.59481583E+03 E0= -.59481583E+03  d E =-.143853E-18
  in kB      -0.36762    -0.41386    -0.44794    -4.06621     0.03513    -3.74493
  largest force 53.7 meV/Å
point 2
DAV:   9    -0.594825111736E+03   -0.15791E-05   -0.71912E-06  3424   0.912E-03
   1 F= -.59482511E+03 E0= -.59482511E+03  d E =-.238965E-19
  in kB      -0.36172    -0.56247    -0.47791    -3.51161    -0.06971    -1.66743
  largest force 21.1 meV/Å
point 3
DAV:   8    -0.594826198528E+03    0.68250E-06   -0.37891E-06  2544   0.108E-02
   1 F= -.59482620E+03 E0= -.59482620E+03  d E =-.122192E-16
  in kB      -0.56577    -0.60307    -0.39812    -3.56004    -0.04317    -2.01678
  largest force 10.5 meV/Å
point 4
DAV:   7    -0.594826301906E+03   -0.17554E-05   -0.22948E-06  2544   0.767E-03
   1 F= -.59482630E+03 E0= -.59482630E+03  d E =-.243378E-15
  in kB      -0.49523    -0.57748    -0.47710    -3.60145    -0.04528    -2.18539
  largest force 3.8 meV/Å
point 5
DAV:  14    -0.594826329844E+03   -0.30996E-08   -0.41084E-08  2000   0.142E-03
   1 F= -.59482633E+03 E0= -.59482633E+03  d E =-.158232E-14
  in kB      -0.35466    -0.43938    -0.37092    -3.59927    -0.02263    -2.17697
  largest force 1.2 meV/Å
point 6
DAV:  14    -0.594826329877E+03    0.25539E-08   -0.10388E-09  1880   0.134E-04
   1 F= -.59482633E+03 E0= -.59482633E+03  d E =-.259246E-14
  in kB      -0.35482    -0.43949    -0.37122    -3.59924    -0.02254    -2.17690
  largest force 1.1 meV/Å
```

The last point's cell, positions and forces are:

```
  volume of cell :     1114.25
      direct lattice vectors                 reciprocal lattice vectors
     7.575116100  0.056813000  0.062944900     0.132025782 -0.000990193 -0.000863777
     0.068126700  9.083566100  0.000000000    -0.000825759  0.110095115  0.000006193
     0.105955700 -0.000116300 16.195144100    -0.000513138  0.000003849  0.061750261

 POSITION                                       TOTAL-FORCE (eV/Angst)
 -----------------------------------------------------------------------------------
      2.21849      2.99292      3.32433        -0.000835     -0.000404      0.000550
      2.36854      7.54197     12.90931         0.000203      0.000126      0.000008
      5.53071      6.14734     12.93376         0.000835      0.000404     -0.000550
      5.38065      1.59829      3.34878        -0.000203     -0.000126     -0.000008
      5.43651      3.03444     11.44620        -0.000074      0.000323     -0.000131
      5.47877      7.57040      4.83570         0.000795     -0.000143     -0.000098
      2.31268      6.10583      4.81189         0.000074     -0.000323      0.000131
      2.27043      1.56987     11.42239        -0.000795      0.000143      0.000098
      1.91625      4.05189     15.14110         0.000106     -0.000336      0.000217
      1.82609      8.59982      1.09695        -0.000522      0.000319      0.000217
      1.85159      5.04584      9.18818        -0.000174     -0.000309      0.000526
      1.83240      0.50747      7.04849         0.000474     -0.000111      0.000558
      5.89761      4.09442      7.06991         0.000174      0.000309     -0.000526
      5.91680      8.63280      9.20960        -0.000474      0.000111     -0.000558
      5.83294      5.08837      1.11699        -0.000106      0.000336     -0.000217
      5.92311      0.54044     15.16114         0.000522     -0.000319     -0.000217
      6.10391      1.08081      6.24735         0.000038      0.000062     -0.000101
      6.17274      5.61840     10.03004         0.000214     -0.000069     -0.000011
      1.64529      8.05945     10.01073        -0.000038     -0.000062      0.000101
      1.57646      3.52187      6.22805        -0.000214      0.000069      0.000011
      0.16220      6.79147     14.97019         0.000230      0.000018     -0.000298
      3.79698      2.28389      0.73287        -0.000642      0.000689      0.000039
      7.58700      2.34880      1.28789        -0.000230     -0.000018      0.000298
      3.95222      6.85637     15.52522         0.000642     -0.000689     -0.000039
      2.72253      4.55134     12.16387         0.000166      0.000092     -0.000031
      2.71032      9.09423      4.06917        -0.000468     -0.000199     -0.000101
      1.61505      1.03398     14.33414        -0.000248     -0.000085     -0.000094
      1.59626      5.58073      1.90261         0.000412     -0.000203     -0.000327
      6.13415      8.10628      1.92395         0.000248      0.000085      0.000094
      6.15294      3.55954     14.35548        -0.000412      0.000203      0.000327
      3.89783      6.83261      7.42591         0.000299      0.000423     -0.000116
      7.63879      2.31039      9.36697        -0.000060     -0.000081     -0.000474
      3.85137      2.30765      8.83218        -0.000299     -0.000423      0.000116
      0.11041      6.82987      6.89112         0.000060      0.000081      0.000474
      5.02667      4.58893      4.09422        -0.000166     -0.000092      0.000031
      5.03888      0.04604     12.18891         0.000468      0.000199      0.000101
 -----------------------------------------------------------------------------------
    total drift:                                0.000000      0.000000      0.000000
```

Strain 4 reversed is ε₅ = −1.5%, ε₆ = −1.5%.

```
point 1
DAV:  10    -0.594815660029E+03   -0.16797E-05   -0.10481E-06  2248   0.635E-03
   1 F= -.59481566E+03 E0= -.59481566E+03  d E =-.631682E-21
  in kB      -0.37772    -0.42150    -0.45976     4.06670     0.03789     3.76245
  largest force 53.1 meV/Å
point 2
DAV:  10    -0.594824972837E+03   -0.34655E-06   -0.12976E-05  3608   0.104E-02
   1 F= -.59482497E+03 E0= -.59482497E+03  d E =-.138680E-17
  in kB      -0.33530    -0.49352    -0.38065     3.51779    -0.06341     1.74552
  largest force 20.4 meV/Å
point 3
DAV:   8    -0.594825812892E+03   -0.12380E-05   -0.27868E-06  2448   0.102E-02
   1 F= -.59482581E+03 E0= -.59482581E+03  d E =-.157935E-15
  in kB      -0.55844    -0.60286    -0.45346     3.57022    -0.02925     2.14043
  largest force 7.6 meV/Å
point 4
DAV:   7    -0.594825863546E+03   -0.14442E-05   -0.12860E-06  2268   0.578E-03
   1 F= -.59482586E+03 E0= -.59482586E+03  d E =-.121887E-14
  in kB      -0.44379    -0.53099    -0.44326     3.60354    -0.03924     2.23298
  largest force 4.1 meV/Å
point 5
DAV:  14    -0.594825875703E+03   -0.78217E-08   -0.18619E-08  1920   0.706E-04
   1 F= -.59482588E+03 E0= -.59482588E+03  d E =-.237171E-14
  in kB      -0.36313    -0.45051    -0.37447     3.59792    -0.02689     2.21362
  largest force 1.6 meV/Å
point 6
DAV:  14    -0.594825875691E+03   -0.77853E-09   -0.36579E-10  1880   0.124E-04
   1 F= -.59482588E+03 E0= -.59482588E+03  d E =-.281924E-14
  in kB      -0.35501    -0.44258    -0.36650     3.59799    -0.02686     2.21366
  largest force 1.7 meV/Å
```

The last point's cell, positions and forces are:

```
  volume of cell :     1114.25
      direct lattice vectors                 reciprocal lattice vectors
     7.575024100 -0.056813000 -0.050681100     0.132027679  0.000990207  0.001116624
    -0.068126700  9.083566100  0.000000000     0.000825759  0.110095115  0.000006193
    -0.136973300  0.000116300 16.195376700     0.000413162  0.000003099  0.061749511

 POSITION                                       TOTAL-FORCE (eV/Angst)
 -----------------------------------------------------------------------------------
      2.18480      2.97794      3.28947         0.001127      0.000232     -0.000312
      2.01856      7.51323     12.87404        -0.001224      0.000237     -0.000192
      5.18513      6.04893     12.85523        -0.001127     -0.000232      0.000312
      5.35136      1.51364      3.27065         0.001224     -0.000237      0.000192
      5.28158      2.93586     11.36813         0.001650     -0.000193      0.000012
      5.25020      7.48585      4.75768        -0.000414     -0.000376     -0.000245
      2.08834      6.09101      4.77657        -0.001650      0.000193     -0.000012
      2.11972      1.54102     11.38702         0.000414      0.000376      0.000245
      1.59506      4.03778     15.10729         0.000200      0.000167      0.000147
      1.71012      8.57610      1.05162         0.000104      0.000054      0.000158
      1.67263      5.03170      9.15440         0.000016      0.000223      0.000156
      1.69080      0.48371      7.00317        -0.000068     -0.000406      0.000997
      5.69730      3.99517      6.99030        -0.000016     -0.000223     -0.000156
      5.67912      8.54316      9.14152         0.000068      0.000406     -0.000997
      5.77486      4.98909      1.03741        -0.000200     -0.000167     -0.000147
      5.65980      0.45077     15.09307        -0.000104     -0.000054     -0.000158
      6.00255      0.97759      6.18328        -0.000437     -0.000064      0.000198
      5.90490      5.52372      9.94680        -0.000048     -0.000060      0.000174
      1.36737      8.04927      9.96141         0.000437      0.000064     -0.000198
      1.46502      3.50315      6.19790         0.000048      0.000060     -0.000174
      7.38257      6.77398     14.93847         0.000082     -0.000137      0.000179
      3.77563      2.25169      0.67799         0.000082     -0.000129      0.000056
     -0.01265      2.25289      1.20623        -0.000082      0.000137     -0.000179
      3.59429      6.77518     15.46671        -0.000082      0.000129     -0.000056
      2.47226      4.53188     12.13323        -0.000252      0.000017      0.000197
      2.58133     -0.01026      4.03267        -0.000297      0.000064      0.000097
      1.39194      1.02405     14.28457        -0.000267      0.000022     -0.000144
      1.45105      5.56177      1.87195         0.000019     -0.000031     -0.000059
      5.97799      8.00282      1.86013         0.000267     -0.000022      0.000144
      5.91887      3.46510     14.27275        -0.000019      0.000031      0.000059
      3.66107      6.80124      7.37087        -0.000142     -0.000339     -0.000156
     -0.08227      2.29302      9.32267        -0.000063     -0.000135      0.000220
      3.70885      2.22563      8.77382         0.000142      0.000339      0.000156
      7.45219      6.73385      6.82203         0.000063      0.000135     -0.000220
      4.89767      4.49499      4.01146         0.000252     -0.000017     -0.000197
      4.78859      9.03713     12.11202         0.000297     -0.000064     -0.000097
 -----------------------------------------------------------------------------------
    total drift:                                0.000000     -0.000000      0.000000
```

### From the stresses to their changes

With a finite basis, VASP's normal stresses carry an offset, which its energies don't, and which falls as one over the volume. It can be read from any strain that changes the volume, provided that both its cells settled and stayed in the same state. Between the two signs, Simpson's rule gives the work per volume as (σ₊ + 4σ₀ + σ₋)·ε/3, and the excess of that over the rise in energy per volume, divided by the change in relative volume, is the offset.

| strain | work (MPa) | rise in energy (MPa) | change in relative volume | offset (GPa) |
| --- | --- | --- | --- | --- |
| 1 | 0.95 | -0.23 | 0.020 | 0.059 |
| 2 | 0.81 | -0.41 | 0.020 | 0.061 |
| 3 | 0.82 | -0.44 | 0.020 | 0.063 |

Their median, 0.061 GPa, times the unstrained volume over the cell's own, is taken off every normal stress from here on. The values span 0.004 GPa. That leaves the unstrained cell with a stress of -0.010 -0.009 -0.007 0.000 -0.001 0.000 GPa.

Strain 1. Less the offset, the relaxed stress is 0.398 0.138 0.270 0.000 -0.003 0.000 GPa, and the opposite strain's -0.438 -0.164 -0.302 0.000 -0.002 0.000. Half their difference is 0.418 0.151 0.286 0.000 -0.001 0.000 GPa. From the first points, with the atoms clamped, it is 0.528 0.157 0.187 0.000 0.000 0.000 GPa. The atoms relaxed away from where the strain put them. Taking half the difference between the two signs, the root mean square and the largest shift of each element are, in mÅ: Cl 11.2 and 11.2; Ge 7.8 and 7.9; Sr 11.9 and 16.0.

Strain 2. Less the offset, the relaxed stress is 0.133 0.822 0.171 0.000 -0.003 0.000 GPa, and the opposite strain's -0.169 -0.907 -0.195 0.000 -0.003 0.000. Half their difference is 0.151 0.864 0.183 0.000 0.000 0.000 GPa. From the first points, with the atoms clamped, it is 0.155 0.901 0.160 0.000 0.000 0.000 GPa. The atoms relaxed away from where the strain put them. Taking half the difference between the two signs, the root mean square and the largest shift of each element are, in mÅ: Cl 6.3 and 6.4; Ge 5.5 and 5.6; Sr 3.0 and 5.6.

Strain 3. Less the offset, the relaxed stress is 0.257 0.167 0.635 0.381 -0.002 0.000 GPa, and the opposite strain's -0.316 -0.206 -0.694 -0.401 -0.002 0.000. Half their difference is 0.287 0.186 0.665 0.391 0.000 0.000 GPa. From the first points, with the atoms clamped, it is 0.190 0.165 0.835 0.457 0.000 0.000 GPa. The atoms relaxed away from where the strain put them. Taking half the difference between the two signs, the root mean square and the largest shift of each element are, in mÅ: Cl 10.8 and 14.6; Ge 12.2 and 16.5; Sr 24.5 and 41.2.

Strain 4. Less the offset, the relaxed stress is -0.025 -0.017 -0.024 0.002 0.218 0.360 GPa, and the opposite strain's -0.025 -0.016 -0.024 0.003 -0.221 -0.360. Half their difference is 0.000 0.000 0.000 0.000 0.220 0.360 GPa. From the first points, with the atoms clamped, it is -0.001 0.000 -0.001 0.000 0.375 0.407 GPa. The atoms relaxed away from where the strain put them. Taking half the difference between the two signs, the root mean square and the largest shift of each element are, in mÅ: Cl 27.3 and 31.8; Ge 17.9 and 18.5; Sr 17.9 and 25.8.

### Checks

The energies give a second estimate of each strain's stiffness, ε·Cε/|ε|², which owes nothing to the stresses. It can be much noisier, since the number of plane waves changes in steps with the cell, and so is only a check against gross errors. The sag is the work done on a cell, by the trapezoid rule, less its rise in energy, as a mean over the two signs. It is near zero if the response is linear, and large if the atoms or electrons fell into another state.

| strain | stiffness from the stresses (GPa) | from the energies (GPa) | mean sag (meV/atom) | largest shift of an atom (mÅ) | largest stress that the fit misses (GPa) |
| --- | --- | --- | --- | --- | --- |
| 1 | 41.8 | 41.6 | 0.002 | 19.3 | 0.000 |
| 2 | 86.4 | 86.1 | 0.003 | 7.2 | 0.002 |
| 3 | 38.5 | 38.6 | -0.003 | 46.5 | 0.002 |
| 4 | 19.3 | 19.3 | 0.000 | 34.9 | 0.000 |

To test the k-mesh, strain 1's relaxed cells were calculated again on a 4×3×2 mesh, without relaxing further. Less the offset, the stress came out, in GPa, as:

```
strain 1          0.4008 0.1138 0.2671 0.0000 -0.0036 0.0000
strain 1 reversed -0.4325 -0.1891 -0.3045 0.0000 -0.0023 0.0000
```

Divided by the strain's smallest component, 1%, the change in half their difference moves a constant by at most 0.12 GPa.

To test the strain's size, strain 4 was repeated at half of it.

For ε₅ = 0.75%, ε₆ = 0.75%, the points were:

```
point 1
DAV:  10    -0.594846329941E+03   -0.37726E-06   -0.15738E-06  2264   0.581E-03
   1 F= -.59484633E+03 E0= -.59484633E+03  d E =-.957906E-11
  in kB      -0.52930    -0.54490    -0.56869    -2.03353     0.00892    -1.86803
  largest force 26.8 meV/Å
point 2
DAV:  11    -0.594848353783E+03   -0.78268E-06   -0.40792E-06  2584   0.903E-03
   1 F= -.59484835E+03 E0= -.59484835E+03  d E =-.222331E-18
  in kB      -0.48179    -0.53058    -0.52439    -1.76393    -0.02308    -0.82554
  largest force 17.3 meV/Å
point 3
DAV:   8    -0.594848764238E+03   -0.12480E-05   -0.74456E-06  3512   0.240E-02
   1 F= -.59484876E+03 E0= -.59484876E+03  d E =-.971892E-20
  in kB      -0.77507    -0.77764    -0.76215    -1.78040     0.01566    -1.07304
  largest force 9.4 meV/Å
point 4
DAV:   8    -0.594848871170E+03   -0.98335E-07   -0.10598E-06  2304   0.698E-03
   1 F= -.59484887E+03 E0= -.59484887E+03  d E =-.638292E-17
  in kB      -0.51425    -0.53808    -0.54431    -1.82134    -0.00541    -1.18374
  largest force 6.0 meV/Å
point 5
DAV:  14    -0.594848926712E+03   -0.17390E-07   -0.35049E-08  1912   0.136E-03
   1 F= -.59484893E+03 E0= -.59484893E+03  d E =-.223487E-13
  in kB      -0.47773    -0.49980    -0.50290    -1.80827     0.00872    -1.13114
  largest force 1.5 meV/Å
point 6
DAV:  14    -0.594848932151E+03   -0.89349E-08   -0.87730E-08  1984   0.175E-03
   1 F= -.59484893E+03 E0= -.59484893E+03  d E =-.375304E-13
  in kB      -0.47643    -0.49937    -0.49512    -1.79994    -0.00691    -1.07751
  largest force 3.8 meV/Å
point 7
DAV:  14    -0.594848946131E+03   -0.25248E-08   -0.33736E-08  1904   0.130E-03
   1 F= -.59484895E+03 E0= -.59484895E+03  d E =-.409502E-13
  in kB      -0.46947    -0.49183    -0.49222    -1.80553    -0.00044    -1.11329
  largest force 1.0 meV/Å
point 8
DAV:  14    -0.594848946134E+03    0.12587E-08   -0.93911E-10  1832   0.416E-04
   1 F= -.59484895E+03 E0= -.59484895E+03  d E =-.412962E-13
  in kB      -0.47005    -0.49234    -0.49276    -1.80552    -0.00039    -1.11326
  largest force 0.6 meV/Å
```

For ε₅ = −0.75%, ε₆ = −0.75%, the points were:

```
point 1
DAV:  10    -0.594846233809E+03    0.12183E-05   -0.16632E-06  2256   0.521E-03
   1 F= -.59484623E+03 E0= -.59484623E+03  d E =-.981097E-20
  in kB      -0.50354    -0.51808    -0.54412     2.03357     0.01019     1.88566
  largest force 26.6 meV/Å
point 2
DAV:   9    -0.594848346244E+03   -0.13647E-05   -0.23280E-06  2416   0.834E-03
   1 F= -.59484835E+03 E0= -.59484835E+03  d E =-.784584E-14
  in kB      -0.57871    -0.60252    -0.58078     1.76583    -0.02335     0.90733
  largest force 16.4 meV/Å
point 3
DAV:   8    -0.594848661971E+03   -0.89095E-06   -0.12480E-06  2360   0.113E-02
   1 F= -.59484866E+03 E0= -.59484866E+03  d E =-.256592E-13
  in kB      -0.67799    -0.69179    -0.68114     1.78590     0.00651     1.13904
  largest force 6.4 meV/Å
point 4
DAV:   7    -0.594848704904E+03   -0.63269E-06   -0.17730E-06  2360   0.732E-03
   1 F= -.59484870E+03 E0= -.59484870E+03  d E =-.380103E-13
  in kB      -0.55465    -0.58156    -0.58400     1.81425    -0.00507     1.18525
  largest force 3.2 meV/Å
point 5
DAV:  14    -0.594848712589E+03   -0.23429E-08   -0.15991E-08  1912   0.879E-04
   1 F= -.59484871E+03 E0= -.59484871E+03  d E =-.399262E-13
  in kB      -0.46459    -0.48729    -0.48637     1.80640    -0.00008     1.15907
  largest force 0.6 meV/Å
point 6
DAV:  14    -0.594848712676E+03   -0.14552E-09   -0.70598E-10  1880   0.220E-04
   1 F= -.59484871E+03 E0= -.59484871E+03  d E =-.406057E-13
  in kB      -0.47145    -0.49397    -0.49318     1.80634    -0.00005     1.15916
  largest force 0.5 meV/Å
```

Less the offset, the relaxed stress is -0.014 -0.011 -0.011 0.000 0.111 0.181 GPa, and the opposite strain's -0.014 -0.011 -0.011 0.000 -0.116 -0.181. Half their difference is 0.000 0.000 0.000 0.000 0.114 0.181 GPa. Doubled, that is 0.000 0.000 0.000 0.000 0.227 0.361 GPa, against the whole strain's 0.000 0.000 0.000 0.000 0.220 0.360. The difference has a part of 0.0001 GPa that is common to the three normal stresses, and at most 0.0077 GPa besides. The first is read as noise in the pressure, which any strain would have, and over a normal strain of 1% it is 0.01 GPa in a constant. The second holds noise as well as any curvature, and over the whole strain's smallest component, 1.5%, it is 0.51 GPa.

### The tensor

A least-squares fit of a tensor with the crystal's symmetry to all these stresses has 7 to spare. It leaves at most 0.18 GPa unexplained in a constant, and a standard deviation of 0.10 GPa. With the atoms relaxed it is, in GPa:

```
    41.8     15.1     28.6      0.0      0.0      0.0
    15.1     86.4     18.5      0.0      0.0      0.0
    28.6     18.5     66.5      0.0      0.0      0.0
     0.0      0.0      0.0     26.1      0.0      0.0
     0.0      0.0      0.0      0.0     14.6      0.0
     0.0      0.0      0.0      0.0      0.0     24.0
```

With the atoms clamped it is:

```
    52.8     15.6     18.9      0.0      0.0      0.0
    15.6     90.1     16.3      0.0      0.0      0.0
    18.9     16.3     83.5      0.0      0.0      0.0
     0.0      0.0      0.0     30.4      0.0      0.0
     0.0      0.0      0.0      0.0     25.0      0.0
     0.0      0.0      0.0      0.0      0.0     27.1
```

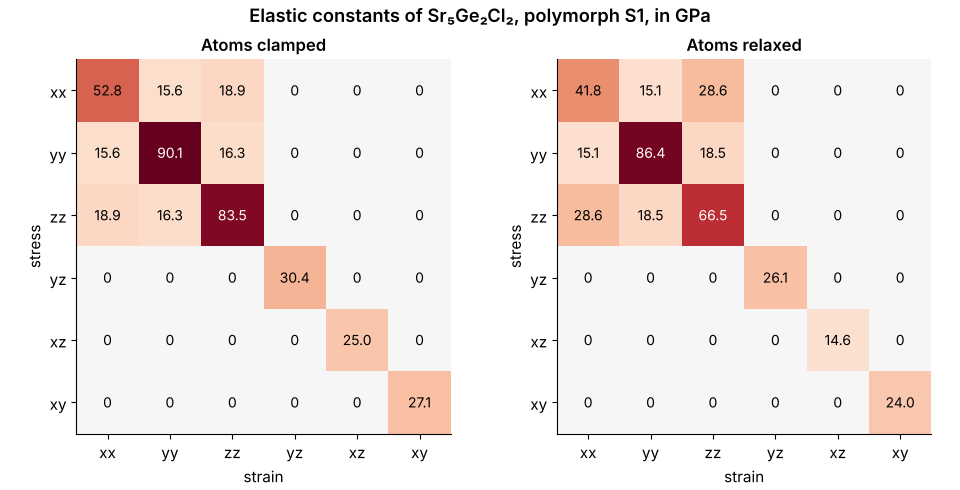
The elastic constants of polymorph S1 in GPa, with the atoms carried along by the strain (left) and after they relax (right). The atoms' own relaxation lowers the six diagonal constants by 4 to 42%.

The error bar of a constant is taken as the root of the summed squares of the fit's scatter, the change with the mesh and the change with the size of the strain, which is √(0.10² + 0.12² + 0.51²) = 0.54 GPa. A constant with an index of 1, 2 or 3 also has the noise in the pressure, which makes √(0.54² + 0.01²) = 0.54 GPa. It covers those alone, as far as the runs here test them. It leaves out the cutoff, the Fourier grids, the limit on forces, the stress left in the unstrained cell, the functional's error and the effect of temperature.

A crystal is mechanically stable if every strain costs energy, which needs all six eigenvalues to be positive in Kelvin's form, where each shear's row and column is multiplied by √2. They are 22.8, 29.3, 48.0, 52.1, 62.2 and 109.6 GPa. It is mechanically stable, since the tensor's least eigenvalue is 22.8 GPa, for a strain in the proportions ε₁ = 1, ε₂ = −0.05, ε₃ = −0.63. This tests uniform strains only. The atoms relax within each strained cell's own size and symmetry, so an unstable vibration need not show.

### A polycrystal's moduli

The compliance is the tensor's inverse. In 1/TPa it is:

```
   34.71    -3.05   -14.11     0.00     0.05     0.00
   -3.05    12.57    -2.17     0.00     0.00     0.00
  -14.11    -2.17    21.73     0.00    -0.04     0.00
    0.00     0.00     0.00    38.35     0.00     0.02
    0.05     0.00    -0.04     0.00    68.33     0.00
    0.00     0.00     0.00     0.02     0.00    41.68
```

Voigt's bound gives every grain the same strain. With A = C₁₁ + C₂₂ + C₃₃ = 194.7, B = C₁₂ + C₁₃ + C₂₃ = 62.2 and D = C₄₄ + C₅₅ + C₆₆ = 64.7 GPa, the bulk modulus is (A + 2B)/9 = 35.5 GPa and the shear modulus (A − B + 3D)/15 = 21.8 GPa. Reuss's bound gives every grain the same stress. The same sums of the compliance are A′ = 69.01, B′ = -19.34 and D′ = 148.36 per TPa, so the bulk modulus is 1/(A′ + 2B′) = 33.0 GPa and the shear modulus 15/(4A′ − 4B′ + 3D′) = 18.8 GPa.

Hill's means of the two bounds are K = 34.2 GPa and G = 20.3 GPa. Young's modulus is then 9KG/(3K + G) = 50.8 GPa, and Poisson's ratio (3K − 2G)/(6K + 2G) = 0.253. The universal index of anisotropy comes from the ratios of the bounds, as 5 × 21.773/18.786 + 35.456/32.968 − 6 = 0.87, where an isotropic solid has 0.

Pugh's ratio K/G is 1.69. The larger it is, the more easily the crystal shears for its resistance to compression.

### How it depends on direction

Written with four indices, C_ijkl is the entry of Voigt's matrix, and S_ijkl is that of the compliance above, halved for each of its two pairs of indices that is a shear. Along a unit vector n, Young's modulus is 1/(S_ijkl n_i n_j n_k n_l), and the linear compressibility, by which a pressure shortens that direction, is S_ijkk n_i n_j. The shear modulus and Poisson's ratio also depend on a second direction at right angles, so the table has their ranges. The squares of the three sound speeds are the eigenvalues of C_ijkl n_j n_l over the density. The directions are those of the conventional cell.

| direction | Young's modulus (GPa) | linear compressibility (1/TPa) | shear modulus (GPa) | Poisson's ratio | sound speeds (km/s) |
| --- | --- | --- | --- | --- | --- |
| [1 0 0] | 79.6 | 7.34 | 24.0 to 26.1 | 0.17 to 0.24 | 2.48, 2.59, 4.71 |
| [0 1 0] | 28.8 | 17.55 | 14.6 to 24.0 | 0.09 to 0.41 | 1.94, 2.48, 3.27 |
| [0 0 1] | 46.0 | 5.44 | 14.6 to 26.1 | 0.10 to 0.65 | 1.94, 2.59, 4.13 |
| [1 1 0] | 53.1 | 11.53 | 18.9 to 19.7 | 0.01 to 0.38 | 2.34, 2.37, 4.25 |
| [1 0 1] | 51.3 | 5.90 | 16.1 to 25.9 | 0.11 to 0.59 | 2.08, 2.68, 4.22 |
| [0 1 1] | 46.1 | 7.62 | 12.8 to 25.7 | 0.11 to 0.54 | 1.84, 2.57, 4.03 |
| [0 1 −1] | 46.2 | 7.62 | 12.8 to 25.7 | 0.11 to 0.54 | 1.84, 2.57, 4.03 |
| [1 1 1] | 50.5 | 7.56 | 14.2 to 25.7 | 0.12 to 0.50 | 1.99, 2.65, 4.13 |
| [1 1 −1] | 50.5 | 7.56 | 14.2 to 25.7 | 0.12 to 0.50 | 1.99, 2.65, 4.13 |

Over all directions, given as Cartesian unit vectors, Young's modulus runs from 28.8 GPa along (1.00, 0.00, 0.00) to 79.6 GPa along (0.00, 1.00, 0.00), and the linear compressibility runs from 5.44 per TPa along (0.00, 0.00, 1.00) to 17.55 per TPa along (1.00, 0.00, 0.00). The shear modulus runs from 11.8 to 26.1 GPa, and Poisson's ratio from 0.01 to 0.65.

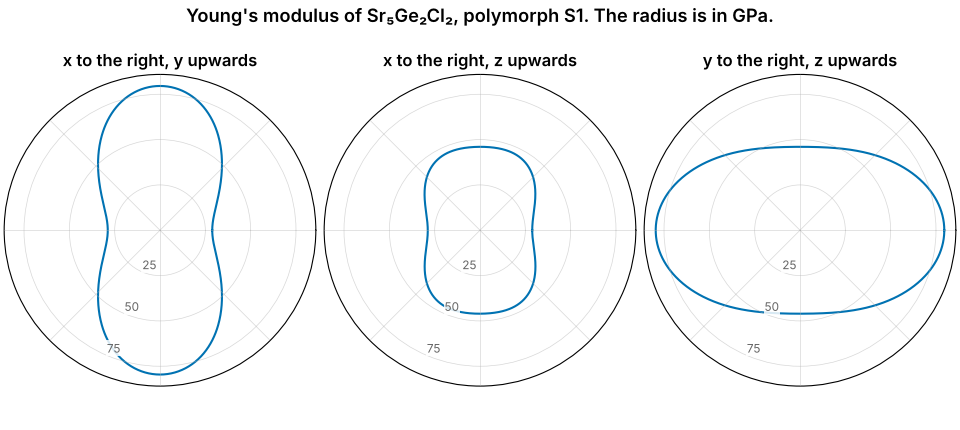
Young's modulus of polymorph S1 along each direction in the three Cartesian planes. An isotropic solid would give three equal circles. Over all directions, in these planes or not, it runs from 28.8 to 79.6 GPa.

### Sound and the Debye temperature

With the standard atomic masses, the cell's 2617.04 u in 1114.37 Å³ make a density ρ of 3.900 g/cm³. In a polycrystal the longitudinal speed is √((K + 4G/3)/ρ) = 3.963 km/s and the transverse √(G/ρ) = 2.280 km/s. With these as v_l and v_t, Debye's mean speed is v = [(2/v_t³ + 1/v_l³)/3]^(−1/3) = 2.532 km/s. Averaging the single crystal's own 1/v³ over directions gives 2.490 km/s instead. With 36 atoms in the cell, Debye's wave number is k_D = (6π² N/V)^(1/3) = 1.2414 per Å, and the Debye temperature is ħ k_D v/k_B = 240 K. It governs the lattice's heat capacity at low temperatures, and ignores the optical branches.

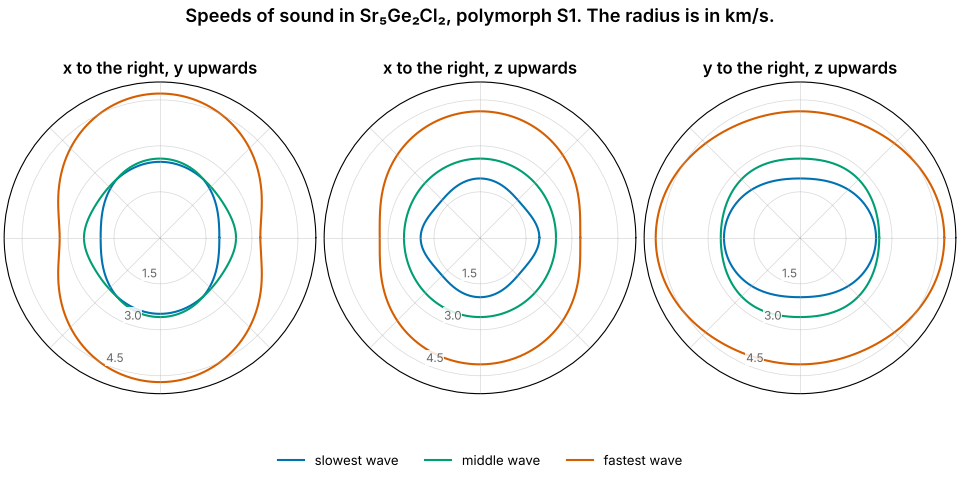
The phase speeds of the three sound waves of polymorph S1 along each direction in the three Cartesian planes. In these planes the slowest falls to 1.74 km/s, and the fastest reaches 4.71 km/s.

For error bars, the working above was repeated on 1,000 tensors. In each, every independent constant was shifted by a Gaussian draw with a standard deviation of 0.54 GPa. The noise in the pressure, 0.01 GPa, was drawn once for all the constants whose indices are both at most 3, and separately for each that has one such index. Half the range that holds the middle 68% of the results gives K = 34.2 ± 0.2 GPa, G = 20.3 ± 0.2 GPa, a Young's modulus of 50.8 ± 0.5 GPa, a Poisson's ratio of 0.253 ± 0.003, a longitudinal speed of 3.96 ± 0.01 km/s, a transverse speed of 2.28 ± 0.01 km/s and a Debye temperature of 240 ± 1 K. These leave out the uncertainty of Hill's mean itself, which the bounds put within ±1.2 GPa for K and ±1.5 GPa for G.

### Films

A film that is held to a substrate has an equal strain e in its plane and no stress on its faces. Its energy per volume is M e², where M is the plane's biaxial modulus, and its strain along the normal is proportional to e. The tensor gives these for the low-index planes:

| plane | biaxial modulus (GPa) | normal strain over e | energy at a misfit of 2% (meV/atom) |
| --- | --- | --- | --- |
| (1 0 0) | 76.3 | -0.39 | 5.9 |
| (0 1 0) | 72.0 | -1.05 | 5.6 |
| (0 0 1) | 62.5 | -0.71 | 4.8 |
| (1 1 0) | 76.2 | -0.68 | 5.9 |
| (1 0 1) | 70.8 | -0.50 | 5.5 |
| (0 1 1) | 72.9 | -0.91 | 5.6 |
| (0 1 −1) | 72.9 | -0.91 | 5.6 |
| (1 1 1) | 74.5 | -0.67 | 5.8 |
| (1 1 −1) | 74.5 | -0.67 | 5.8 |

### How far to trust it

These are the constants of a perfect crystal at 0 K without vibrations. Warming usually softens a crystal, and pores soften a polycrystal much more. No error bar here covers the functional's own error.

## Ideal strength of Sr5Ge2Cl2, polymorph S1

The ideal strength is the highest stress that a perfect crystal bears before it gives way. A real one fails at its flaws far sooner, but the ideal strength sets the limit, and shows which bonds go first and whether shear or tension is the easier way to fail.

The values are for this polymorph's structure S3.

The settings and the unstrained structure are those of the elastic constants: VASP with plane waves up to 600 eV and r²SCAN+rVV10, in a cell of 36 atoms with a 3×2×2 k-mesh. There is no spin polarisation or spin–orbit coupling. A load is applied in steps, each to the last one's relaxed cell. One strain is imposed, and the other five and the atoms relax until those stresses match the unstrained cell's, to forces under 10 meV/Å, or 20 after eight points. A relaxation starts from a guess in the open learned potential PET-OMat, where that stays near the start. That guess could break a bond too soon, so where the stress falls by over 3% straight after its highest, the step is done again without it. A load ends once its stress has fallen by about 2% from its highest, or after twelve steps, or at a step that doesn't settle. So only the first peak is found, which may be a slip or a change of structure rather than a fracture. The first pull is across the most widely spaced planes. The shear slides the most widely spaced planes along their shortest repeat, in one sense only. The cell keeps whatever symmetry the load leaves it, so a weaker way of failing that breaks that symmetry, or needs a larger cell, would be missed. The numbers of k-points and of points in the Fourier grids stay as they were, so along a stretch the k-mesh gets finer and the grids coarser.

For each point the listings have VASP's last cycle, its energy in eV and its stress, and then the largest force. The stress is in kbar, in the order xx, yy, zz, xy, yz, zx, and is positive in compression. In the tables it is multiplied by −0.1 and resolved on the load. It is the true stress, and the strain is the engineering one. Normal stresses first have the finite basis's offset taken off, which is 0.061 GPa, with tension positive, times the unstrained volume over the cell's own. The unstrained cell keeps a stress of -0.010 -0.009 -0.007 0.000 -0.001 0.000 GPa, with tension positive and in the order xx, yy, zz, yz, xz, xy. Indices are the conventional cell's, and Cartesian directions refer to the frame that has x along b, y along a and z along c. The unstrained cell's last point was:

```
DAV:  14    -0.594856343571E+03    0.30348E-07   -0.29968E-09  1858   0.131E-03
   1 F= -.59485634E+03 E0= -.59485634E+03  d E =-.583707E-15
  in kB      -0.51159    -0.51647    -0.53563     0.00000    -0.00000     0.00891
```

Gaps are followed on the k-mesh alone, whose points are in the calculated cell's reciprocal vectors, so the true one may be smaller.

The levels, in eV, are:

```
on the mesh  k = 0.0000 0.0000 0.0000  highest filled 4.2523  lowest empty 4.6509
```

The gap is 4.6509 − 4.2523 = 0.3986 eV.

### The pull along [0 0 1]

In Cartesian axes the pull is along (0.00, 0.00, 1.00). Each step adds a strain of 4% to the last cell. At step 4 the stress fell when the relaxation started from the guess, so that run is set aside, and from that step on the listings are of runs without one.

Step 1:

```
point 1
DAV:  10    -0.594607829144E+03   -0.53784E-07   -0.14525E-06  2392   0.824E-03
   1 F= -.59460783E+03 E0= -.59460783E+03  d E =-.149407E-19
  in kB       0.15312    -0.06328   -17.61568     0.00000     0.00000     0.02725
  largest force 11.3 meV/Å
point 2
DAV:  11    -0.594609022923E+03    0.83268E-06   -0.11515E-06  1990   0.148E-02
   1 F= -.59460902E+03 E0= -.59460902E+03  d E =-.137346E-11
  in kB      -0.33790    -0.55690   -18.08738     0.00000     0.00000     0.02810
  largest force 10.5 meV/Å
point 3
DAV:   6    -0.594609118577E+03    0.56592E-07   -0.79391E-06  3312   0.153E-02
   1 F= -.59460912E+03 E0= -.59460912E+03  d E =-.249044E-34
  in kB      -0.36759    -0.60174   -18.12362     0.00000     0.00000     0.03174
  largest force 9.8 meV/Å
point 4
DAV:  10    -0.594609154087E+03    0.17076E-05   -0.16507E-06  2096   0.100E-02
   1 F= -.59460915E+03 E0= -.59460915E+03  d E =-.454058E-33
  in kB      -0.58573    -0.46052   -18.30414     0.00000     0.00000     0.04536
  largest force 10.2 meV/Å
point 5
DAV:  10    -0.594609307170E+03   -0.40919E-06   -0.11149E-06  2032   0.848E-03
   1 F= -.59460931E+03 E0= -.59460931E+03  d E =-.514328E-33
  in kB      -0.41055    -0.47542   -18.15660     0.00000     0.00000     0.04136
  largest force 5.6 meV/Å
point 6
DAV:   9    -0.594609444563E+03    0.16924E-05   -0.10286E-06  2056   0.110E-02
   1 F= -.59460944E+03 E0= -.59460944E+03  d E =-.122901E-32
  in kB      -0.48970    -0.56681   -18.33596     0.00000     0.00000     0.02216
  largest force 3.6 meV/Å
```

The last point's cell, positions and forces are:

```
  volume of cell :     1126.38
      direct lattice vectors                 reciprocal lattice vectors
     7.391484057  0.000000000  0.003960148     0.135290740 -0.000000000  0.000165009
     0.000000000  9.047588828  0.000000000    -0.000000000  0.110526685  0.000000000
    -0.020542824 -0.000000000 16.843068236    -0.000031810  0.000000000  0.059371567

 POSITION                                       TOTAL-FORCE (eV/Angst)
 -----------------------------------------------------------------------------------
      2.09203      2.96915      3.45386        -0.003005      0.000520      0.001975
      2.07473      7.49018     13.39111        -0.001493      0.001718     -0.000858
      5.27891      6.07844     13.39317         0.003005     -0.000520     -0.001975
      5.29621      1.55741      3.45591         0.001493     -0.001718      0.000858
      5.28594      2.96639     11.87745         0.001493      0.001718      0.000858
      5.28918      7.49295      4.97164         0.003005      0.000520     -0.001975
      2.08500      6.08120      4.96958        -0.001493     -0.001718     -0.000858
      2.08176      1.55464     11.87539        -0.003005     -0.000520      0.001975
      1.75401      4.03778     15.70938        -0.001363     -0.000249     -0.000332
      1.77655      8.56175      1.13451         0.000325      0.000046      0.000757
      1.76628      5.00964      9.55605         0.000325     -0.000046      0.000757
      1.76428      0.48602      7.28785        -0.001363      0.000249     -0.000332
      5.60467      4.03795      7.29098        -0.000325      0.000046     -0.000757
      5.60666      8.56157      9.55918         0.001363     -0.000249      0.000332
      5.61693      5.00981      1.13765         0.001363      0.000249      0.000332
      5.59439      0.48584     15.71252        -0.000325     -0.000046     -0.000757
      5.80274      1.03596      6.47186        -0.000276     -0.000057      0.001999
      5.78811      5.55810     10.37596         0.001973     -0.000016     -0.001556
      1.56820      8.01162     10.37517         0.000276      0.000057     -0.001999
      1.58283      3.48949      6.47106        -0.001973      0.000016      0.001556
      7.37115      6.78846     15.67956         0.000093     -0.000483     -0.001179
      3.69600      2.26632      0.79584        -0.000232     -0.001701     -0.000496
     -0.00021      2.25913      1.16747        -0.000093      0.000483      0.001179
      3.67494      6.78126     16.05119         0.000232      0.001701      0.000496
      2.44643      4.52272     12.63385        -0.002377      0.000657     -0.000086
      2.45671      0.00108      4.21232        -0.002377     -0.000657     -0.000086
      1.57256      1.03431     14.89260        -0.001973     -0.000016      0.001556
      1.57847      5.55976      1.95363         0.000276     -0.000057     -0.001999
      5.79838      8.01328      1.95443         0.001973      0.000016     -0.001556
      5.79247      3.48783     14.89340        -0.000276      0.000057      0.001999
      3.68521      6.79012      7.62965         0.000232     -0.001701      0.000496
     -0.01048      2.26467      9.58900        -0.000093     -0.000483      0.001179
      3.68573      2.25747      9.21737        -0.000232      0.001701     -0.000496
      7.38142      6.78292      7.25803         0.000093      0.000483     -0.001179
      4.92451      4.52487      4.21318         0.002377     -0.000657      0.000086
      4.91424      9.04651     12.63471         0.002377      0.000657      0.000086
 -----------------------------------------------------------------------------------
    total drift:                                0.000000     -0.000000      0.000000
```

The levels, in eV, are:

```
on the mesh  k = 0.0000 0.0000 0.0000  highest filled 4.0977  lowest empty 4.6267
```

The gap is 4.6267 − 4.0977 = 0.5290 eV.

Step 2:

```
point 1
DAV:  11    -0.593827543807E+03    0.97060E-06   -0.47092E-07  2182   0.485E-03
   1 F= -.59382754E+03 E0= -.59382754E+03  d E =-.354014E-23
  in kB      -2.58754     0.58450   -37.21776     0.00000     0.00000    -0.27278
  largest force 97.9 meV/Å
point 2
DAV:  12    -0.593860941637E+03   -0.29693E-06   -0.12201E-06  2160   0.911E-03
   1 F= -.59386094E+03 E0= -.59386094E+03  d E =-.132067E-20
  in kB      -1.25587    -0.35384   -36.43435     0.00000     0.00000     0.02460
  largest force 53.2 meV/Å
point 3
DAV:  13    -0.593878527974E+03   -0.44579E-06   -0.23146E-06  2128   0.931E-03
   1 F= -.59387853E+03 E0= -.59387853E+03  d E =-.439531E-21
  in kB       0.20897    -0.70335   -35.32770     0.00000     0.00000     0.26289
  largest force 25.0 meV/Å
point 4
DAV:  11    -0.593894646007E+03   -0.12697E-05   -0.10259E-05  3640   0.125E-02
   1 F= -.59389465E+03 E0= -.59389465E+03  d E =-.243964E-23
  in kB       1.26302    -0.92765   -34.67954     0.00000     0.00000     0.23555
  largest force 31.4 meV/Å
point 5
DAV:  12    -0.593905863108E+03    0.10451E-05   -0.22791E-06  2452   0.618E-03
   1 F= -.59390586E+03 E0= -.59390586E+03  d E =-.591780E-29
  in kB       3.18885    -1.27916   -33.85543     0.00000     0.00000     0.13902
  largest force 57.4 meV/Å
point 6
DAV:  12    -0.593923583590E+03    0.16052E-05   -0.13684E-05  3204   0.113E-02
   1 F= -.59392358E+03 E0= -.59392358E+03  d E =-.311931E-24
  in kB      -0.49332    -0.52096   -33.61289     0.00000     0.00000    -0.89710
  largest force 104.8 meV/Å
point 7
DAV:  11    -0.593961464923E+03   -0.25953E-06   -0.20653E-06  2512   0.796E-03
   1 F= -.59396146E+03 E0= -.59396146E+03  d E =-.194439E-23
  in kB      -0.47294    -1.24868   -32.85812     0.00000     0.00000    -0.37061
  largest force 77.7 meV/Å
point 8
DAV:  12    -0.594023933357E+03    0.76841E-07   -0.21193E-06  2224   0.179E-02
   1 F= -.59402393E+03 E0= -.59402393E+03  d E =-.491164E-17
  in kB      -0.47232    -1.62156   -30.91997     0.00000     0.00000     0.56209
  largest force 56.8 meV/Å
point 9
DAV:  12    -0.594076240440E+03   -0.52064E-06   -0.47314E-06  2696   0.859E-03
   1 F= -.59407624E+03 E0= -.59407624E+03  d E =-.549834E-15
  in kB      -0.19332    -2.48271   -29.78652     0.00000    -0.00000     1.16175
  largest force 77.8 meV/Å
point 10
DAV:  11    -0.594135659329E+03   -0.10601E-06   -0.11642E-05  3088   0.115E-02
   1 F= -.59413566E+03 E0= -.59413566E+03  d E =-.736125E-20
  in kB       0.20793    -1.87107   -28.60285    -0.00000    -0.00000     1.58664
  largest force 106.7 meV/Å
point 11
DAV:  12    -0.594196478680E+03    0.88512E-06   -0.10382E-05  3008   0.101E-02
   1 F= -.59419648E+03 E0= -.59419648E+03  d E =-.955356E-25
  in kB       0.28627    -1.98727   -26.86674     0.00000    -0.00000     2.11536
  largest force 123.7 meV/Å
point 12
DAV:  11    -0.594255938080E+03   -0.12575E-05   -0.49734E-06  2920   0.141E-02
   1 F= -.59425594E+03 E0= -.59425594E+03  d E =-.105861E-23
  in kB      -0.48240     0.73987   -23.10329    -0.00000     0.00000     0.47574
  largest force 111.0 meV/Å
point 13
DAV:  15    -0.594243532532E+03   -0.43236E-06   -0.42027E-06  2432   0.803E-03
   1 F= -.59424353E+03 E0= -.59424353E+03  d E =-.980363E-35
  in kB       0.74290    -0.65347   -22.12446    -0.00000    -0.00000     1.25309
  largest force 145.9 meV/Å
point 14
DAV:  12    -0.594273589851E+03   -0.14925E-06   -0.13668E-05  3488   0.112E-02
   1 F= -.59427359E+03 E0= -.59427359E+03  d E =-.461463E-32
  in kB      -0.88292    -1.31364   -23.72821     0.00000     0.00000    -0.05414
  largest force 60.2 meV/Å
point 15
DAV:  11    -0.594285866512E+03    0.22254E-06   -0.24210E-06  2320   0.800E-03
   1 F= -.59428587E+03 E0= -.59428587E+03  d E =-.966760E-29
  in kB       0.06392    -0.78651   -23.09473     0.00000     0.00000     0.52294
  largest force 25.6 meV/Å
point 16
DAV:   8    -0.594286987201E+03    0.56360E-07   -0.17296E-06  2408   0.687E-03
   1 F= -.59428699E+03 E0= -.59428699E+03  d E =-.131055E-29
  in kB      -0.82129    -0.62392   -23.43883     0.00000     0.00000     0.26330
  largest force 19.6 meV/Å
point 17
DAV:   9    -0.594287462794E+03   -0.50262E-06   -0.10798E-06  2080   0.108E-02
   1 F= -.59428746E+03 E0= -.59428746E+03  d E =-.122811E-29
  in kB      -0.22199    -0.29583   -22.97655     0.00000     0.00000     0.34108
  largest force 4.8 meV/Å
```

The last point's cell, positions and forces are:

```
  volume of cell :     1143.84
      direct lattice vectors                 reciprocal lattice vectors
     7.501297188 -0.000000000 -0.235253256     0.133452035  0.000000000  0.004520138
    -0.000000000  8.713636970  0.000000000     0.000000000  0.114762642  0.000000000
    -0.593356883  0.000000000 17.518200231     0.001792138  0.000000000  0.057144191

 POSITION                                       TOTAL-FORCE (eV/Angst)
 -----------------------------------------------------------------------------------
      2.69341      2.93785      3.66007        -0.001005      0.001916     -0.003087
      0.46546      7.29311     13.74200        -0.000624      0.002540      0.001268
      4.21453      5.77579     13.62288         0.001005     -0.001916      0.003087
      6.44248      1.42053      3.54095         0.000624     -0.002540     -0.001268
      6.14581      2.93629     12.30005         0.000624      0.002540     -0.001268
      4.51121      7.29467      4.86378         0.001005      0.001916      0.003087
      0.76213      5.77735      4.98290        -0.000624     -0.002540      0.001268
      2.39673      1.41897     12.41917        -0.001005     -0.001916     -0.003087
      1.09029      3.88950     16.26534         0.000423      0.001023      0.000519
      2.06648      8.24754      1.13446         0.001772     -0.001495      0.001228
      1.76980      4.82291      9.89356         0.001772      0.001495      0.001228
      1.38696      0.46732      7.50624         0.000423     -0.001023      0.000519
      5.13814      3.89072      7.38939        -0.001772     -0.001495     -0.001228
      5.52098      8.24632      9.77671        -0.000423      0.001023     -0.000519
      5.81766      4.82413      1.01761        -0.000423     -0.001023     -0.000519
      4.84146      0.46610     16.14849        -0.001772      0.001495     -0.001228
      5.73164      0.95875      6.48358        -0.000872     -0.003159     -0.000467
      4.92704      5.31387     10.68054         0.001009     -0.001025     -0.000765
      1.17630      7.75489     10.79937         0.000872      0.003159      0.000467
      1.98090      3.39976      6.60241        -0.001009      0.001025      0.000765
      6.89598      6.77263     16.42399         0.002810      0.002115     -0.003240
      3.76247      2.41734      0.74221        -0.001299     -0.000932      0.000606
      0.01196      1.94100      0.85896        -0.002810     -0.002115      0.003240
      3.14547      6.29629     16.54074         0.001299      0.000932     -0.000606
      1.43084      4.35570     13.07990        -0.002052      0.001164     -0.000932
      1.72752      0.00112      4.32080        -0.002052     -0.001164     -0.000932
      1.68422      0.95706     15.36151        -0.001009     -0.001025      0.000765
      1.47298      5.31557      2.04027         0.000872     -0.003159      0.000467
      5.22372      7.75658      1.92144         0.001009      0.001025     -0.000765
      5.43496      3.39807     15.24268        -0.000872      0.003159     -0.000467
      3.44215      6.77416      7.78164         0.001299     -0.000932     -0.000606
     -0.28471      2.41582      9.61806        -0.002810      0.002115      0.003240
      3.46579      1.93947      9.50131        -0.001299      0.000932      0.000606
      7.19266      6.29782      7.66489         0.002810     -0.002115     -0.003240
      5.47710      4.35794      4.20305         0.002052     -0.001164      0.000932
      5.18042      8.71252     12.96215         0.002052      0.001164      0.000932
 -----------------------------------------------------------------------------------
    total drift:                               -0.000000      0.000000      0.000000
```

The levels, in eV, are:

```
on the mesh  k = 0.0000 0.0000 0.0000  highest filled 4.0394  lowest empty 4.5684
```

The gap is 4.5684 − 4.0394 = 0.5290 eV.

Step 3:

```
point 1
DAV:   9    -0.593466238441E+03    0.25349E-06   -0.21797E-06  2424   0.114E-02
   1 F= -.59346624E+03 E0= -.59346624E+03  d E =-.125362E-12
  in kB      -0.01848     0.51776   -32.39770     0.00000     0.00000     0.10919
  largest force 18.0 meV/Å
point 2
DAV:  10    -0.593468432470E+03    0.10824E-05   -0.12720E-06  2136   0.972E-03
   1 F= -.59346843E+03 E0= -.59346843E+03  d E =-.957572E-26
  in kB      -0.68942    -0.67158   -33.36824     0.00000     0.00000     0.04629
  largest force 7.8 meV/Å
point 3
DAV:  10    -0.593468502014E+03   -0.59224E-06   -0.71072E-07  1984   0.612E-03
   1 F= -.59346850E+03 E0= -.59346850E+03  d E =-.589709E-22
  in kB      -0.53578    -0.52188   -33.11657     0.00000     0.00000     0.02754
  largest force 1.7 meV/Å
```

The last point's cell, positions and forces are:

```
  volume of cell :     1165.69
      direct lattice vectors                 reciprocal lattice vectors
     7.452382719 -0.000000000 -0.214425631     0.134294738  0.000000000  0.003804514
    -0.000000000  8.593574921  0.000000000     0.000000000  0.116366007  0.000000000
    -0.516071413  0.000000000 18.216696518     0.001580760  0.000000000  0.054939477

 POSITION                                       TOTAL-FORCE (eV/Angst)
 -----------------------------------------------------------------------------------
      2.74546      2.89716      3.86247        -0.000420      0.000147     -0.000270
      0.46479      7.19336     14.24734         0.000281      0.000398      0.000179
      4.19085      5.69641     14.13980         0.000420     -0.000147      0.000270
      6.47152      1.40021      3.75493        -0.000281     -0.000398     -0.000179
      6.21348      2.89657     12.86328        -0.000281      0.000398     -0.000179
      4.44889      7.19395      5.03145         0.000420      0.000147      0.000270
      0.72283      5.69700      5.13899         0.000281     -0.000398      0.000179
      2.48742      1.39962     12.97082        -0.000420     -0.000147     -0.000270
      1.15698      3.84279     16.85125         0.000622     -0.000282      0.001583
      2.05308      8.13983      1.25791        -0.000517     -0.000292     -0.000994
      1.79504      4.75054     10.36626        -0.000517      0.000292     -0.000994
      1.41502      0.45400      7.74290         0.000622      0.000282      0.001583
      5.14127      3.84304      7.63601         0.000517     -0.000292      0.000994
      5.52130      8.13957     10.25937        -0.000622     -0.000282     -0.001583
      5.77933      4.75079      1.15102        -0.000622      0.000282     -0.001583
      4.88323      0.45375     16.74436         0.000517      0.000292      0.000994
      5.71885      0.93629      6.68812        -0.000216      0.000056      0.000921
      4.94358      5.23258     11.20638         0.000390      0.000342     -0.000665
      1.21746      7.65729     11.31415         0.000216     -0.000056     -0.000921
      1.99273      3.36099      6.79589        -0.000390     -0.000342      0.000665
      6.94702      6.66011     17.21306         0.000005      0.000340     -0.000550
      3.71549      2.36374      0.68209        -0.000096      0.000001      0.000501
     -0.01071      1.93347      0.78921        -0.000005     -0.000340      0.000550
      3.22082      6.22984     17.32018         0.000096     -0.000001     -0.000501
      1.47602      4.29634     13.60872         0.000019      0.000354      0.000312
      1.73406      0.00044      4.50037         0.000019     -0.000354      0.000312
      1.73469      0.93579     15.90424        -0.000390      0.000342      0.000665
      1.47550      5.23308      2.20580         0.000216      0.000056     -0.000921
      5.20162      7.65778      2.09803         0.000390     -0.000342     -0.000665
      5.46081      3.36050     15.79647        -0.000216     -0.000056      0.000921
      3.47886      6.66052      8.21183         0.000096      0.000001     -0.000501
     -0.26875      2.36332      9.89756        -0.000005      0.000340      0.000550
      3.45745      1.93305      9.79044        -0.000096     -0.000001      0.000501
      7.20506      6.23025      8.10471         0.000005     -0.000340     -0.000550
      5.46029      4.29723      4.39355        -0.000019     -0.000354     -0.000312
      5.20226      8.59313     13.50190        -0.000019      0.000354     -0.000312
 -----------------------------------------------------------------------------------
    total drift:                                0.000000      0.000000      0.000000
```

The levels, in eV, are:

```
on the mesh  k = 0.0000 0.0000 0.0000  highest filled 3.7875  lowest empty 4.3410
```

The gap is 4.3410 − 3.7875 = 0.5535 eV.

Step 4:

```
point 1
DAV:  12    -0.592275387307E+03   -0.19802E-06   -0.46698E-07  2176   0.508E-03
   1 F= -.59227539E+03 E0= -.59227539E+03  d E =-.186807E-14
  in kB      -5.88825    -7.08208   -48.72315     0.00000     0.00000    -0.15030
  largest force 204.3 meV/Å
point 2
DAV:  12    -0.592517403239E+03    0.82530E-06   -0.15527E-05  3544   0.142E-02
   1 F= -.59251740E+03 E0= -.59251740E+03  d E =-.124262E-23
  in kB      -1.48332    -2.16356   -37.40651     0.00000     0.00000    -0.41246
  largest force 86.6 meV/Å
point 3
DAV:  15    -0.592533903580E+03   -0.71857E-07   -0.18463E-06  2192   0.875E-03
   1 F= -.59253390E+03 E0= -.59253390E+03  d E =-.979672E-12
  in kB       0.00427    -0.28184   -16.99972     0.00000     0.00000    -1.91529
  largest force 169.0 meV/Å
point 4
DAV:  13    -0.592564190391E+03    0.16651E-05   -0.59971E-06  2984   0.125E-02
   1 F= -.59256419E+03 E0= -.59256419E+03  d E =-.919813E-25
  in kB      -0.49935    -1.08399   -32.92797     0.00000     0.00000     0.21654
  largest force 52.0 meV/Å
point 5
DAV:  11    -0.592588570570E+03    0.10527E-06   -0.24233E-06  2472   0.118E-02
   1 F= -.59258857E+03 E0= -.59258857E+03  d E =-.354194E-24
  in kB      -0.58847    -0.66787   -26.56287     0.00000     0.00000    -0.33701
  largest force 37.6 meV/Å
point 6
DAV:  10    -0.592590917888E+03   -0.49163E-06   -0.16891E-06  2208   0.944E-03
   1 F= -.59259092E+03 E0= -.59259092E+03  d E =-.958366E-25
  in kB      -0.46978    -0.43905   -26.64743     0.00000     0.00000     0.02163
  largest force 10.0 meV/Å
point 7
DAV:   7    -0.592591327094E+03   -0.42004E-07   -0.22772E-06  2488   0.100E-02
   1 F= -.59259133E+03 E0= -.59259133E+03  d E =-.919053E-26
  in kB      -0.72915    -0.67894   -26.36527     0.00000     0.00000     0.07775
  largest force 4.2 meV/Å
point 8
DAV:  10    -0.592591313155E+03   -0.12773E-05   -0.12995E-06  2056   0.817E-03
   1 F= -.59259131E+03 E0= -.59259131E+03  d E =-.260509E-26
  in kB      -0.37351    -0.40077   -25.66683     0.00000     0.00000     0.06757
  largest force 7.7 meV/Å
```

The last point's cell, positions and forces are:

```
  volume of cell :     1179.91
      direct lattice vectors                 reciprocal lattice vectors
     7.409802704 -0.000000000 -0.223201652     0.135066656 -0.000000000  0.003661602
     0.000000000  8.411892783  0.000000000     0.000000000  0.118879309  0.000000000
    -0.513601489  0.000000000 18.945377916     0.001591264 -0.000000000  0.052826461

 POSITION                                       TOTAL-FORCE (eV/Angst)
 -----------------------------------------------------------------------------------
      2.77298      2.82420      4.14017         0.001975     -0.000615     -0.005272
      0.41789      7.03016     14.69496        -0.001277      0.000723      0.000360
      4.12322      5.58769     14.58201        -0.001975      0.000615      0.005272
      6.47832      1.38173      4.02722         0.001277     -0.000723     -0.000360
      6.22152      2.82422     13.49991         0.001277      0.000723     -0.000360
      4.38002      7.03015      5.10932        -0.001975     -0.000615      0.005272
      0.67469      5.58768      5.22227        -0.001277     -0.000723      0.000360
      2.51618      1.38174     13.61286         0.001975      0.000615     -0.005272
      1.15978      3.78335     17.42825        -0.000999     -0.002220      0.001657
      2.03172      7.98894      1.40517         0.000669     -0.001851      0.000583
      1.77492      4.62890     10.87786         0.000669      0.001851      0.000583
      1.41658      0.42260      7.95556        -0.000999      0.002220      0.001657
      5.12128      3.78299      7.84432        -0.000669     -0.001851     -0.000583
      5.47962      7.98930     10.76662         0.000999     -0.002220     -0.001657
      5.73642      4.62854      1.29393         0.000999      0.002220     -0.001657
      4.86448      0.42295     17.31701        -0.000669      0.001851     -0.000583
      5.65291      0.86941      6.84699        -0.001821      0.000248      0.001096
      4.94783      5.07586     11.76500         0.003483     -0.001309     -0.006693
      1.24329      7.54248     11.87519         0.001821     -0.000248     -0.001096
      1.94837      3.33603      6.95718        -0.003483      0.001309      0.006693
      6.90386      6.47649     18.08802        -0.001486     -0.001803      0.001493
      3.69740      2.26978      0.52170         0.000193     -0.000756     -0.000651
     -0.00766      1.93540      0.63416         0.001486      0.001803     -0.001493
      3.19880      6.14211     18.20047        -0.000193      0.000756      0.000651
      1.46718      4.20649     14.15397        -0.000408     -0.000290     -0.001566
      1.72398      8.41135      4.68128        -0.000408      0.000290     -0.001566
      1.69157      0.86992     16.42987        -0.003483     -0.001309      0.006693
      1.50009      5.07536      2.40250         0.001821      0.000248     -0.001096
      5.20464      7.54197      2.29231         0.003483      0.001309     -0.006693
      5.39611      3.33654     16.31968        -0.001821     -0.000248      0.001096
      3.45560      6.47573      8.72778        -0.000193     -0.000756      0.000651
     -0.26446      2.27055     10.10685         0.001486     -0.001803     -0.001493
      3.44060      1.93616      9.99439         0.000193      0.000756     -0.000651
      7.16066      6.14135      8.61533        -0.001486      0.001803      0.001493
      5.42902      4.20540      4.56821         0.000408      0.000290      0.001566
      5.17222      0.00055     14.04090         0.000408     -0.000290      0.001566
 -----------------------------------------------------------------------------------
    total drift:                               -0.000000      0.000000      0.000000
```

The levels, in eV, are:

```
on the mesh  k = 0.0000 0.0000 0.0000  highest filled 3.5950  lowest empty 4.1856
```

The gap is 4.1856 − 3.5950 = 0.5906 eV.

The table follows the longest of each kind of bond that the unstrained crystal has, which are the contacts within 1.2 times an atom's nearest distance and under 1 Å longer than the sum of the covalent radii, or else under 1.1 times that sum, counting only a cation's distances to anions. Together, the steps are:

| strain (%) | stress (GPa) | energy (meV/atom) | volume (Å³/atom) | space group | gap on the mesh (eV) | longest Sr–Cl (Å) | longest Sr–Ge (Å) |
| --- | --- | --- | --- | --- | --- | --- | --- |
| 0.00 | -0.007 | 0.00 | 30.955 | Pcca | 0.399 | 3.250 | 3.448 |
| 4.00 | 1.774 | 6.86 | 31.288 | P21/c | 0.529 | 3.325 | 3.510 |
| 8.17 | 2.239 | 15.80 | 31.773 | P21/c | 0.529 | 4.985 | 4.490 |
| 12.48 | 3.254 | 38.55 | 32.380 | P21/c | 0.553 | 4.996 | 4.457 |
| 16.98 | 2.509 | 62.92 | 32.775 | P21/c | 0.591 | 4.994 | 4.403 |

In the relaxed steps the other five stresses stay within 0.031 GPa of the unstrained cell's. The first step's rise in stress over its strain is 44.5 GPa, where the elastic tensor, calculated separately, gives 46.0 for a very small one. The work of a step is the mean of stress times volume at its two ends, times its logarithmic strain, summed over the components. Up to step 3 that comes to 44.1 meV per atom, against a rise in energy of 38.6.

The highest stress is 3.25 GPa, at step 3, so the peak lies at a strain between 8.2 and 17.0%. The curve doesn't bend steadily downwards before it, so the steps set no upper limit, and the strength is at least that. At step 4 the bond that has stretched most in proportion, which need not be the longest, is Sr–Cl, from 3.25 Å at rest to 4.99. By the last relaxed step a new bond has formed, Sr–Cl, from 5.12 Å at rest to 3.02, so the structure is rearranging and not only stretching. A contact that was no bond at rest counts as a new one once it comes from beyond 1.25 to within 1.15 times its atom's nearest distance at rest, or from beyond 1.5 to within 1.2, if it is then under 1 Å longer than the sum of the covalent radii.

### The shear on (0 0 −1) along [0 −1 0]

In Cartesian axes the plane's normal is (0.00, 0.00, -1.00), and the side that it faces slides along (1.00, 0.00, 0.00). Each step adds a strain of 5.3% to the last cell. At step 2 the stress fell when the relaxation started from the guess, so that run is set aside, and from that step on the listings are of runs without one.

Step 1:

```
point 1
DAV:  10    -0.594717045035E+03    0.13900E-06   -0.13781E-06  2280   0.631E-03
   1 F= -.59471705E+03 E0= -.59471705E+03  d E =-.109236E-12
  in kB      -0.19261    -0.62737    -1.21422     0.00000     0.00000     5.52311
  largest force 31.1 meV/Å
point 2
DAV:   9    -0.594723349760E+03   -0.34249E-06   -0.76250E-06  3424   0.121E-02
   1 F= -.59472335E+03 E0= -.59472335E+03  d E =-.132888E-29
  in kB      -0.52172    -0.99576    -1.22872     0.00000     0.00000     5.58442
  largest force 21.7 meV/Å
point 3
DAV:   9    -0.594723355706E+03    0.15578E-07   -0.59451E-07  2240   0.492E-03
   1 F= -.59472336E+03 E0= -.59472336E+03  d E =-.628485E-29
  in kB       0.35006     0.09635     0.11291     0.00000     0.00000     5.62189
  largest force 13.3 meV/Å
point 4
DAV:  11    -0.594724129049E+03    0.74737E-06   -0.11155E-06  1992   0.702E-03
   1 F= -.59472413E+03 E0= -.59472413E+03  d E =-.366101E-28
  in kB      -0.19979    -0.24331    -0.21827     0.00000     0.00000     5.39748
  largest force 10.8 meV/Å
point 5
DAV:  10    -0.594724448100E+03    0.16148E-05   -0.15035E-06  2144   0.555E-03
   1 F= -.59472445E+03 E0= -.59472445E+03  d E =-.202715E-28
  in kB      -0.73928    -0.68128    -0.71483     0.00000     0.00000     5.31780
  largest force 9.3 meV/Å
point 6
DAV:  10    -0.594724624282E+03   -0.45505E-06   -0.51887E-07  1992   0.513E-03
   1 F= -.59472462E+03 E0= -.59472462E+03  d E =-.121899E-28
  in kB      -0.49887    -0.57427    -0.63059     0.00000     0.00000     5.42305
  largest force 3.8 meV/Å
```

The last point's cell, positions and forces are:

```
  volume of cell :     1115.87
      direct lattice vectors                 reciprocal lattice vectors
     7.541317251  0.000000000  0.006104552     0.132597070  0.000000000  0.007114047
    -0.000000000  9.067227809 -0.000000000    -0.000000000  0.110287292  0.000000000
    -0.875496885 -0.000000000 16.318184116    -0.000049604  0.000000000  0.061278667

 POSITION                                       TOTAL-FORCE (eV/Angst)
 -----------------------------------------------------------------------------------
      2.10695      3.00448      3.33456         0.000725     -0.000970      0.000103
      1.34561      7.47283     12.98014         0.002554     -0.001746      0.000788
      4.55887      6.06275     12.98973        -0.000725      0.000970     -0.000103
      5.32021      1.59440      3.34414        -0.002554      0.001746     -0.000788
      4.88247      2.93922     11.50324        -0.002554     -0.001746     -0.000788
      4.99662      7.53809      4.83064        -0.000725     -0.000970     -0.000103
      1.78336      6.12801      4.82105         0.002554      0.001746      0.000788
      1.66920      1.52914     11.49365         0.000725      0.000970      0.000103
      0.88203      4.04425     15.22526         0.000732      0.000447     -0.000340
      1.85329      8.57076      1.05844        -0.002339     -0.000070     -0.000383
      1.41554      5.03008      9.21753        -0.002339      0.000070     -0.000383
      1.31978      0.48936      7.06616         0.000732     -0.000447     -0.000340
      5.25028      4.03715      7.10676         0.002339     -0.000070      0.000383
      5.34604      8.57787      9.25812        -0.000732      0.000447      0.000340
      5.78379      5.02298      1.09903        -0.000732     -0.000447      0.000340
      4.81253      0.49646     15.26585         0.002339      0.000070      0.000383
      5.74182      1.04118      6.27626        -0.001690     -0.000036      0.000578
      5.26146      5.55970     10.06949         0.002310      0.000571      0.001510
      0.92400      8.02605     10.04803         0.001690      0.000036     -0.000578
      1.40436      3.50753      6.25480        -0.002310     -0.000571     -0.001510
      6.66461      6.91920     15.15201         0.000281     -0.000879     -0.000286
      3.78960      2.38783      0.75920        -0.000306     -0.001468      0.000083
      0.00121      2.14803      1.17228        -0.000281      0.000879      0.000286
      2.87622      6.67940     15.56508         0.000306      0.001468     -0.000083
      1.87300      4.52471     12.26031         0.003086      0.002017      0.001049
      2.31075      0.00890      4.10122         0.003086     -0.002017      0.001049
      0.96661      1.02608     14.41389        -0.002310      0.000571     -0.001510
      1.36175      5.57479      1.88894         0.001690     -0.000036     -0.000578
      5.69921      8.04115      1.91040         0.002310     -0.000571      0.001510
      5.30407      3.49243     14.43535        -0.001690      0.000036      0.000578
      3.31397      6.92144      7.40599         0.000306     -0.001468     -0.000083
     -0.43654      2.38558      9.33137        -0.000281     -0.000879      0.000286
      3.35185      2.14579      8.91830        -0.000306      0.001468      0.000083
      7.10236      6.68164      6.99292         0.000281      0.000879     -0.000286
      4.79282      4.54252      4.06398        -0.003086     -0.002017     -0.001049
      4.35507      9.05833     12.22307        -0.003086      0.002017     -0.001049
 -----------------------------------------------------------------------------------
    total drift:                                0.000000     -0.000000     -0.000000
```

The levels, in eV, are:

```
on the mesh  k = 0.0000 0.0000 0.0000  highest filled 4.1676  lowest empty 4.6485
```

The gap is 4.6485 − 4.1676 = 0.4809 eV.

Step 2:

```
point 1
DAV:  11    -0.594274896607E+03    0.18210E-06   -0.91363E-07  2178   0.534E-03
   1 F= -.59427490E+03 E0= -.59427490E+03  d E =-.109046E-10
  in kB       0.29936    -0.53003     0.20480     0.00000     0.00000    18.78177
  largest force 178.0 meV/Å
point 2
DAV:  15    -0.594415450633E+03    0.25516E-06   -0.11566E-06  2136   0.763E-03
   1 F= -.59441545E+03 E0= -.59441545E+03  d E =-.902471E-19
  in kB      -0.33957    -0.06902     0.38640     0.00000     0.00000    11.08169
  largest force 103.7 meV/Å
point 3
DAV:  11    -0.594462687418E+03   -0.79403E-06   -0.23638E-06  2480   0.742E-03
   1 F= -.59446269E+03 E0= -.59446269E+03  d E =-.856841E-21
  in kB      -0.39863    -0.41441    -0.60974     0.00000     0.00000    10.09478
  largest force 107.4 meV/Å
point 4
DAV:  12    -0.594527718433E+03   -0.14915E-06   -0.17941E-06  2360   0.655E-03
   1 F= -.59452772E+03 E0= -.59452772E+03  d E =-.608066E-11
  in kB      -0.07495    -1.82777    -1.35427     0.00000     0.00000     9.02389
  largest force 68.3 meV/Å
point 5
DAV:  14    -0.594554918952E+03   -0.34292E-07   -0.20887E-06  2320   0.479E-03
   1 F= -.59455492E+03 E0= -.59455492E+03  d E =-.404186E-25
  in kB      -0.62385    -2.01651    -1.11588     0.00000     0.00000     7.64440
  largest force 75.1 meV/Å
point 6
DAV:  10    -0.594566480243E+03   -0.17002E-05   -0.40299E-06  2704   0.812E-03
   1 F= -.59456648E+03 E0= -.59456648E+03  d E =-.416163E-24
  in kB      -1.05619    -0.62307    -0.24319     0.00000     0.00000     7.37797
  largest force 38.5 meV/Å
point 7
DAV:   9    -0.594570119918E+03    0.83041E-06   -0.12751E-05  3088   0.111E-02
   1 F= -.59457012E+03 E0= -.59457012E+03  d E =-.271536E-19
  in kB      -0.64794    -0.27997    -0.41216     0.00000     0.00000     6.50319
  largest force 45.3 meV/Å
point 8
DAV:   9    -0.594571069801E+03    0.13174E-05   -0.40285E-06  2768   0.800E-03
   1 F= -.59457107E+03 E0= -.59457107E+03  d E =-.175599E-18
  in kB      -2.20199    -0.22279     0.01939     0.00000     0.00000     5.91769
  largest force 32.9 meV/Å
point 9
DAV:  10    -0.594577525743E+03   -0.21227E-06   -0.11434E-06  2168   0.519E-03
   1 F= -.59457753E+03 E0= -.59457753E+03  d E =-.479533E-15
  in kB      -1.10777    -0.34550    -0.34038     0.00000     0.00000     5.93913
  largest force 21.6 meV/Å
point 10
DAV:   8    -0.594579689448E+03   -0.87127E-06   -0.31244E-06  2656   0.740E-03
   1 F= -.59457969E+03 E0= -.59457969E+03  d E =-.922816E-14
  in kB      -0.71087    -0.64885    -0.64441     0.00000     0.00000     5.79473
  largest force 20.9 meV/Å
point 11
DAV:  12    -0.594581333392E+03    0.20348E-06   -0.69317E-06  2800   0.933E-03
   1 F= -.59458133E+03 E0= -.59458133E+03  d E =-.193651E-12
  in kB       0.49717    -1.08328    -1.17770     0.00000     0.00000     4.87264
  largest force 55.7 meV/Å
point 12
DAV:   9    -0.594589459923E+03   -0.57469E-06   -0.23970E-06  2568   0.709E-03
   1 F= -.59458946E+03 E0= -.59458946E+03  d E =-.884341E-12
  in kB       0.65277    -0.73262    -0.86886     0.00000     0.00000     4.63658
  largest force 33.0 meV/Å
point 13
DAV:  12    -0.594605025199E+03   -0.10804E-05   -0.66180E-06  2974   0.815E-03
   1 F= -.59460503E+03 E0= -.59460503E+03  d E =-.957757E-18
  in kB      -0.58745    -1.26170    -1.26374     0.00000     0.00000     4.29513
  largest force 40.3 meV/Å
point 14
DAV:  12    -0.594593356253E+03   -0.19553E-06   -0.22050E-06  2414   0.834E-03
   1 F= -.59459336E+03 E0= -.59459336E+03  d E =-.341122E-23
  in kB       0.62135    -0.41006    -0.68024     0.00000     0.00000     4.33669
  largest force 82.9 meV/Å
point 15
DAV:  12    -0.594608842321E+03    0.77000E-06   -0.98906E-07  2270   0.610E-03
   1 F= -.59460884E+03 E0= -.59460884E+03  d E =-.935978E-23
  in kB      -1.28995    -0.03739     0.46818     0.00000     0.00000     4.14681
  largest force 25.2 meV/Å
point 16
DAV:   9    -0.594612466950E+03   -0.13991E-06   -0.13828E-05  2968   0.282E-02
   1 F= -.59461247E+03 E0= -.59461247E+03  d E =-.292735E-25
  in kB      -0.22788     0.08112     0.17106     0.00000     0.00000     4.22613
  largest force 14.1 meV/Å
point 17
DAV:  10    -0.594613148599E+03    0.13752E-05   -0.14375E-06  2112   0.101E-02
   1 F= -.59461315E+03 E0= -.59461315E+03  d E =-.216529E-25
  in kB      -0.37282    -0.60201    -0.59044     0.00000     0.00000     4.27786
  largest force 10.5 meV/Å
```

The last point's cell, positions and forces are:

```
  volume of cell :     1116.64
      direct lattice vectors                 reciprocal lattice vectors
     7.543461058 -0.000000000  0.006106336     0.132553908 -0.000000000  0.013880513
     0.000000000  8.874023355  0.000000000     0.000000000  0.112688457  0.000000000
    -1.746622979  0.000000000 16.679620764    -0.000048527  0.000000000  0.059948320

 POSITION                                       TOTAL-FORCE (eV/Angst)
 -----------------------------------------------------------------------------------
      2.32133      2.95573      3.51220         0.000182     -0.000268     -0.003614
     -0.29959      7.39530     13.17243         0.000091     -0.001389      0.001468
      3.47551      5.91830     13.17352        -0.000182      0.000268      0.003614
      6.09643      1.47872      3.51329        -0.000091      0.001389     -0.001468
      5.22312      2.95829     11.85310        -0.000091     -0.001389     -0.001468
      4.34882      7.39274      4.83371        -0.000182     -0.000268      0.003614
      0.57372      5.91573      4.83262         0.000091      0.001389      0.001468
      1.44802      1.48128     11.85201         0.000182      0.000268     -0.003614
      0.00674      3.93951     15.57815         0.003287      0.003858     -0.003953
      2.01741      8.37708      1.10487         0.003315     -0.000664      0.000923
      1.14410      4.93396      9.44468         0.003315      0.000664      0.000923
      0.88005      0.49750      7.23834         0.003287     -0.003858     -0.003953
      4.65274      3.94006      7.24105        -0.003315     -0.000664     -0.000923
      4.91678      8.37652      9.44739        -0.003287      0.003858      0.003953
      5.79010      4.93452      1.10758        -0.003287     -0.003858      0.003953
      3.77942      0.49695     15.58086        -0.003315      0.000664     -0.000923
      5.30347      0.97142      6.38734        -0.000113      0.001550     -0.001560
      4.26198      5.40932     10.30033        -0.005967      0.002479     -0.000578
      0.49337      7.90260     10.29839         0.000113     -0.001550      0.001560
      1.53486      3.46470      6.38540         0.005967     -0.002479      0.000578
      5.76714      6.90721     15.79791         0.004405      0.002531     -0.007971
      3.80177      2.47087      0.89712        -0.005301      0.002777     -0.002045
      0.02969      1.96682      0.88781        -0.004405     -0.002531      0.007971
      1.99507      6.40316     15.78861         0.005301     -0.002777      0.002045
      0.56681      4.43615     12.50904         0.009438     -0.002572      0.003758
      1.44012      0.00086      4.16923         0.009438      0.002572      0.003758
      0.66155      0.97231     14.72521         0.005967      0.002479      0.000578
      1.36668      5.40844      1.95858         0.000113      0.001550      0.001560
      5.13529      7.90172      1.96052        -0.005967     -0.002479     -0.000578
      4.43015      3.46559     14.72715        -0.000113     -0.001550     -0.001560
      2.86838      6.90788      7.44880         0.005301      0.002777      0.002045
     -0.84362      2.47020      9.22762        -0.004405      0.002531      0.007971
      2.92846      1.96614      9.23693        -0.005301     -0.002777     -0.002045
      6.64045      6.40383      7.45810         0.004405     -0.002531     -0.007971
      5.23003      4.43787      4.17668        -0.009438      0.002572     -0.003758
      4.35672      8.87316     12.51649        -0.009438     -0.002572     -0.003758
 -----------------------------------------------------------------------------------
    total drift:                               -0.000000     -0.000000      0.000000
```

The levels, in eV, are:

```
on the mesh  k = 0.0000 0.0000 0.0000  highest filled 4.2538  lowest empty 4.7763
```

The gap is 4.7763 − 4.2538 = 0.5225 eV.

The table follows the longest of each kind of bond that the unstrained crystal has, which are the contacts within 1.2 times an atom's nearest distance and under 1 Å longer than the sum of the covalent radii, or else under 1.1 times that sum, counting only a cation's distances to anions. Together, the steps are:

| strain (%) | stress (GPa) | energy (meV/atom) | volume (Å³/atom) | space group | gap on the mesh (eV) | longest Sr–Cl (Å) | longest Sr–Ge (Å) |
| --- | --- | --- | --- | --- | --- | --- | --- |
| 0.00 | 0.001 | 0.00 | 30.955 | Pcca | 0.399 | 3.250 | 3.448 |
| 5.31 | 0.542 | 3.66 | 30.996 | P21/c | 0.481 | 3.485 | 3.828 |
| 10.69 | 0.428 | 6.76 | 31.018 | P21/c | 0.522 | 4.929 | 4.531 |

In the relaxed steps the other five stresses stay within 0.014 GPa of the unstrained cell's. The first step's rise in stress over its strain is 10.2 GPa, where the elastic tensor, calculated separately, gives 14.6 for a very small one. The work of a step is the mean of stress times volume at its two ends, times its logarithmic strain, summed over the components. Up to step 1 that comes to 2.8 meV per atom, against a rise in energy of 3.7.

The highest stress is 0.54 GPa, at step 1, so the peak lies at a strain between 0.0 and 10.7%. If the curve bends downwards, no step rises by more than the one before it, so the peak is at most 2 × 0.542 − 0.001 = 1.08 GPa. The strength is then 0.54 to 1.08 GPa. At step 2 the bond that has stretched most in proportion, which need not be the longest, is Sr–Cl, from 3.25 Å at rest to 4.93. By the last relaxed step a new bond has formed, Sr–Cl, from 5.12 Å at rest to 3.31, so the structure is rearranging and not only stretching. A contact that was no bond at rest counts as a new one once it comes from beyond 1.25 to within 1.15 times its atom's nearest distance at rest, or from beyond 1.5 to within 1.2, if it is then under 1 Å longer than the sum of the covalent radii.

### All the loads

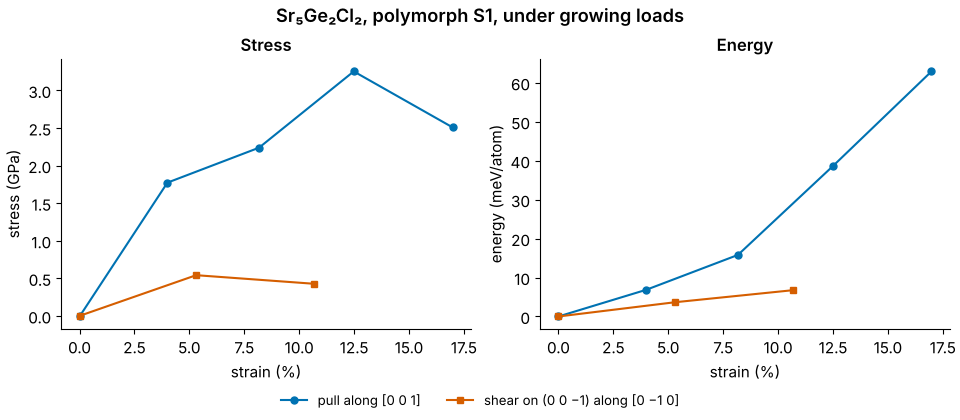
The stress (left) and the energy (right) of polymorph S1 along each load, with the other strains and the atoms relaxed at every step. A curve's peak, which lies near its highest point, is its ideal strength.

These strengths are for a perfect crystal at 0 K, with its symmetry kept, and along these loads alone. The weakest direction may be another, and vibrations and flaws would lower them all. Their ranges come from the steps' size alone, and leave out the k-mesh and the functional's error.

Further known sources of error: the size of the finite steps or strains.

## Vibrations at the zone centre, in DFT: polymorph S1 of Sr5Ge2Cl2

The state of this polymorph that was run is S3.

### The relaxed cell

Frequencies are curvatures of the energy at its minimum, and a low one moves a lot with a small error in the structure. So the cell and the atoms were relaxed again with the settings that give the forces: r²SCAN+rVV10 in our DFT code, with projector-augmented waves up to 500 eV and a mesh of 5×4×2 k-points through Γ. All the runs here are without spin polarisation or spin–orbit coupling. Our DFT code's steps follow, between which the energy can also shift slightly as the basis follows the cell. The aim was forces under 0.004 eV/Å and stresses under 0.01 GPa.

| Step | Energy above the lowest (meV/atom) | Largest force component (eV/Å) | Pressure (GPa) |
| --- | --- | --- | --- |
| 1 | 0.194 | 0.0477 | -0.008 |
| 2 | 0.126 | 0.0438 | -0.027 |
| 3 | 0.011 | 0.0078 | -0.002 |
| 4 | 0.000 | 0.0012 | -0.001 |

The volume went from 30.955 to 30.949 Å³ per atom. The total energy at rest is -3172.1906 eV per atom, which compares only with runs of the same build and settings. The space group is Pcca and the point group mmm. The gap on this mesh is 0.40 eV. The primitive cell that it returned, averaged over that symmetry, has these vectors, as rows in Å. They fix the Cartesian axes x, y and z of every tensor below:

```
 7.5690   0.0000   0.0067
 0.0000   9.0860   0.0000
-0.0143   0.0000  16.2010
```

The conventional cell, to whose axes a, b and c the modes' labels refer, is:

```
 0.0000   9.0860   0.0000
-7.5690   0.0000  -0.0067
-0.0143   0.0000  16.2010
```

| Atom | Fractional coordinates in the primitive cell |
| --- | --- |
| Cl1 | 0.29105 0.32874 0.20414 |
| Cl2 | 0.29105 0.82874 0.79586 |
| Cl3 | 0.70895 0.67126 0.79586 |
| Cl4 | 0.70895 0.17126 0.20414 |
| Cl5 | 0.70895 0.32874 0.70414 |
| Cl6 | 0.70895 0.82874 0.29586 |
| Cl7 | 0.29105 0.67126 0.29586 |
| Cl8 | 0.29105 0.17126 0.70414 |
| Ge1 | 0.23359 0.44565 0.93396 |
| Ge2 | 0.23359 0.94565 0.06604 |
| Ge3 | 0.23359 0.55435 0.56604 |
| Ge4 | 0.23359 0.05435 0.43396 |
| Ge5 | 0.76641 0.44565 0.43396 |
| Ge6 | 0.76641 0.94565 0.56604 |
| Ge7 | 0.76641 0.55435 0.06604 |
| Ge8 | 0.76641 0.05435 0.93396 |
| Sr1 | 0.79851 0.11338 0.38351 |
| Sr2 | 0.79851 0.61338 0.61649 |
| Sr3 | 0.20149 0.88662 0.61649 |
| Sr4 | 0.20149 0.38662 0.38351 |
| Sr5 | 1.00000 0.75000 0.92504 |
| Sr6 | 0.50000 0.25000 0.04360 |
| Sr7 | 0.00000 0.25000 0.07496 |
| Sr8 | 0.50000 0.75000 0.95640 |
| Sr9 | 0.34457 0.50000 0.75000 |
| Sr10 | 0.34457 1.00000 0.25000 |
| Sr11 | 0.20149 0.11338 0.88351 |
| Sr12 | 0.20149 0.61338 0.11649 |
| Sr13 | 0.79851 0.88662 0.11649 |
| Sr14 | 0.79851 0.38662 0.88351 |
| Sr15 | 0.50000 0.75000 0.45640 |
| Sr16 | 0.00000 0.25000 0.57496 |
| Sr17 | 0.50000 0.25000 0.54360 |
| Sr18 | 1.00000 0.75000 0.42504 |
| Sr19 | 0.65543 0.50000 0.25000 |
| Sr20 | 0.65543 0.00000 0.75000 |

### Displaced cells and force constants

Each atom that symmetry doesn't relate to an earlier one was moved by 0.015 Å, in as many directions as its site's symmetry needs, and in both senses unless symmetry turns one into the other. That takes 27 cells, where there would be 216 without symmetry. Our DFT code returned these energies in eV (at zero smearing) and forces along x, y and z in eV/Å, with the shifts in Å:

```
at rest; energy -114198.860070
Cl1 0.00060 -0.00003 -0.00006
Cl2 0.00060 -0.00003 0.00006
Cl3 -0.00060 0.00003 0.00006
Cl4 -0.00060 0.00003 -0.00006
Cl5 -0.00060 -0.00003 -0.00006
Cl6 -0.00060 -0.00003 0.00006
Cl7 0.00060 0.00003 0.00006
Cl8 0.00060 0.00003 -0.00006
Ge1 0.00017 -0.00032 -0.00006
Ge2 0.00017 -0.00032 0.00006
Ge3 0.00017 0.00032 0.00006
Ge4 0.00017 0.00032 -0.00006
Ge5 -0.00017 -0.00032 -0.00006
Ge6 -0.00017 -0.00032 0.00006
Ge7 -0.00017 0.00032 0.00006
Ge8 -0.00017 0.00032 -0.00006
Sr1 -0.00013 -0.00014 0.00043
Sr2 -0.00013 -0.00014 -0.00043
Sr3 0.00013 0.00014 -0.00043
Sr4 0.00013 0.00014 0.00043
Sr5 0.00000 0.00000 0.00005
Sr6 0.00000 0.00000 -0.00003
Sr7 0.00000 0.00000 -0.00005
Sr8 0.00000 0.00000 0.00003
Sr9 0.00020 0.00000 0.00000
Sr10 0.00020 0.00000 0.00000
Sr11 0.00013 -0.00014 0.00043
Sr12 0.00013 -0.00014 -0.00043
Sr13 -0.00013 0.00014 -0.00043
Sr14 -0.00013 0.00014 0.00043
Sr15 0.00000 0.00000 0.00003
Sr16 0.00000 0.00000 -0.00005
Sr17 0.00000 0.00000 -0.00003
Sr18 0.00000 0.00000 0.00005
Sr19 -0.00020 0.00000 0.00000
Sr20 -0.00020 0.00000 0.00000

Cl1 moved by 0.01500 0.00000 0.00001; energy -114198.859875
Cl1 -0.02664 0.00784 0.00010
Cl2 0.00068 -0.00007 0.00017
Cl3 -0.00061 0.00013 0.00020
Cl4 0.00966 -0.00548 -0.00071
Cl5 -0.00060 -0.00002 0.00003
Cl6 -0.00049 -0.00005 0.00030
Cl7 -0.00072 0.00017 0.00016
Cl8 0.00055 0.00006 0.00000
Ge1 0.00037 -0.00030 0.00044
Ge2 -0.00019 -0.00020 0.00046
Ge3 0.00048 0.00019 -0.00011
Ge4 0.00015 0.00068 -0.00039
Ge5 0.00004 -0.00050 0.00062
Ge6 -0.00032 -0.00037 0.00027
Ge7 0.00213 0.00074 -0.00054
Ge8 0.00064 0.00041 -0.00011
Sr1 -0.00038 0.00004 -0.00044
Sr2 -0.00018 -0.00018 -0.00057
Sr3 0.00006 0.00018 -0.00053
Sr4 0.00249 -0.00029 -0.00324
Sr5 -0.00002 -0.00003 -0.00002
Sr6 0.00329 -0.00087 -0.00239
Sr7 0.00328 0.00099 0.00400
Sr8 0.00045 0.00003 0.00023
Sr9 0.00030 -0.00004 -0.00006
Sr10 0.00267 -0.00108 0.00042
Sr11 0.00005 -0.00014 0.00038
Sr12 0.00218 -0.00294 0.00137
Sr13 -0.00024 0.00097 0.00026
Sr14 -0.00010 0.00011 0.00061
Sr15 0.00022 -0.00007 -0.00020
Sr16 -0.00016 0.00007 0.00000
Sr17 0.00023 0.00012 0.00013
Sr18 -0.00022 -0.00020 -0.00020
Sr19 0.00107 0.00003 -0.00053
Sr20 -0.00011 0.00004 -0.00013

Cl1 moved by -0.01500 0.00000 -0.00001; energy -114198.859860
Cl1 0.02728 -0.00775 0.00028
Cl2 0.00053 0.00001 -0.00004
Cl3 -0.00060 -0.00007 -0.00007
Cl4 -0.01055 0.00534 0.00057
Cl5 -0.00061 -0.00004 -0.00016
Cl6 -0.00072 0.00000 -0.00017
Cl7 0.00193 -0.00018 -0.00006
Cl8 0.00065 0.00000 -0.00013
Ge1 -0.00002 -0.00033 -0.00054
Ge2 0.00055 -0.00042 -0.00032
Ge3 -0.00013 0.00044 0.00022
Ge4 0.00020 -0.00005 0.00026
Ge5 -0.00038 -0.00013 -0.00070
Ge6 -0.00002 -0.00027 -0.00016
Ge7 -0.00247 -0.00008 0.00061
Ge8 -0.00099 0.00021 -0.00001
Sr1 0.00013 -0.00031 0.00128
Sr2 -0.00008 -0.00011 -0.00029
Sr3 0.00020 0.00011 -0.00033
Sr4 -0.00220 0.00058 0.00412
Sr5 0.00001 0.00003 0.00012
Sr6 -0.00318 0.00081 0.00211
Sr7 -0.00360 -0.00112 -0.00444
Sr8 -0.00044 -0.00003 -0.00018
Sr9 0.00010 0.00004 0.00007
Sr10 -0.00229 0.00108 -0.00042
Sr11 0.00020 -0.00014 0.00049
Sr12 -0.00189 0.00266 -0.00224
Sr13 -0.00002 -0.00068 -0.00112
Sr14 -0.00016 0.00018 0.00027
Sr15 -0.00021 0.00006 0.00027
Sr16 0.00015 -0.00007 -0.00010
Sr17 -0.00022 -0.00012 -0.00019
Sr18 0.00021 0.00019 0.00030
Sr19 -0.00107 0.00017 0.00061
Sr20 -0.00028 -0.00004 0.00013

Cl1 moved by 0.00000 0.01500 0.00000; energy -114198.859701
Cl1 0.00838 -0.04913 -0.00228
Cl2 0.00056 0.00010 0.00012
Cl3 -0.00050 0.00027 0.00014
Cl4 -0.00599 0.00146 0.00012
Cl5 -0.00062 -0.00009 -0.00014
Cl6 -0.00057 0.00058 0.00005
Cl7 0.00042 0.01203 0.00596
Cl8 0.00057 -0.00013 -0.00023
Ge1 0.00025 -0.00030 -0.00098
Ge2 0.00154 0.00661 0.00365
Ge3 0.00016 0.00073 0.00039
Ge4 0.00025 0.00148 -0.00198
Ge5 0.00000 -0.00071 0.00065
Ge6 -0.00006 -0.00009 -0.00005
Ge7 0.00049 0.00175 -0.00114
Ge8 -0.00020 0.00040 0.00019
Sr1 -0.00015 0.00011 0.00089
Sr2 -0.00013 -0.00039 -0.00047
Sr3 0.00008 -0.00001 -0.00038
Sr4 -0.00069 0.00293 0.00346
Sr5 -0.00070 -0.00038 -0.00004
Sr6 -0.00066 0.00229 0.00100
Sr7 0.00107 0.00247 0.00054
Sr8 0.00094 -0.00064 -0.00015
Sr9 0.00018 -0.00006 0.00007
Sr10 -0.00039 0.00520 -0.00078
Sr11 0.00009 0.00077 0.00015
Sr12 -0.00344 0.01126 -0.00642
Sr13 -0.00049 -0.00097 -0.00064
Sr14 -0.00018 0.00051 0.00081
Sr15 -0.00034 -0.00075 -0.00089
Sr16 -0.00034 0.00052 0.00007
Sr17 0.00043 0.00055 -0.00004
Sr18 0.00047 -0.00075 -0.00070
Sr19 -0.00025 0.00236 -0.00103
Sr20 -0.00019 0.00003 0.00009

Cl1 moved by 0.00000 -0.01500 0.00000; energy -114198.859704
Cl1 -0.00722 0.04879 0.00232
Cl2 0.00065 -0.00016 0.00001
Cl3 -0.00071 -0.00021 -0.00002
Cl4 0.00483 -0.00138 -0.00026
Cl5 -0.00059 0.00003 0.00001
Cl6 -0.00062 -0.00063 0.00008
Cl7 0.00078 -0.01166 -0.00563
Cl8 0.00064 0.00019 0.00011
Ge1 0.00010 -0.00034 0.00089
Ge2 -0.00121 -0.00727 -0.00361
Ge3 0.00018 -0.00010 -0.00029
Ge4 0.00009 -0.00083 0.00191
Ge5 -0.00034 0.00007 -0.00076
Ge6 -0.00029 -0.00055 0.00017
Ge7 -0.00084 -0.00113 0.00125
Ge8 -0.00015 0.00024 -0.00030
Sr1 -0.00011 -0.00040 -0.00003
Sr2 -0.00013 0.00011 -0.00039
Sr3 0.00017 0.00030 -0.00049
Sr4 0.00095 -0.00267 -0.00259
Sr5 0.00070 0.00038 0.00014
Sr6 0.00068 -0.00230 -0.00109
Sr7 -0.00109 -0.00248 -0.00066
Sr8 -0.00095 0.00064 0.00022
Sr9 0.00021 0.00005 -0.00006
Sr10 0.00092 -0.00614 0.00102
Sr11 0.00017 -0.00106 0.00073
Sr12 0.00343 -0.01064 0.00500
Sr13 0.00024 0.00126 -0.00022
Sr14 -0.00008 -0.00023 0.00006
Sr15 0.00033 0.00075 0.00094
Sr16 0.00035 -0.00052 -0.00018
Sr17 -0.00043 -0.00055 -0.00003
Sr18 -0.00045 0.00075 0.00078
Sr19 -0.00001 -0.00229 0.00106
Sr20 -0.00020 -0.00003 -0.00009

Cl1 moved by -0.00001 0.00000 0.01500; energy -114198.859693
Cl1 0.00079 -0.00248 -0.05013
Cl2 0.00049 -0.00008 0.00158
Cl3 -0.00047 0.00011 0.00133
Cl4 0.00001 -0.00015 -0.00199
Cl5 -0.00070 -0.00010 0.00117
Cl6 -0.00037 -0.00001 -0.00105
Cl7 0.00050 0.00584 0.00063
Cl8 0.00067 0.00020 0.00141
Ge1 0.00072 -0.00075 0.00375
Ge2 0.00032 0.00131 0.00097
Ge3 0.00057 0.00071 0.00282
Ge4 0.00019 -0.00175 0.00224
Ge5 -0.00072 -0.00013 0.00013
Ge6 -0.00052 -0.00009 0.00125
Ge7 -0.00041 -0.00042 -0.00079
Ge8 -0.00034 0.00151 0.00161
Sr1 0.00041 0.00015 0.00146
Sr2 0.00003 -0.00020 -0.00156
Sr3 0.00008 0.00001 -0.00165
Sr4 -0.00274 0.00145 0.01555
Sr5 -0.00044 0.00044 -0.00050
Sr6 -0.00155 0.00074 0.00722
Sr7 0.00232 0.00082 0.00507
Sr8 0.00034 -0.00025 -0.00057
Sr9 0.00018 0.00003 -0.00221
Sr10 0.00001 -0.00122 0.00486
Sr11 0.00027 -0.00044 -0.00058
Sr12 0.00215 -0.00564 0.00589
Sr13 -0.00038 0.00042 0.00075
Sr14 -0.00067 0.00005 -0.00030
Sr15 -0.00071 0.00014 0.00025
Sr16 0.00026 -0.00005 -0.00102
Sr17 -0.00030 -0.00016 -0.00059
Sr18 0.00079 0.00019 0.00024
Sr19 -0.00055 -0.00023 0.00474
Sr20 -0.00021 0.00005 -0.00197

Cl1 moved by 0.00001 0.00000 -0.01500; energy -114198.859697
Cl1 0.00082 0.00216 0.04967
Cl2 0.00071 0.00003 -0.00144
Cl3 -0.00074 -0.00005 -0.00120
Cl4 -0.00129 0.00024 0.00185
Cl5 -0.00051 0.00004 -0.00129
Cl6 -0.00084 -0.00004 0.00116
Cl7 0.00072 -0.00575 -0.00053
Cl8 0.00054 -0.00014 -0.00153
Ge1 -0.00039 0.00013 -0.00391
Ge2 0.00003 -0.00194 -0.00085
Ge3 -0.00022 -0.00006 -0.00268
Ge4 0.00016 0.00235 -0.00233
Ge5 0.00037 -0.00050 -0.00024
Ge6 0.00017 -0.00054 -0.00114
Ge7 0.00007 0.00104 0.00091
Ge8 0.00000 -0.00089 -0.00173
Sr1 -0.00066 -0.00044 -0.00058
Sr2 -0.00028 -0.00008 0.00069
Sr3 0.00018 0.00027 0.00079
Sr4 0.00268 -0.00092 -0.01343
Sr5 0.00044 -0.00045 0.00059
Sr6 0.00191 -0.00090 -0.00787
Sr7 -0.00266 -0.00093 -0.00544
Sr8 -0.00034 0.00025 0.00063
Sr9 0.00021 -0.00003 0.00220
Sr10 0.00039 0.00117 -0.00483
Sr11 -0.00002 0.00016 0.00144
Sr12 -0.00197 0.00562 -0.00683
Sr13 0.00013 -0.00013 -0.00161
Sr14 0.00041 0.00024 0.00116
Sr15 0.00071 -0.00014 -0.00018
Sr16 -0.00025 0.00006 0.00092
Sr17 0.00030 0.00016 0.00053
Sr18 -0.00079 -0.00020 -0.00013
Sr19 0.00020 0.00025 -0.00470
Sr20 -0.00019 -0.00005 0.00196

Ge1 moved by 0.01500 0.00000 0.00001; energy -114198.859754
Cl1 0.00080 0.00005 0.00049
Cl2 0.00023 0.00135 -0.00008
Cl3 0.00170 0.00070 -0.00018
Cl4 0.00021 0.00000 0.00011
Cl5 -0.00039 -0.00020 0.00047
Cl6 -0.00076 -0.00014 -0.00028
Cl7 0.00091 0.00004 -0.00033
Cl8 0.00058 -0.00005 -0.00005
Ge1 -0.04220 0.00399 0.00190
Ge2 -0.00095 -0.00068 0.00027
Ge3 -0.00019 0.00045 -0.00090
Ge4 0.00018 0.00024 -0.00016
Ge5 -0.00031 -0.00028 -0.00031
Ge6 -0.00023 -0.00022 0.00006
Ge7 0.00803 -0.00073 -0.00119
Ge8 0.00421 0.00126 -0.00073
Sr1 -0.00011 -0.00010 0.00051
Sr2 -0.00031 -0.00008 -0.00035
Sr3 0.00014 0.00003 -0.00032
Sr4 0.00011 0.00009 0.00041
Sr5 0.00579 -0.00538 0.00052
Sr6 0.00779 -0.00575 0.00572
Sr7 0.00470 0.00176 -0.00108
Sr8 0.00269 0.00111 -0.00106
Sr9 0.00459 0.00130 -0.00519
Sr10 0.00006 0.00040 0.00007
Sr11 0.00303 0.00109 0.00065
Sr12 0.00186 -0.00122 -0.00043
Sr13 0.00061 0.00022 -0.00021
Sr14 -0.00249 0.00094 0.00113
Sr15 -0.00013 -0.00002 0.00021
Sr16 0.00008 0.00004 0.00000
Sr17 -0.00010 0.00004 0.00001
Sr18 0.00004 0.00002 0.00015
Sr19 0.00003 -0.00023 0.00066
Sr20 -0.00021 -0.00004 -0.00050

Ge1 moved by -0.01500 0.00000 -0.00001; energy -114198.859747
Cl1 0.00040 -0.00010 -0.00064
Cl2 0.00097 -0.00140 0.00021
Cl3 -0.00290 -0.00062 0.00029
Cl4 -0.00141 0.00005 -0.00023
Cl5 -0.00082 0.00014 -0.00062
Cl6 -0.00045 0.00009 0.00041
Cl7 0.00030 0.00002 0.00045
Cl8 0.00063 0.00010 -0.00008
Ge1 0.04281 -0.00463 -0.00216
Ge2 0.00128 0.00003 -0.00018
Ge3 0.00053 0.00018 0.00101
Ge4 0.00017 0.00039 0.00005
Ge5 -0.00004 -0.00036 0.00020
Ge6 -0.00012 -0.00041 0.00005
Ge7 -0.00836 0.00137 0.00132
Ge8 -0.00455 -0.00066 0.00063
Sr1 -0.00015 -0.00018 0.00035
Sr2 0.00005 -0.00021 -0.00051
Sr3 0.00012 0.00026 -0.00055
Sr4 0.00015 0.00020 0.00046
Sr5 -0.00592 0.00563 -0.00046
Sr6 -0.00750 0.00547 -0.00549
Sr7 -0.00479 -0.00186 0.00109
Sr8 -0.00255 -0.00093 0.00115
Sr9 -0.00421 -0.00129 0.00513
Sr10 0.00034 -0.00040 -0.00006
Sr11 -0.00278 -0.00134 0.00022
Sr12 -0.00158 0.00092 -0.00046
Sr13 -0.00087 0.00006 -0.00067
Sr14 0.00173 -0.00072 -0.00040
Sr15 0.00013 0.00002 -0.00014
Sr16 -0.00009 -0.00004 -0.00009
Sr17 0.00010 -0.00004 -0.00007
Sr18 -0.00004 -0.00002 -0.00005
Sr19 -0.00042 0.00023 -0.00066
Sr20 -0.00017 0.00003 0.00050

Ge1 moved by 0.00000 0.01500 0.00000; energy -114198.859510
Cl1 0.00062 -0.00001 -0.00051
Cl2 0.00072 0.00693 -0.00159
Cl3 -0.00019 0.00147 -0.00067
Cl4 -0.00050 0.00010 -0.00127
Cl5 -0.00042 -0.00042 0.00013
Cl6 -0.00055 0.00020 -0.00016
Cl7 0.00073 0.00044 0.00045
Cl8 0.00024 0.00119 0.00199
Ge1 0.00456 -0.07417 0.00328
Ge2 -0.00019 0.00723 -0.00109
Ge3 0.00004 0.00051 -0.00072
Ge4 0.00025 0.00037 -0.00013
Ge5 -0.00021 -0.00053 -0.00005
Ge6 -0.00027 0.00008 0.00015
Ge7 -0.00122 -0.00103 0.00176
Ge8 0.00079 0.00596 -0.00008
Sr1 -0.00008 -0.00006 0.00077
Sr2 0.00000 -0.00006 0.00033
Sr3 0.00021 -0.00077 -0.00007
Sr4 0.00014 0.00044 0.00052
Sr5 -0.00400 0.00632 -0.00173
Sr6 -0.00342 0.00702 -0.00287
Sr7 -0.00023 0.00420 0.00026
Sr8 0.00064 0.00134 -0.00100
Sr9 0.00162 0.00400 -0.00404
Sr10 0.00013 -0.00008 0.00056
Sr11 0.00217 0.02106 0.00581
Sr12 -0.00018 0.00349 0.00170
Sr13 -0.00038 -0.00083 0.00030
Sr14 -0.00058 0.00651 -0.00012
Sr15 -0.00022 -0.00020 0.00006
Sr16 -0.00033 0.00024 -0.00056
Sr17 0.00024 0.00026 -0.00052
Sr18 0.00015 -0.00016 0.00009
Sr19 -0.00007 0.00025 -0.00010
Sr20 -0.00023 -0.00130 -0.00089

Ge1 moved by 0.00000 -0.01500 0.00000; energy -114198.859517
Cl1 0.00059 -0.00004 0.00037
Cl2 0.00051 -0.00696 0.00166
Cl3 -0.00101 -0.00142 0.00079
Cl4 -0.00070 -0.00005 0.00114
Cl5 -0.00079 0.00037 -0.00025
Cl6 -0.00066 -0.00026 0.00029
Cl7 0.00048 -0.00039 -0.00031
Cl8 0.00097 -0.00111 -0.00211
Ge1 -0.00405 0.07416 -0.00347
Ge2 0.00053 -0.00785 0.00123
Ge3 0.00031 0.00011 0.00085
Ge4 0.00010 0.00026 0.00002
Ge5 -0.00013 -0.00010 -0.00006
Ge6 -0.00008 -0.00071 -0.00004
Ge7 0.00088 0.00165 -0.00166
Ge8 -0.00113 -0.00528 -0.00003
Sr1 -0.00017 -0.00023 0.00009
Sr2 -0.00026 -0.00022 -0.00120
Sr3 0.00005 0.00106 -0.00078
Sr4 0.00012 -0.00015 0.00034
Sr5 0.00360 -0.00576 0.00180
Sr6 0.00364 -0.00712 0.00300
Sr7 0.00014 -0.00426 -0.00025
Sr8 -0.00040 -0.00103 0.00111
Sr9 -0.00124 -0.00404 0.00407
Sr10 0.00027 0.00008 -0.00056
Sr11 -0.00206 -0.02276 -0.00536
Sr12 0.00041 -0.00372 -0.00242
Sr13 0.00012 0.00112 -0.00118
Sr14 0.00035 -0.00622 0.00101
Sr15 0.00022 0.00020 0.00000
Sr16 0.00033 -0.00025 0.00045
Sr17 -0.00025 -0.00027 0.00045
Sr18 -0.00016 0.00016 0.00001
Sr19 -0.00032 -0.00025 0.00009
Sr20 -0.00018 0.00129 0.00090

Ge1 moved by -0.00001 0.00000 0.01500; energy -114198.859544
Cl1 0.00110 -0.00097 0.00379
Cl2 0.00021 -0.00364 0.00098
Cl3 -0.00118 -0.00117 -0.00078
Cl4 -0.00056 -0.00022 0.00160
Cl5 -0.00126 0.00067 0.00012
Cl6 -0.00039 0.00008 0.00125
Cl7 0.00077 0.00037 0.00282
Cl8 0.00028 0.00196 0.00221
Ge1 0.00208 0.00300 -0.06992
Ge2 -0.00006 0.00084 -0.00165
Ge3 0.00112 -0.00047 0.00425
Ge4 0.00007 0.00039 0.00168
Ge5 0.00008 -0.00031 0.00171
Ge6 -0.00017 -0.00041 0.00041
Ge7 -0.00144 0.00203 0.00014
Ge8 0.00051 0.00035 -0.00408
Sr1 -0.00023 -0.00011 -0.00066
Sr2 -0.00038 0.00008 -0.00120
Sr3 -0.00027 0.00042 -0.00128
Sr4 0.00025 -0.00020 -0.00174
Sr5 -0.00032 -0.00008 0.00526
Sr6 0.00474 -0.00413 0.00874
Sr7 -0.00008 -0.00089 0.00480
Sr8 0.00017 -0.00045 0.00542
Sr9 -0.00563 -0.00408 0.02226
Sr10 0.00021 0.00056 -0.00229
Sr11 0.00046 0.00574 0.00817
Sr12 0.00012 0.00201 0.00813
Sr13 0.00019 -0.00051 -0.00058
Sr14 -0.00118 -0.00045 0.00605
Sr15 0.00044 0.00037 -0.00084
Sr16 -0.00068 -0.00038 -0.00121
Sr17 0.00059 -0.00033 -0.00089
Sr18 -0.00022 0.00014 -0.00102
Sr19 -0.00051 -0.00018 -0.00250
Sr20 0.00118 -0.00002 0.00084

Ge1 moved by 0.00001 0.00000 -0.01500; energy -114198.859544
Cl1 0.00012 0.00090 -0.00387
Cl2 0.00100 0.00361 -0.00084
Cl3 -0.00003 0.00122 0.00092
Cl4 -0.00066 0.00027 -0.00174
Cl5 0.00006 -0.00073 -0.00025
Cl6 -0.00082 -0.00014 -0.00113
Cl7 0.00045 -0.00031 -0.00268
Cl8 0.00093 -0.00193 -0.00236
Ge1 -0.00220 -0.00376 0.07015
Ge2 0.00040 -0.00148 0.00172
Ge3 -0.00078 0.00110 -0.00415
Ge4 0.00028 0.00024 -0.00179
Ge5 -0.00043 -0.00032 -0.00182
Ge6 -0.00018 -0.00022 -0.00030
Ge7 0.00108 -0.00140 -0.00007
Ge8 -0.00086 0.00030 0.00397
Sr1 -0.00002 -0.00018 0.00153
Sr2 0.00013 -0.00037 0.00034
Sr3 0.00053 -0.00013 0.00042
Sr4 0.00001 0.00049 0.00260
Sr5 0.00034 0.00004 -0.00516
Sr6 -0.00451 0.00392 -0.00863
Sr7 -0.00010 0.00072 -0.00468
Sr8 -0.00016 0.00044 -0.00537
Sr9 0.00647 0.00434 -0.02358
Sr10 0.00018 -0.00055 0.00230
Sr11 -0.00020 -0.00605 -0.00727
Sr12 0.00008 -0.00200 -0.00839
Sr13 -0.00044 0.00081 -0.00027
Sr14 0.00094 0.00075 -0.00519
Sr15 -0.00045 -0.00037 0.00091
Sr16 0.00068 0.00039 0.00112
Sr17 -0.00059 0.00033 0.00083
Sr18 0.00022 -0.00014 0.00112
Sr19 0.00011 0.00018 0.00251
Sr20 -0.00158 0.00003 -0.00087

Sr1 moved by 0.01500 0.00000 0.00001; energy -114198.859830
Cl1 0.00034 -0.00005 0.00048
Cl2 0.00055 -0.00003 -0.00009
Cl3 -0.00067 -0.00002 0.00001
Cl4 0.00175 -0.00079 0.00262
Cl5 -0.00068 0.00001 -0.00021
Cl6 0.00145 0.00342 0.00213
Cl7 0.00050 0.00040 0.00032
Cl8 0.00063 0.00008 -0.00061
Ge1 0.00019 -0.00027 -0.00016
Ge2 -0.00001 -0.00018 0.00032
Ge3 0.00092 0.00056 -0.00027
Ge4 -0.00166 0.00075 -0.00107
Ge5 0.00275 -0.00248 -0.00040
Ge6 0.00156 -0.00002 0.00007
Ge7 -0.00016 0.00040 -0.00035
Ge8 -0.00019 0.00033 -0.00017
Sr1 -0.03189 -0.00295 -0.00618
Sr2 -0.00009 0.00012 -0.00042
Sr3 -0.00029 -0.00019 -0.00026
Sr4 0.00769 0.00718 0.00101
Sr5 -0.00019 0.00003 0.00000
Sr6 0.00059 -0.00008 0.00033
Sr7 -0.00074 -0.00008 -0.00004
Sr8 0.00015 -0.00008 0.00005
Sr9 0.00031 0.00008 0.00019
Sr10 0.00808 0.00149 0.00320
Sr11 0.00000 -0.00015 0.00046
Sr12 -0.00004 -0.00017 -0.00052
Sr13 -0.00068 0.00044 -0.00007
Sr14 -0.00017 0.00015 0.00052
Sr15 0.00267 0.00310 -0.00145
Sr16 0.00012 0.00293 0.00729
Sr17 0.00691 -0.00483 -0.00887
Sr18 0.00002 -0.00745 0.00167
Sr19 0.00017 -0.00151 0.00076
Sr20 0.00011 -0.00013 -0.00027

Sr1 moved by -0.01500 0.00000 -0.00001; energy -114198.859837
Cl1 0.00086 -0.00001 -0.00059
Cl2 0.00066 -0.00003 0.00021
Cl3 -0.00054 0.00007 0.00011
Cl4 -0.00293 0.00085 -0.00277
Cl5 -0.00053 -0.00007 0.00008
Cl6 -0.00262 -0.00346 -0.00200
Cl7 0.00071 -0.00033 -0.00019
Cl8 0.00057 -0.00002 0.00047
Ge1 0.00016 -0.00036 0.00005
Ge2 0.00036 -0.00045 -0.00020
Ge3 -0.00057 0.00007 0.00036
Ge4 0.00256 -0.00017 0.00104
Ge5 -0.00307 0.00176 0.00027
Ge6 -0.00188 -0.00060 0.00001
Ge7 -0.00018 0.00023 0.00045
Ge8 -0.00015 0.00031 0.00006
Sr1 0.03097 0.00268 0.00696
Sr2 -0.00016 -0.00040 -0.00044
Sr3 0.00055 0.00048 -0.00060
Sr4 -0.00738 -0.00673 -0.00013
Sr5 0.00018 -0.00003 0.00010
Sr6 -0.00057 0.00008 -0.00039
Sr7 0.00072 0.00008 -0.00006
Sr8 -0.00014 0.00008 0.00002
Sr9 0.00009 -0.00008 -0.00018
Sr10 -0.00769 -0.00155 -0.00330
Sr11 0.00026 -0.00013 0.00041
Sr12 0.00029 -0.00012 -0.00035
Sr13 0.00041 -0.00014 -0.00078
Sr14 -0.00008 0.00014 0.00035
Sr15 -0.00263 -0.00316 0.00153
Sr16 -0.00020 -0.00294 -0.00737
Sr17 -0.00688 0.00489 0.00892
Sr18 -0.00011 0.00742 -0.00157
Sr19 -0.00053 0.00150 -0.00076
Sr20 -0.00050 0.00013 0.00026

Sr1 moved by 0.00000 0.01500 0.00000; energy -114198.859496
Cl1 0.00078 0.00023 0.00024
Cl2 0.00057 -0.00028 0.00012
Cl3 -0.00057 -0.00013 -0.00006
Cl4 -0.00103 0.00283 -0.00123
Cl5 -0.00060 0.00089 -0.00036
Cl6 0.00207 0.01047 0.00544
Cl7 -0.00022 -0.00109 0.00034
Cl8 0.00064 0.00040 0.00003
Ge1 0.00021 -0.00023 -0.00002
Ge2 0.00024 -0.00023 -0.00017
Ge3 0.00009 -0.00065 -0.00062
Ge4 -0.00066 0.00669 0.00055
Ge5 -0.00145 0.02234 0.00607
Ge6 0.00090 0.00327 -0.00188
Ge7 -0.00029 -0.00060 0.00033
Ge8 -0.00023 0.00061 0.00029
Sr1 -0.00282 -0.07634 -0.01349
Sr2 0.00013 0.00220 -0.00034
Sr3 -0.00021 0.00099 0.00007
Sr4 0.00711 0.00285 0.00113
Sr5 0.00011 0.00014 0.00008
Sr6 -0.00026 0.00005 -0.00078
Sr7 0.00030 0.00003 -0.00093
Sr8 -0.00008 0.00017 -0.00003
Sr9 0.00037 -0.00018 0.00031
Sr10 0.00223 -0.00151 0.00173
Sr11 0.00014 -0.00027 0.00029
Sr12 0.00015 0.00006 -0.00083
Sr13 -0.00042 -0.00077 0.00253
Sr14 -0.00013 -0.00011 0.00052
Sr15 0.00479 0.00716 -0.00285
Sr16 0.00348 -0.00162 0.00638
Sr17 -0.00485 -0.00145 0.00558
Sr18 -0.00851 0.01562 -0.00448
Sr19 -0.00192 0.00830 -0.00397
Sr20 -0.00008 0.00016 0.00000

Sr1 moved by 0.00000 -0.01500 0.00000; energy -114198.859502
Cl1 0.00043 -0.00029 -0.00036
Cl2 0.00064 0.00022 0.00001
Cl3 -0.00064 0.00018 0.00020
Cl4 -0.00017 -0.00278 0.00114
Cl5 -0.00060 -0.00094 0.00023
Cl6 -0.00352 -0.01143 -0.00583
Cl7 0.00143 0.00114 -0.00021
Cl8 0.00057 -0.00034 -0.00016
Ge1 0.00013 -0.00040 -0.00009
Ge2 0.00011 -0.00040 0.00028
Ge3 0.00025 0.00129 0.00071
Ge4 0.00101 -0.00604 -0.00065
Ge5 0.00099 -0.02148 -0.00573
Ge6 -0.00124 -0.00393 0.00213
Ge7 -0.00005 0.00123 -0.00021
Ge8 -0.00012 0.00002 -0.00040
Sr1 0.00280 0.07571 0.01424
Sr2 -0.00038 -0.00245 -0.00054
Sr3 0.00046 -0.00070 -0.00093
Sr4 -0.00679 -0.00253 -0.00026
Sr5 -0.00011 -0.00014 0.00002
Sr6 0.00026 -0.00005 0.00072
Sr7 -0.00031 -0.00003 0.00084
Sr8 0.00008 -0.00017 0.00009
Sr9 0.00002 0.00018 -0.00031
Sr10 -0.00183 0.00155 -0.00171
Sr11 0.00012 -0.00002 0.00057
Sr12 0.00010 -0.00034 -0.00004
Sr13 0.00017 0.00108 -0.00341
Sr14 -0.00013 0.00040 0.00035
Sr15 -0.00487 -0.00724 0.00297
Sr16 -0.00350 0.00154 -0.00652
Sr17 0.00488 0.00139 -0.00567
Sr18 0.00865 -0.01584 0.00465
Sr19 0.00148 -0.00822 0.00389
Sr20 -0.00031 -0.00017 0.00000

Sr1 moved by -0.00001 0.00000 0.01500; energy -114198.859599
Cl1 -0.00025 0.00043 0.00095
Cl2 0.00075 0.00001 -0.00106
Cl3 -0.00070 0.00007 -0.00115
Cl4 0.00290 -0.00287 0.01380
Cl5 -0.00055 -0.00032 -0.00107
Cl6 0.00116 0.00557 0.00639
Cl7 -0.00008 -0.00019 0.00124
Cl8 0.00078 -0.00035 -0.00079
Ge1 0.00025 0.00002 -0.00115
Ge2 0.00009 -0.00108 -0.00071
Ge3 -0.00005 0.00105 -0.00010
Ge4 0.00095 0.00087 0.00558
Ge5 -0.00039 0.00529 0.00766
Ge6 -0.00017 -0.00253 0.00863
Ge7 -0.00006 0.00066 -0.00079
Ge8 -0.00014 0.00022 -0.00222
Sr1 -0.00637 -0.01401 -0.06310
Sr2 -0.00014 -0.00024 0.00044
Sr3 0.00029 0.00065 -0.00026
Sr4 -0.00045 -0.00057 -0.00209
Sr5 0.00003 0.00026 0.00090
Sr6 0.00160 -0.00084 0.00210
Sr7 -0.00219 -0.00086 0.00229
Sr8 0.00002 0.00007 0.00060
Sr9 0.00006 -0.00003 0.00145
Sr10 0.00449 0.00222 -0.00024
Sr11 0.00010 -0.00028 0.00144
Sr12 0.00004 0.00024 -0.00124
Sr13 -0.00049 0.00310 0.00272
Sr14 -0.00005 0.00006 0.00138
Sr15 -0.00146 -0.00218 -0.00189
Sr16 0.00806 0.00648 0.01223
Sr17 -0.00964 0.00620 0.00870
Sr18 0.00089 -0.00234 -0.00324
Sr19 0.00141 -0.00487 -0.00056
Sr20 -0.00068 0.00006 0.00316

Sr1 moved by 0.00001 0.00000 -0.01500; energy -114198.859583
Cl1 0.00147 -0.00049 -0.00109
Cl2 0.00046 -0.00007 0.00119
Cl3 -0.00051 -0.00003 0.00129
Cl4 -0.00445 0.00319 -0.01520
Cl5 -0.00066 0.00026 0.00095
Cl6 -0.00243 -0.00583 -0.00633
Cl7 0.00129 0.00024 -0.00112
Cl8 0.00043 0.00041 0.00067
Ge1 0.00009 -0.00066 0.00104
Ge2 0.00025 0.00046 0.00083
Ge3 0.00040 -0.00043 0.00022
Ge4 -0.00058 -0.00026 -0.00566
Ge5 0.00004 -0.00587 -0.00779
Ge6 -0.00018 0.00159 -0.00789
Ge7 -0.00029 -0.00004 0.00091
Ge8 -0.00020 0.00041 0.00213
Sr1 0.00661 0.01369 0.06450
Sr2 -0.00012 -0.00005 -0.00130
Sr3 -0.00005 -0.00036 -0.00060
Sr4 0.00067 0.00081 0.00295
Sr5 -0.00003 -0.00026 -0.00080
Sr6 -0.00161 0.00085 -0.00217
Sr7 0.00221 0.00087 -0.00241
Sr8 -0.00002 -0.00007 -0.00054
Sr9 0.00034 0.00003 -0.00146
Sr10 -0.00413 -0.00224 0.00028
Sr11 0.00015 0.00000 -0.00057
Sr12 0.00021 -0.00054 0.00038
Sr13 0.00023 -0.00285 -0.00361
Sr14 -0.00021 0.00023 -0.00052
Sr15 0.00146 0.00219 0.00192
Sr16 -0.00791 -0.00635 -0.01216
Sr17 0.00950 -0.00612 -0.00875
Sr18 -0.00092 0.00242 0.00329
Sr19 -0.00182 0.00494 0.00058
Sr20 0.00028 -0.00006 -0.00315

Sr5 moved by 0.00634 0.00000 0.01360; energy -114198.859679
Cl1 0.00054 -0.00040 -0.00073
Cl2 -0.00172 -0.00010 0.00376
Cl3 0.00437 0.00093 0.00562
Cl4 -0.00054 -0.00019 -0.00036
Cl5 -0.00047 -0.00089 -0.00023
Cl6 -0.00063 0.00001 -0.00071
Cl7 0.00050 0.00029 -0.00093
Cl8 0.00029 0.00051 0.00043
Ge1 0.00310 -0.00353 0.00454
Ge2 0.00331 -0.00051 0.00451
Ge3 0.00017 0.00000 -0.00071
Ge4 0.00028 0.00022 -0.00112
Ge5 -0.00024 -0.00035 -0.00093
Ge6 -0.00010 0.00028 -0.00128
Ge7 0.00083 0.00044 0.00439
Ge8 0.00187 0.00027 0.00480
Sr1 -0.00025 -0.00007 0.00121
Sr2 -0.00045 0.00078 0.00262
Sr3 -0.00017 -0.00053 0.00077
Sr4 0.00009 0.00016 0.00119
Sr5 -0.02811 -0.00020 -0.04439
Sr6 0.00127 -0.00038 0.00060
Sr7 -0.00102 0.00060 -0.00092
Sr8 0.01316 0.00001 -0.00630
Sr9 0.00089 0.00335 0.00034
Sr10 0.00098 0.00029 0.00260
Sr11 -0.00132 -0.00069 -0.00291
Sr12 0.00690 -0.00755 0.01413
Sr13 -0.00675 0.00453 0.00722
Sr14 0.00139 0.00792 -0.00211
Sr15 0.00017 0.00001 0.00049
Sr16 -0.00031 0.00000 -0.00025
Sr17 0.00026 0.00002 -0.00025
Sr18 -0.00018 -0.00003 0.00091
Sr19 -0.00032 -0.00022 0.00190
Sr20 0.00222 -0.00498 0.00209

Sr5 moved by -0.00634 0.00000 -0.01360; energy -114198.859678
Cl1 0.00067 0.00036 0.00062
Cl2 0.00301 0.00007 -0.00364
Cl3 -0.00618 -0.00108 -0.00602
Cl4 -0.00065 0.00024 0.00025
Cl5 -0.00074 0.00084 0.00010
Cl6 -0.00058 -0.00006 0.00084
Cl7 0.00071 -0.00023 0.00105
Cl8 0.00092 -0.00045 -0.00057
Ge1 -0.00273 0.00287 -0.00464
Ge2 -0.00268 0.00010 -0.00408
Ge3 0.00018 0.00064 0.00082
Ge4 0.00006 0.00042 0.00101
Ge5 -0.00010 -0.00029 0.00083
Ge6 -0.00025 -0.00091 0.00140
Ge7 -0.00121 0.00014 -0.00422
Ge8 -0.00219 0.00030 -0.00492
Sr1 0.00000 -0.00022 -0.00035
Sr2 0.00019 -0.00108 -0.00351
Sr3 0.00044 0.00082 -0.00163
Sr4 0.00016 0.00012 -0.00033
Sr5 0.02825 0.00038 0.04429
Sr6 -0.00127 0.00038 -0.00065
Sr7 0.00103 -0.00060 0.00082
Sr8 -0.01308 0.00000 0.00635
Sr9 -0.00051 -0.00334 -0.00032
Sr10 -0.00057 -0.00028 -0.00258
Sr11 0.00154 0.00031 0.00377
Sr12 -0.00651 0.00710 -0.01473
Sr13 0.00641 -0.00420 -0.00808
Sr14 -0.00160 -0.00761 0.00304
Sr15 -0.00017 -0.00002 -0.00042
Sr16 0.00031 0.00000 0.00016
Sr17 -0.00027 -0.00002 0.00019
Sr18 0.00019 0.00003 -0.00082
Sr19 -0.00006 0.00021 -0.00191
Sr20 -0.00269 0.00504 -0.00212

Sr5 moved by 0.00000 0.01500 0.00000; energy -114198.859675
Cl1 0.00057 -0.00041 0.00038
Cl2 0.00167 0.00245 -0.00081
Cl3 0.00044 0.00250 0.00093
Cl4 -0.00063 -0.00036 -0.00051
Cl5 -0.00041 -0.00078 0.00013
Cl6 -0.00068 0.00049 0.00012
Cl7 0.00053 0.00055 0.00001
Cl8 0.00080 -0.00072 -0.00026
Ge1 -0.00514 0.00543 -0.00011
Ge2 0.00202 0.00396 0.00091
Ge3 0.00014 0.00056 -0.00033
Ge4 0.00016 0.00015 -0.00019
Ge5 -0.00019 -0.00048 0.00008
Ge6 -0.00021 -0.00007 0.00044
Ge7 0.00159 0.00451 -0.00069
Ge8 -0.00588 0.00665 0.00002
Sr1 -0.00010 0.00000 0.00069
Sr2 -0.00021 -0.00011 0.00044
Sr3 0.00005 0.00017 -0.00129
Sr4 0.00015 0.00028 0.00018
Sr5 -0.00067 -0.05255 0.00002
Sr6 -0.00185 0.00307 -0.00003
Sr7 0.00141 0.00111 -0.00004
Sr8 -0.00008 -0.00581 0.00001
Sr9 -0.00138 0.00032 0.00245
Sr10 0.00055 0.00027 0.00032
Sr11 0.00764 0.01569 -0.00197
Sr12 -0.00282 -0.00169 -0.00687
Sr13 -0.00306 -0.00147 0.00596
Sr14 0.00723 0.01578 0.00279
Sr15 -0.00005 -0.00026 0.00003
Sr16 0.00000 0.00026 -0.00005
Sr17 -0.00004 0.00023 -0.00003
Sr18 0.00008 -0.00026 0.00005
Sr19 0.00016 0.00027 -0.00031
Sr20 -0.00180 0.00031 -0.00246

Sr6 moved by 0.00634 0.00000 0.01360; energy -114198.859583
Cl1 -0.00014 0.00067 0.00615
Cl2 0.00061 0.00054 -0.00063
Cl3 -0.00024 0.00026 -0.00034
Cl4 0.00303 -0.00131 0.00790
Cl5 -0.00065 -0.00021 -0.00045
Cl6 -0.00073 0.00095 -0.00004
Cl7 0.00091 -0.00066 0.00056
Cl8 0.00084 -0.00015 -0.00070
Ge1 0.00823 -0.00426 0.00957
Ge2 0.00228 0.00087 0.00487
Ge3 -0.00004 0.00043 -0.00093
Ge4 0.00017 0.00065 -0.00059
Ge5 -0.00025 -0.00086 -0.00109
Ge6 -0.00006 -0.00025 -0.00056
Ge7 -0.00006 -0.00042 0.00503
Ge8 -0.00200 0.00147 0.00584
Sr1 0.00044 -0.00094 0.00306
Sr2 -0.00008 -0.00013 0.00009
Sr3 0.00020 0.00006 0.00010
Sr4 0.00005 0.00071 0.00169
Sr5 0.00126 -0.00078 0.00066
Sr6 -0.03207 0.00261 -0.05668
Sr7 0.01317 -0.00003 -0.00639
Sr8 -0.00123 -0.00043 0.00054
Sr9 0.00005 0.00016 0.00135
Sr10 -0.00332 -0.00468 0.00274
Sr11 0.01099 0.00694 0.01232
Sr12 -0.00009 0.00044 -0.00278
Sr13 0.00235 -0.00456 -0.00155
Sr14 -0.00527 -0.00289 0.00431
Sr15 -0.00028 -0.00003 -0.00010
Sr16 0.00018 0.00002 0.00041
Sr17 -0.00016 -0.00002 0.00023
Sr18 0.00027 0.00002 -0.00017
Sr19 0.00176 0.00604 0.00474
Sr20 -0.00014 -0.00023 0.00085

Sr6 moved by -0.00634 0.00000 -0.01360; energy -114198.859585
Cl1 0.00121 -0.00067 -0.00607
Cl2 0.00061 -0.00059 0.00075
Cl3 -0.00098 -0.00020 0.00047
Cl4 -0.00378 0.00116 -0.00725
Cl5 -0.00055 0.00016 0.00031
Cl6 -0.00048 -0.00099 0.00016
Cl7 0.00030 0.00072 -0.00044
Cl8 0.00036 0.00021 0.00057
Ge1 -0.00837 0.00404 -0.01009
Ge2 -0.00193 -0.00149 -0.00477
Ge3 0.00039 0.00020 0.00103
Ge4 0.00018 -0.00002 0.00047
Ge5 -0.00010 0.00022 0.00097
Ge6 -0.00028 -0.00038 0.00065
Ge7 -0.00026 0.00106 -0.00490
Ge8 0.00168 -0.00085 -0.00596
Sr1 -0.00069 0.00064 -0.00217
Sr2 -0.00017 -0.00016 -0.00094
Sr3 0.00005 0.00023 -0.00096
Sr4 0.00021 -0.00042 -0.00082
Sr5 -0.00127 0.00079 -0.00059
Sr6 0.03227 -0.00275 0.05613
Sr7 -0.01307 0.00004 0.00626
Sr8 0.00122 0.00043 -0.00048
Sr9 0.00032 -0.00016 -0.00134
Sr10 0.00367 0.00464 -0.00270
Sr11 -0.01095 -0.00737 -0.01162
Sr12 0.00037 -0.00076 0.00190
Sr13 -0.00260 0.00481 0.00066
Sr14 0.00504 0.00320 -0.00340
Sr15 0.00028 0.00003 0.00016
Sr16 -0.00017 -0.00002 -0.00050
Sr17 0.00016 0.00002 -0.00029
Sr18 -0.00026 -0.00002 0.00027
Sr19 -0.00214 -0.00594 -0.00463
Sr20 -0.00025 0.00022 -0.00084

Sr6 moved by 0.00000 0.01500 0.00000; energy -114198.859793
Cl1 -0.00024 0.00227 0.00075
Cl2 0.00063 -0.00067 0.00031
Cl3 -0.00058 -0.00061 -0.00018
Cl4 -0.00144 0.00232 -0.00088
Cl5 -0.00072 0.00052 -0.00022
Cl6 -0.00054 -0.00078 -0.00008
Cl7 0.00067 -0.00072 0.00020
Cl8 0.00049 0.00058 0.00010
Ge1 -0.00555 0.00682 -0.00418
Ge2 0.00109 0.00072 0.00052
Ge3 0.00020 0.00012 0.00043
Ge4 0.00013 0.00058 0.00027
Ge5 -0.00022 -0.00005 -0.00039
Ge6 -0.00015 -0.00052 -0.00032
Ge7 0.00096 0.00166 -0.00038
Ge8 -0.00567 0.00732 0.00387
Sr1 -0.00021 -0.00009 -0.00042
Sr2 -0.00021 0.00002 -0.00050
Sr3 0.00005 0.00031 -0.00036
Sr4 0.00005 0.00019 0.00127
Sr5 -0.00090 0.00307 0.00005
Sr6 0.00631 -0.03686 0.00008
Sr7 0.00002 -0.00581 -0.00006
Sr8 -0.00102 0.00604 0.00000
Sr9 0.00058 0.00018 -0.00025
Sr10 0.00150 0.00082 -0.00468
Sr11 0.00499 -0.00153 0.00661
Sr12 -0.00304 0.00709 0.00177
Sr13 -0.00321 0.00731 -0.00260
Sr14 0.00473 -0.00130 -0.00571
Sr15 0.00006 0.00023 0.00003
Sr16 -0.00004 -0.00026 -0.00005
Sr17 0.00004 -0.00017 -0.00003
Sr18 -0.00005 0.00023 0.00005
Sr19 0.00111 0.00081 0.00472
Sr20 0.00019 0.00017 0.00025

Sr9 moved by 0.00960 0.01152 0.00001; energy -114198.859762
Cl1 0.00064 -0.00008 -0.00005
Cl2 0.00132 0.00412 0.00116
Cl3 0.00025 0.00186 -0.00030
Cl4 -0.00052 0.00006 -0.00010
Cl5 0.00015 0.00184 -0.00001
Cl6 -0.00058 -0.00001 0.00001
Cl7 0.00070 -0.00001 0.00009
Cl8 0.00298 0.00445 0.00064
Ge1 0.00400 0.00371 -0.00711
Ge2 0.00039 -0.00042 -0.00038
Ge3 0.00200 0.00248 0.00072
Ge4 -0.00023 0.00029 -0.00047
Ge5 0.00014 -0.00020 0.00000
Ge6 -0.00016 -0.00130 0.00097
Ge7 -0.00020 0.00059 -0.00029
Ge8 -0.00021 -0.00070 -0.00092
Sr1 0.00000 -0.00016 0.00032
Sr2 0.00612 -0.00003 -0.00493
Sr3 -0.00081 0.00539 -0.00318
Sr4 0.00023 0.00035 0.00070
Sr5 0.00088 -0.00078 0.00298
Sr6 -0.00012 0.00038 0.00006
Sr7 0.00056 0.00044 -0.00059
Sr8 0.00003 0.00146 0.00649
Sr9 -0.02376 -0.03377 0.00265
Sr10 0.00016 -0.00007 -0.00006
Sr11 0.00151 0.00724 -0.00432
Sr12 0.00042 -0.00010 -0.00078
Sr13 -0.00012 -0.00011 -0.00036
Sr14 0.00372 -0.00235 0.00149
Sr15 0.00000 -0.00012 0.00026
Sr16 0.00387 0.00125 0.00408
Sr17 -0.00237 -0.00019 0.00256
Sr18 0.00043 -0.00003 0.00016
Sr19 -0.00011 0.00009 -0.00008
Sr20 -0.00131 0.00440 -0.00145

Sr9 moved by -0.00960 -0.01152 -0.00001; energy -114198.859759
Cl1 0.00057 0.00002 -0.00007
Cl2 -0.00018 -0.00374 -0.00092
Cl3 -0.00102 -0.00155 0.00055
Cl4 -0.00069 0.00000 -0.00003
Cl5 -0.00133 -0.00189 -0.00012
Cl6 -0.00062 -0.00005 0.00011
Cl7 0.00051 0.00006 0.00003
Cl8 -0.00185 -0.00509 -0.00096
Ge1 -0.00363 -0.00430 0.00706
Ge2 -0.00005 -0.00021 0.00049
Ge3 -0.00164 -0.00187 -0.00053
Ge4 0.00056 0.00033 0.00037
Ge5 -0.00049 -0.00044 -0.00012
Ge6 -0.00019 0.00066 -0.00084
Ge7 -0.00014 0.00004 0.00039
Ge8 -0.00013 0.00132 0.00080
Sr1 -0.00026 -0.00012 0.00054
Sr2 -0.00632 -0.00028 0.00400
Sr3 0.00105 -0.00512 0.00229
Sr4 0.00003 -0.00005 0.00018
Sr5 -0.00086 0.00077 -0.00287
Sr6 0.00012 -0.00037 -0.00013
Sr7 -0.00055 -0.00043 0.00048
Sr8 -0.00005 -0.00146 -0.00638
Sr9 0.02385 0.03388 -0.00288
Sr10 0.00023 0.00007 0.00006
Sr11 -0.00126 -0.00763 0.00528
Sr12 -0.00016 -0.00020 -0.00008
Sr13 -0.00013 0.00039 -0.00050
Sr14 -0.00404 0.00261 -0.00060
Sr15 0.00000 0.00011 -0.00020
Sr16 -0.00392 -0.00126 -0.00425
Sr17 0.00237 0.00023 -0.00262
Sr18 -0.00042 0.00001 -0.00006
Sr19 -0.00028 -0.00009 0.00008
Sr20 0.00094 -0.00436 0.00146

Sr9 moved by -0.00001 0.00000 0.01500; energy -114198.859495
Cl1 0.00054 0.00003 -0.00226
Cl2 0.00018 0.00086 0.00492
Cl3 -0.00117 -0.00101 0.00480
Cl4 -0.00048 -0.00006 -0.00203
Cl5 -0.00002 -0.00108 0.00464
Cl6 -0.00073 -0.00012 -0.00191
Cl7 0.00067 0.00010 -0.00214
Cl8 0.00101 0.00093 0.00478
Ge1 -0.00523 -0.00451 0.02356
Ge2 0.00011 -0.00088 -0.00224
Ge3 0.00511 -0.00360 0.02230
Ge4 0.00024 -0.00024 -0.00234
Ge5 -0.00084 -0.00041 -0.00255
Ge6 -0.00067 0.00057 0.00091
Ge7 0.00049 0.00022 -0.00245
Ge8 0.00032 0.00122 0.00080
Sr1 0.00006 0.00017 0.00188
Sr2 -0.00334 -0.00186 -0.00069
Sr3 0.00089 -0.00378 -0.00100
Sr4 0.00039 0.00015 0.00358
Sr5 -0.00211 0.00246 0.00139
Sr6 0.00058 -0.00024 0.00118
Sr7 -0.00081 -0.00032 0.00245
Sr8 0.00233 0.00474 0.00416
Sr9 0.00065 0.00363 -0.07667
Sr10 0.00019 0.00007 0.00317
Sr11 -0.00063 -0.00408 -0.00014
Sr12 -0.00014 -0.00015 0.00273
Sr13 -0.00032 0.00046 0.00102
Sr14 0.00314 -0.00158 0.00017
Sr15 -0.00061 -0.00026 0.00124
Sr16 0.00208 0.00244 0.00130
Sr17 -0.00230 0.00466 0.00402
Sr18 0.00080 -0.00031 0.00251
Sr19 -0.00020 -0.00011 0.00304
Sr20 -0.00020 0.00189 -0.00411
```

The force constants are Φ(iα, jβ) = −ΔF(jβ)/Δu(iα), with the forces at rest taken off. In the first cell the force on Cl1 changes by -0.02725 eV/Å along its shift, so its spring that way is 0.02725/0.015 = 1.816 eV/Å² from this one sense. The two senses are averaged, and symmetry supplies the other atoms.

An exact Φ is symmetric, and each row sums to zero over the atoms, since moving the whole crystal costs nothing. The raw one is asymmetric by 8.9e-05 eV/Å² in root mean square and 0.00098 at most, and its sums miss zero by up to 8.6e-05. Both faults were taken out. That repair, weighted by the masses and applied to a mode's eigenvector, measures the mode's noise, which is taken as no less than the root-mean-square asymmetry divided by the mode's mean mass, weighted by the squared displacements. For the lowest mode its size is 3.16e-06 eV/Å²/amu, which is worth 521.47 × √3.16e-06 = 0.9 cm⁻¹. A mode whose frequency is under its own noise can't be told from zero.

Each site's own block of Φ gives the springs that hold it when all other atoms stand still, and the frequencies at which it would rattle alone:

| Site | Atoms | Principal springs (eV/Å²) | Lone frequencies (cm⁻¹) |
| --- | --- | --- | --- |
| Cl1 | 8 | 1.63 3.22 3.53 | 112 157 165 |
| Ge1 | 8 | 2.78 4.58 5.09 | 102 131 138 |
| Sr1 | 8 | 2.01 3.69 5.71 | 79 107 133 |
| Sr5 | 4 | 3.26 3.50 4.45 | 101 104 117 |
| Sr6 | 4 | 2.39 4.15 5.14 | 86 113 126 |
| Sr9 | 4 | 2.48 2.91 5.14 | 88 95 126 |

### The modes

Dividing Φ by the square roots of the two masses gives the dynamical matrix, whose eigenvalues are the squared frequencies. Three are the crystal's rigid translations, which leaves 105 optical modes. The matrix was first split by the point group's representations, so that each mode has a label however close two frequencies lie. By symmetry the optical modes are 12Ag + 13B1g + 14B2g + 15B3g, allowed in Raman spectra alone; 12B1u + 13B2u + 14B3u, allowed in infrared spectra alone; 12Au, allowed in neither.

For the highest mode the eigenvalue is 0.1487 eV/Å²/amu, and 521.47 × √0.1487 = 201.1 cm⁻¹. These are transverse frequencies, without the field of a long polar wave. The number of atoms that take part is the inverse of the sum of the squares of their shares of the kinetic energy.

| Mode | cm⁻¹ | THz | Symmetry | Allowed in | Atoms taking part | Kinetic energy and motion |
| --- | --- | --- | --- | --- | --- | --- |
| 1 | 32.9 | 0.99 | B2g | Raman | 16.9 | Sr 94% |
| 2 | 33.2 | 1.00 | B3u | infrared | 27.2 | Sr 60%, Ge 31% |
| 3 | 33.9 | 1.02 | B3g | Raman | 15.7 | Sr 94% |
| 4 | 44.3 | 1.33 | B2u | infrared | 22.8 | Sr 73%, Ge 25% |
| 5 | 49.8 | 1.49 | B3g | Raman | 20.8 | Sr 85% |
| 6 | 59.5 | 1.78 | B3u | infrared | 20.0 | Sr 84% |
| 7 | 60.5 | 1.81 | B1g | Raman | 22.1 | Sr 86% |
| 8 | 60.5 | 1.81 | B2g | Raman | 26.4 | Sr 84% |
| 9 | 60.7 | 1.82 | Au | silent | 17.3 | Sr 91% |
| 10 | 60.8 | 1.82 | B1u | infrared | 20.5 | Sr 90% |
| 11 | 61.6 | 1.85 | Ag | Raman | 18.1 | Sr 95% |
| 12 | 65.4 | 1.96 | B2u | infrared | 19.1 | Sr 77%, Ge 21% |
| 13 | 71.4 | 2.14 | Ag | Raman | 12.7 | Sr 93% |
| 14 | 72.4 | 2.17 | Au | silent | 14.6 | Sr 82%, Ge 16% |
| 15 | 72.5 | 2.17 | B1g | Raman | 19.2 | Sr 91% |
| 16 | 73.0 | 2.19 | B2g | Raman | 18.7 | Sr 82% |
| 17 | 75.0 | 2.25 | B3g | Raman | 23.6 | Sr 49%, Cl 41% |
| 18 | 75.7 | 2.27 | B1g | Raman | 24.7 | Sr 73%, Cl 17% |
| 19 | 77.2 | 2.31 | B3g | Raman | 30.5 | Sr 69%, Cl 16%, Ge 16% |
| 20 | 77.9 | 2.34 | Au | silent | 24.1 | Sr 72%, Ge 26% |
| 21 | 80.5 | 2.41 | B3u | infrared | 14.7 | Sr 87% |
| 22 | 80.8 | 2.42 | B2u | infrared | 11.4 | Sr 96%; stretches Sr–Ge |
| 23 | 82.1 | 2.46 | B3g | Raman | 24.9 | Sr 63%, Ge 26% |
| 24 | 83.3 | 2.50 | B2g | Raman | 23.4 | Sr 61%, Ge 24% |
| 25 | 83.6 | 2.51 | B1u | infrared | 11.6 | Sr 92% |
| 26 | 83.6 | 2.51 | B3u | infrared | 28.0 | Sr 72%, Ge 23% |
| 27 | 84.2 | 2.52 | B2u | infrared | 12.5 | Sr 87% |
| 28 | 85.9 | 2.57 | B3u | infrared | 15.0 | Sr 62%, Cl 26%; stretches Sr–Cl |
| 29 | 87.6 | 2.63 | Ag | Raman | 12.1 | Sr 87% |
| 30 | 91.4 | 2.74 | B1g | Raman | 14.7 | Sr 57%, Ge 40% |
| 31 | 91.8 | 2.75 | B3g | Raman | 23.1 | Sr 53%, Ge 45% |
| 32 | 92.4 | 2.77 | B3u | infrared | 17.6 | Sr 60%, Cl 29% |
| 33 | 93.6 | 2.81 | B3g | Raman | 19.6 | Sr 90% |
| 34 | 93.9 | 2.81 | B2g | Raman | 20.9 | Sr 74%, Ge 24% |
| 35 | 94.2 | 2.82 | Ag | Raman | 23.2 | Sr 75% |
| 36 | 94.9 | 2.84 | B1u | infrared | 12.9 | Ge 77%, Sr 18%; stretches Sr–Ge |
| 37 | 96.5 | 2.89 | B3u | infrared | 29.9 | Sr 49%, Cl 28%, Ge 23% |
| 38 | 99.8 | 2.99 | B2u | infrared | 15.4 | Cl 69%, Sr 17%; stretches Sr–Cl |
| 39 | 101.3 | 3.04 | B3g | Raman | 17.7 | Sr 56%, Cl 42%; stretches Sr–Cl |
| 40 | 102.0 | 3.06 | B2g | Raman | 14.3 | Sr 86%; stretches Sr–Ge |
| 41 | 103.0 | 3.09 | Au | silent | 15.0 | Ge 70%, Sr 28%; stretches Sr–Ge |
| 42 | 103.4 | 3.10 | B1u | infrared | 20.9 | Cl 55%, Sr 38%; stretches Sr–Cl |
| 43 | 104.7 | 3.14 | B1g | Raman | 21.4 | Sr 81% |
| 44 | 105.0 | 3.15 | B2g | Raman | 18.8 | Cl 57%, Sr 35%; stretches Sr–Cl |
| 45 | 105.7 | 3.17 | Au | silent | 16.7 | Sr 86% |
| 46 | 107.3 | 3.22 | B2u | infrared | 23.6 | Sr 74%, Ge 22% |
| 47 | 107.7 | 3.23 | Ag | Raman | 21.4 | Sr 73%, Ge 20% |
| 48 | 109.3 | 3.28 | B1u | infrared | 31.4 | Sr 72%, Cl 17% |
| 49 | 110.4 | 3.31 | B1g | Raman | 26.6 | Sr 68%, Ge 25% |
| 50 | 112.1 | 3.36 | B3u | infrared | 17.1 | Sr 61%, Ge 32%; stretches Sr–Ge |
| 51 | 112.5 | 3.37 | B2u | infrared | 16.4 | Sr 62%, Ge 26%; stretches Sr–Ge and Sr–Cl |
| 52 | 115.2 | 3.45 | B1g | Raman | 15.0 | Cl 67%, Sr 28%; stretches Sr–Cl |
| 53 | 116.0 | 3.48 | Au | silent | 17.5 | Sr 87% |
| 54 | 119.2 | 3.57 | B2g | Raman | 25.0 | Sr 57%, Ge 36% |
| 55 | 120.4 | 3.61 | B3g | Raman | 20.4 | Sr 57%, Ge 40%; stretches Sr–Ge |
| 56 | 121.7 | 3.65 | B1u | infrared | 20.7 | Sr 81%, Ge 15%; stretches Sr–Ge |
| 57 | 122.6 | 3.67 | B3u | infrared | 16.2 | Sr 70%, Ge 24%; stretches Sr–Ge |
| 58 | 123.3 | 3.70 | Ag | Raman | 15.3 | Ge 65%, Sr 32%; stretches Sr–Ge |
| 59 | 124.5 | 3.73 | B1g | Raman | 17.6 | Ge 64%, Sr 25%; stretches Sr–Ge |
| 60 | 127.3 | 3.82 | B2u | infrared | 20.8 | Ge 57%, Sr 39%; stretches Sr–Ge |
| 61 | 128.0 | 3.84 | Au | silent | 25.2 | Sr 59%, Ge 24%, Cl 18% |
| 62 | 129.1 | 3.87 | Ag | Raman | 22.5 | Cl 48%, Ge 29%, Sr 23%; stretches Sr–Cl and Sr–Ge |
| 63 | 129.5 | 3.88 | B2g | Raman | 15.7 | Ge 52%, Sr 46%; stretches Sr–Ge |
| 64 | 129.7 | 3.89 | B1u | infrared | 26.9 | Sr 62%, Cl 27%; stretches Sr–Cl |
| 65 | 131.0 | 3.93 | B1g | Raman | 23.3 | Sr 56%, Ge 36% |
| 66 | 131.4 | 3.94 | Au | silent | 13.6 | Cl 75%, Sr 21%; stretches Sr–Cl |
| 67 | 131.7 | 3.95 | B2u | infrared | 25.9 | Sr 51%, Ge 36%; stretches Sr–Ge |
| 68 | 131.8 | 3.95 | B3g | Raman | 19.6 | Sr 73%, Cl 16%; stretches Sr–Ge |
| 69 | 133.5 | 4.00 | B3g | Raman | 23.2 | Sr 49%, Ge 43% |
| 70 | 135.8 | 4.07 | B1u | infrared | 16.8 | Sr 91% |
| 71 | 136.2 | 4.08 | Ag | Raman | 28.9 | Sr 38%, Cl 32%, Ge 30% |
| 72 | 136.3 | 4.09 | B2g | Raman | 19.3 | Sr 64%, Ge 36% |
| 73 | 137.7 | 4.13 | Ag | Raman | 11.0 | Ge 84%; stretches Sr–Ge |
| 74 | 138.1 | 4.14 | B2g | Raman | 19.2 | Ge 59%, Sr 33%; stretches Sr–Ge |
| 75 | 140.7 | 4.22 | B3u | infrared | 12.9 | Cl 76%, Sr 19%; stretches Sr–Cl |
| 76 | 141.6 | 4.25 | B3g | Raman | 20.5 | Cl 57%, Sr 29%; stretches Sr–Cl |
| 77 | 145.8 | 4.37 | B2u | infrared | 26.0 | Sr 43%, Cl 36%, Ge 21%; stretches Sr–Ge |
| 78 | 147.3 | 4.42 | B1g | Raman | 22.2 | Ge 50%, Sr 37%; stretches Sr–Ge |
| 79 | 148.8 | 4.46 | Ag | Raman | 27.4 | Sr 40%, Cl 33%, Ge 27%; stretches Sr–Ge |
| 80 | 148.9 | 4.46 | B3u | infrared | 24.7 | Ge 44%, Sr 41%; stretches Sr–Ge |
| 81 | 151.2 | 4.53 | B1u | infrared | 16.8 | Ge 63%, Sr 32%; stretches Sr–Ge |
| 82 | 152.1 | 4.56 | Au | silent | 22.8 | Ge 48%, Sr 28%, Cl 23%; stretches Sr–Ge |
| 83 | 153.4 | 4.60 | B2g | Raman | 9.9 | Cl 90%; stretches Sr–Cl |
| 84 | 153.8 | 4.61 | B3g | Raman | 21.4 | Ge 41%, Sr 40%, Cl 19%; stretches Sr–Ge |
| 85 | 154.3 | 4.63 | B3u | infrared | 21.3 | Sr 74%, Ge 20%; stretches Sr–Ge |
| 86 | 155.2 | 4.65 | B1u | infrared | 24.2 | Ge 39%, Cl 36%, Sr 25%; stretches Sr–Ge and Sr–Cl |
| 87 | 155.6 | 4.66 | B3u | infrared | 27.0 | Sr 60%, Ge 33%; stretches Sr–Ge |
| 88 | 157.2 | 4.71 | B2u | infrared | 23.7 | Sr 62%, Ge 30%; stretches Sr–Ge |
| 89 | 159.4 | 4.78 | B1g | Raman | 19.9 | Sr 52%, Ge 41%; stretches Sr–Ge |
| 90 | 160.7 | 4.82 | Au | silent | 16.1 | Ge 68%, Sr 17%, Cl 15%; stretches Sr–Ge |
| 91 | 162.9 | 4.88 | B3g | Raman | 31.3 | Sr 38%, Cl 33%, Ge 29%; stretches Sr–Ge and Sr–Cl |
| 92 | 163.8 | 4.91 | B2u | infrared | 22.7 | Sr 48%, Cl 42%; stretches Sr–Cl |
| 93 | 164.8 | 4.94 | B1u | infrared | 19.0 | Cl 55%, Ge 34%; stretches Sr–Cl and Sr–Ge |
| 94 | 165.2 | 4.95 | B1g | Raman | 10.4 | Cl 87%; stretches Sr–Cl |
| 95 | 169.4 | 5.08 | B3u | infrared | 16.6 | Cl 64%, Sr 35%; stretches Sr–Cl |
| 96 | 169.8 | 5.09 | Au | silent | 20.7 | Cl 56%, Ge 24%, Sr 21%; stretches Sr–Cl |
| 97 | 170.6 | 5.12 | Ag | Raman | 19.2 | Cl 60%, Sr 32%; stretches Sr–Cl |
| 98 | 170.9 | 5.12 | B3g | Raman | 26.7 | Sr 54%, Cl 37%; stretches Sr–Cl |
| 99 | 171.2 | 5.13 | B2g | Raman | 26.1 | Sr 70%, Ge 20%; stretches Sr–Ge |
| 100 | 173.5 | 5.20 | B1u | infrared | 12.3 | Cl 78%, Sr 21%; stretches Sr–Cl |
| 101 | 185.8 | 5.57 | B2u | infrared | 9.4 | Cl 92%; stretches Sr–Cl |
| 102 | 189.3 | 5.68 | B2g | Raman | 11.2 | Cl 84%; stretches Sr–Cl |
| 103 | 194.0 | 5.82 | Ag | Raman | 9.6 | Cl 91%; stretches Sr–Cl |
| 104 | 194.2 | 5.82 | Au | silent | 9.9 | Cl 89%; stretches Sr–Cl |
| 105 | 201.1 | 6.03 | B1g | Raman | 19.6 | Cl 58%, Sr 34%; stretches Sr–Cl |

The eigenvectors of the lowest and highest modes follow, weighted by mass and of unit length, with one partner of any degenerate set:

| Atom | 33 cm⁻¹ (B2g) | 33 cm⁻¹ (B3u) | 34 cm⁻¹ (B3g) | 194 cm⁻¹ (Au) | 201 cm⁻¹ (B1g) |
| --- | --- | --- | --- | --- | --- |
| Cl1 | 0.062 -0.010 0.007 | -0.103 -0.009 -0.006 | -0.002 0.046 0.011 | 0.122 -0.290 -0.114 | -0.029 0.068 -0.260 |
| Cl2 | -0.062 0.010 0.007 | -0.103 -0.009 0.006 | 0.002 -0.046 0.011 | -0.122 0.290 -0.114 | -0.030 0.068 0.260 |
| Cl3 | -0.062 0.010 -0.007 | -0.103 -0.009 -0.006 | 0.002 -0.046 -0.011 | 0.122 -0.290 -0.114 | 0.029 -0.068 0.260 |
| Cl4 | 0.062 -0.010 -0.007 | -0.103 -0.009 0.006 | -0.002 0.046 -0.011 | -0.122 0.290 -0.114 | 0.030 -0.068 -0.260 |
| Cl5 | -0.062 -0.010 0.007 | 0.103 -0.009 -0.006 | -0.002 -0.046 -0.011 | 0.122 0.290 0.114 | -0.030 -0.068 0.260 |
| Cl6 | 0.062 0.010 0.007 | 0.103 -0.009 0.006 | 0.002 0.046 -0.011 | -0.122 -0.290 0.114 | -0.029 -0.068 -0.260 |
| Cl7 | 0.062 0.010 -0.007 | 0.103 -0.009 -0.006 | 0.002 0.046 0.011 | 0.122 0.290 0.114 | 0.030 0.068 -0.260 |
| Cl8 | -0.062 -0.010 -0.007 | 0.103 -0.009 0.006 | -0.002 -0.046 0.011 | -0.122 -0.290 0.114 | 0.029 0.068 0.260 |
| Ge1 | 0.051 -0.023 0.021 | -0.198 0.000 -0.010 | -0.067 -0.004 0.015 | -0.007 -0.033 0.041 | -0.018 -0.009 0.095 |
| Ge2 | -0.051 0.023 0.021 | -0.198 0.000 0.009 | 0.067 0.004 0.015 | 0.007 0.033 0.041 | -0.018 -0.009 -0.095 |
| Ge3 | 0.051 0.023 -0.021 | 0.198 0.000 -0.009 | 0.067 -0.004 0.015 | -0.007 0.033 -0.041 | 0.018 -0.009 0.095 |
| Ge4 | -0.051 -0.023 -0.021 | 0.198 0.000 0.010 | -0.067 0.004 0.015 | 0.007 -0.033 -0.041 | 0.018 -0.009 -0.095 |
| Ge5 | -0.051 -0.023 0.021 | 0.198 0.000 -0.009 | -0.067 0.004 -0.015 | -0.007 0.033 -0.041 | -0.018 0.009 -0.095 |
| Ge6 | 0.051 0.023 0.021 | 0.198 0.000 0.010 | 0.067 -0.004 -0.015 | 0.007 -0.033 -0.041 | -0.018 0.009 0.095 |
| Ge7 | -0.051 0.023 -0.021 | -0.198 0.000 -0.010 | 0.067 0.004 -0.015 | -0.007 -0.033 0.041 | 0.018 0.009 -0.095 |
| Ge8 | 0.051 -0.023 -0.021 | -0.198 0.000 0.009 | -0.067 -0.004 -0.015 | 0.007 0.033 0.041 | 0.018 0.009 0.095 |
| Sr1 | 0.276 0.007 -0.032 | 0.168 -0.002 -0.029 | 0.253 0.061 -0.088 | 0.028 0.048 0.081 | 0.022 0.072 0.122 |
| Sr2 | -0.276 -0.007 -0.032 | 0.168 -0.002 0.029 | -0.253 -0.061 -0.089 | -0.028 -0.048 0.081 | 0.022 0.072 -0.122 |
| Sr3 | -0.276 -0.007 0.032 | 0.168 -0.002 -0.029 | -0.253 -0.061 0.088 | 0.028 0.048 0.081 | -0.022 -0.072 -0.122 |
| Sr4 | 0.276 0.007 0.032 | 0.168 -0.002 0.029 | 0.253 0.061 0.089 | -0.028 -0.048 0.081 | -0.022 -0.072 0.122 |
| Sr5 | 0.012 -0.152 0.000 | -0.207 -0.006 0.000 | -0.048 0.093 0.000 | 0.000 0.000 0.016 | 0.000 0.000 -0.086 |
| Sr6 | -0.044 -0.212 0.000 | -0.220 0.024 0.000 | 0.070 0.246 0.000 | 0.000 0.000 0.031 | 0.000 0.000 0.072 |
| Sr7 | -0.012 0.152 0.000 | -0.207 -0.006 0.000 | 0.048 -0.093 0.000 | 0.000 0.000 0.016 | 0.000 0.000 0.086 |
| Sr8 | 0.044 0.212 0.000 | -0.220 0.024 0.000 | -0.070 -0.246 0.000 | 0.000 0.000 0.031 | 0.000 0.000 -0.072 |
| Sr9 | -0.102 0.000 0.000 | 0.000 0.000 0.018 | 0.000 -0.091 0.021 | 0.019 0.000 0.000 | 0.000 0.006 -0.178 |
| Sr10 | 0.102 0.000 0.000 | 0.000 0.000 -0.018 | 0.000 0.091 0.021 | -0.019 0.000 0.000 | 0.000 0.006 0.178 |
| Sr11 | -0.276 0.007 -0.032 | -0.168 -0.002 -0.029 | 0.253 -0.061 0.089 | 0.028 -0.048 -0.081 | 0.022 -0.072 -0.122 |
| Sr12 | 0.276 -0.007 -0.032 | -0.168 -0.002 0.029 | -0.253 0.061 0.088 | -0.028 0.048 -0.081 | 0.022 -0.072 0.122 |
| Sr13 | 0.276 -0.007 0.032 | -0.168 -0.002 -0.029 | -0.253 0.061 -0.089 | 0.028 -0.048 -0.081 | -0.022 0.072 0.122 |
| Sr14 | -0.276 0.007 0.032 | -0.168 -0.002 0.029 | 0.253 -0.061 -0.088 | -0.028 0.048 -0.081 | -0.022 0.072 -0.122 |
| Sr15 | -0.044 0.212 0.000 | 0.220 0.024 0.000 | -0.070 0.246 0.000 | 0.000 0.000 -0.031 | 0.000 0.000 0.072 |
| Sr16 | 0.012 0.152 0.000 | 0.207 -0.006 0.000 | 0.048 0.093 0.000 | 0.000 0.000 -0.016 | 0.000 0.000 -0.086 |
| Sr17 | 0.044 -0.212 0.000 | 0.220 0.024 0.000 | 0.070 -0.246 0.000 | 0.000 0.000 -0.031 | 0.000 0.000 -0.072 |
| Sr18 | -0.012 -0.152 0.000 | 0.207 -0.006 0.000 | -0.048 -0.093 0.000 | 0.000 0.000 -0.016 | 0.000 0.000 0.086 |
| Sr19 | 0.102 0.000 0.000 | 0.000 0.000 0.018 | 0.000 0.091 -0.021 | 0.019 0.000 0.000 | 0.000 -0.006 0.178 |
| Sr20 | -0.102 0.000 0.000 | 0.000 0.000 -0.018 | 0.000 -0.091 -0.021 | -0.019 0.000 0.000 | 0.000 -0.006 -0.178 |

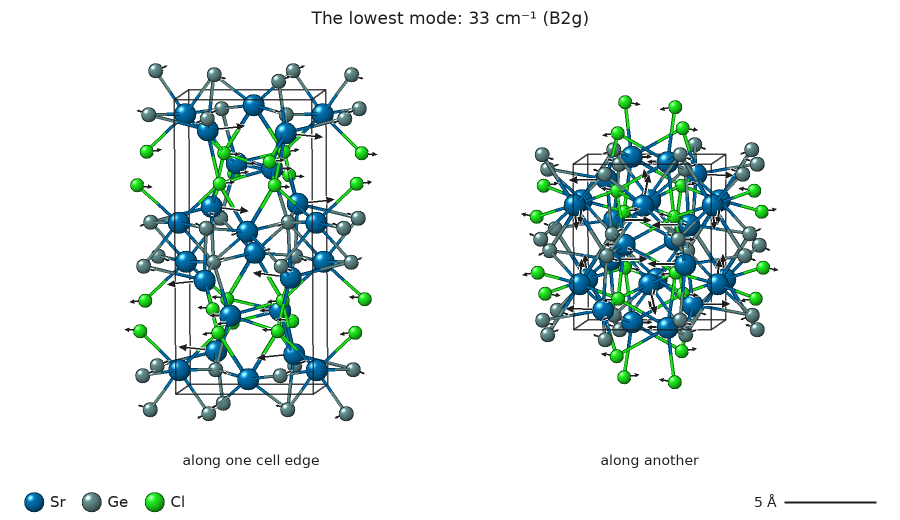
The lowest mode of polymorph S1 of Sr5Ge2Cl2, at 33 cm⁻¹ (B2g). Its kinetic energy and motion: Sr 94%. The arrows give the atoms' displacements, much enlarged and seen along two edges of the cell. Those under 15% of the largest are left out.

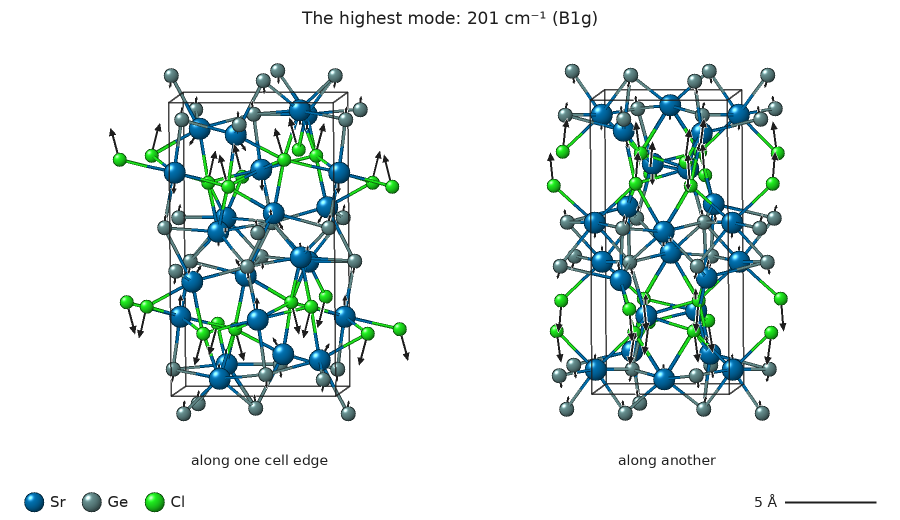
The highest mode of polymorph S1 of Sr5Ge2Cl2, at 201 cm⁻¹ (B1g). Its kinetic energy and motion: Cl 58%, Sr 34%; stretches Sr–Cl. The arrows give the atoms' displacements, much enlarged and seen along two edges of the cell. Those under 15% of the largest are left out.

### Convergence and error bars

To test the settings, a mode was frozen in, by 0.03 Å for the atom that moves most, in both senses. The table has its normal coordinate Q in Å √amu, and the returned forces projected on it, in eV/(Å √amu). The frequency is 521.47 times the root of (F₋ − F₊)/2Q.

| Mode | k-mesh | Cutoff (eV) | Q | F₊ | F₋ | cm⁻¹ |
| --- | --- | --- | --- | --- | --- | --- |
| 65 cm⁻¹ (B2u) | 5×4×2 | 500 | 1.03813 | -0.016334 | 0.016334 | 65.41 |
| 65 cm⁻¹ (B2u) | 7×6×4 | 500 | 1.03813 | -0.016343 | 0.016343 | 65.43 |
| 65 cm⁻¹ (B2u) | 5×4×2 | 650 | 1.03813 | -0.016329 | 0.016329 | 65.40 |
| 201 cm⁻¹ (B1g) | 5×4×2 | 500 | 0.66150 | -0.098363 | 0.098363 | 201.09 |
| 201 cm⁻¹ (B1g) | 7×6×4 | 500 | 0.66150 | -0.098249 | 0.098250 | 200.97 |
| 201 cm⁻¹ (B1g) | 5×4×2 | 650 | 0.66150 | -0.098394 | 0.098394 | 201.12 |

So the mode at 65 cm⁻¹ (B2u) moves by 0.02 for the finer mesh, 0.01 for the higher cutoff, 0.06 for freezing the mode in place of single atoms and 0.01 for the noise in the force constants, which add in quadrature to ±0.1 cm⁻¹.

So the mode at 201 cm⁻¹ (B1g) moves by 0.12 for the finer mesh, 0.03 for the higher cutoff, 0.00 for freezing the mode in place of single atoms and 0.01 for the noise in the force constants, which add in quadrature to ±0.2 cm⁻¹.

The error bars are numerical, and rounded up. They leave out the functional's own error, which is usually the larger, and all effects of temperature.

### Against the learned potential

The search for structures calculated the same modes in its learned interatomic potential, which is neither PET-MAD nor PET-OMat, and returned the frequencies in the last column.

| Place | DFT (cm⁻¹) | Potential (cm⁻¹) |
| --- | --- | --- |
| 1 | 33 | 26 |
| 2 | 33 | 28 |
| 3 | 34 | 32 |
| 4 | 44 | 44 |
| 5 | 50 | 50 |
| 6 | 60 | 56 |
| 7 | 60 | 57 |
| 8 | 61 | 57 |
| 9 | 61 | 57 |
| 10 | 61 | 58 |
| 11 | 62 | 60 |
| 12 | 65 | 64 |
| 13 | 71 | 70 |
| 14 | 72 | 70 |
| 15 | 72 | 71 |
| 16 | 73 | 72 |
| 17 | 75 | 72 |
| 18 | 76 | 74 |
| 19 | 77 | 76 |
| 20 | 78 | 78 |
| 21 | 80 | 80 |
| 22 | 81 | 81 |
| 23 | 82 | 81 |
| 24 | 83 | 81 |
| 25 | 84 | 82 |
| 26 | 84 | 82 |
| 27 | 84 | 82 |
| 28 | 86 | 85 |
| 29 | 88 | 85 |
| 30 | 91 | 89 |
| 31 | 92 | 89 |
| 32 | 92 | 90 |
| 33 | 94 | 92 |
| 34 | 94 | 93 |
| 35 | 94 | 93 |
| 36 | 95 | 93 |
| 37 | 96 | 95 |
| 38 | 100 | 96 |
| 39 | 101 | 98 |
| 40 | 102 | 100 |
| 41 | 103 | 100 |
| 42 | 103 | 101 |
| 43 | 105 | 103 |
| 44 | 105 | 104 |
| 45 | 106 | 106 |
| 46 | 107 | 107 |
| 47 | 108 | 108 |
| 48 | 109 | 108 |
| 49 | 110 | 108 |
| 50 | 112 | 109 |
| 51 | 112 | 111 |
| 52 | 115 | 111 |
| 53 | 116 | 116 |
| 54 | 119 | 118 |
| 55 | 120 | 120 |
| 56 | 122 | 120 |
| 57 | 123 | 121 |
| 58 | 123 | 122 |
| 59 | 124 | 124 |
| 60 | 127 | 126 |
| 61 | 128 | 127 |
| 62 | 129 | 127 |
| 63 | 130 | 128 |
| 64 | 130 | 129 |
| 65 | 131 | 131 |
| 66 | 131 | 131 |
| 67 | 132 | 132 |
| 68 | 132 | 133 |
| 69 | 134 | 135 |
| 70 | 136 | 135 |
| 71 | 136 | 136 |
| 72 | 136 | 137 |
| 73 | 138 | 138 |
| 74 | 138 | 138 |
| 75 | 141 | 139 |
| 76 | 142 | 141 |
| 77 | 146 | 146 |
| 78 | 147 | 148 |
| 79 | 149 | 149 |
| 80 | 149 | 150 |
| 81 | 151 | 150 |
| 82 | 152 | 151 |
| 83 | 153 | 152 |
| 84 | 154 | 153 |
| 85 | 154 | 155 |
| 86 | 155 | 156 |
| 87 | 156 | 157 |
| 88 | 157 | 159 |
| 89 | 159 | 160 |
| 90 | 161 | 160 |
| 91 | 163 | 161 |
| 92 | 164 | 162 |
| 93 | 165 | 163 |
| 94 | 165 | 163 |
| 95 | 169 | 167 |
| 96 | 170 | 169 |
| 97 | 171 | 169 |
| 98 | 171 | 171 |
| 99 | 171 | 171 |
| 100 | 173 | 173 |
| 101 | 186 | 185 |
| 102 | 189 | 189 |
| 103 | 194 | 192 |
| 104 | 194 | 193 |
| 105 | 201 | 199 |

Paired in order of frequency, the learned potential's 105 optical modes differ from DFT's by 2 cm⁻¹ in root mean square, and by 7 at most. Above 100 cm⁻¹ the potential is 0.6% lower at the median. Its lowest is 26 cm⁻¹ and its highest 199. Each method is on its own relaxed cell.

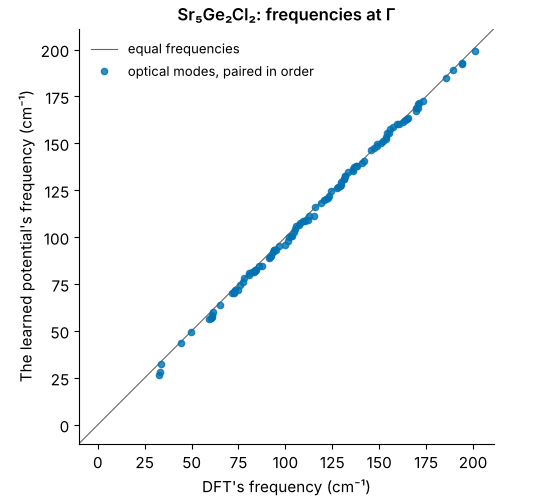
The optical frequencies at Γ of polymorph S1 of Sr5Ge2Cl2, in the learned potential against DFT, paired in order of frequency and not by symmetry. An imaginary frequency is drawn as negative.

```
Our DFT code, r²SCAN+rVV10, a relaxation of the cell and the atoms: 36 atoms (Pcca at rest), 5×4×2 k-points, 500 eV, 6 s on one NVIDIA H100 GPU
Our DFT code, r²SCAN+rVV10, the forces and stress at rest: 36 atoms (Pcca at rest), 5×4×2 k-points, 500 eV, 4 s on one NVIDIA H100 GPU
Our DFT code, r²SCAN+rVV10, the forces of a displaced cell: 36 atoms (Pcca at rest), 5×4×2 k-points, 500 eV, 5 s (median of 27 runs) on one NVIDIA H100 GPU
Our DFT code, r²SCAN+rVV10, the forces of a frozen mode: 36 atoms (Pcca at rest), 5×4×2 k-points, 500 eV, 4 s (median of 4 runs) on one NVIDIA H100 GPU
Our DFT code, r²SCAN+rVV10, the forces of a frozen mode: 36 atoms (Pcca at rest), 7×6×4 k-points, 500 eV, 7 s (median of 4 runs) on one NVIDIA H100 GPU
Our DFT code, r²SCAN+rVV10, the forces of a frozen mode: 36 atoms (Pcca at rest), 5×4×2 k-points, 650 eV, 5 s (median of 4 runs) on one NVIDIA H100 GPU
```

### Limits

Only Γ was calculated, so these modes say nothing of distortions that enlarge the cell. They are harmonic, at 0 K.

## The vibrations under pressure: polymorph S1 of Sr5Ge2Cl2

The state of this polymorph that was run is S3.

The modes are from r²SCAN+rVV10, in our DFT code.

Pressure shortens bonds and usually raises their frequencies, and a mode that falls instead may point to a coming distortion. The elastic constants and the atoms' shifts under strain, from strained cells, gave the cell and the atoms for a small pressure of each sign. Each of those cells then had its force constants calculated as the relaxed one had, by displacements of 0.015 Å in r²SCAN+rVV10, in our DFT code.

### The squeezed cell

Its vectors, as rows in Å, are:

```
 7.5152   0.0000   0.0066
 0.0000   9.0598   0.0000
-0.0143   0.0000  16.1683
```

It returned this stress in GPa, positive in tension:

```
-0.3996   0.0000   0.0000
 0.0000  -0.4007   0.0000
 0.0000   0.0000  -0.3998
```

So its pressure is +0.4010 GPa from the relaxed cell's -0.0010, at a volume -1.20% from it. The largest force left on an atom is 0.8 meV/Å. Its displaced cells returned these forces in eV/Å, with the shifts in Å:

```
at rest
Cl1 0.00051 0.00020 0.00014
Cl2 0.00051 0.00020 -0.00014
Cl3 -0.00051 -0.00020 -0.00014
Cl4 -0.00051 -0.00020 0.00014
Cl5 -0.00051 0.00020 0.00014
Cl6 -0.00051 0.00020 -0.00014
Cl7 0.00051 -0.00020 -0.00014
Cl8 0.00051 -0.00020 0.00014
Ge1 -0.00002 -0.00071 -0.00024
Ge2 -0.00002 -0.00071 0.00024
Ge3 -0.00002 0.00071 0.00024
Ge4 -0.00002 0.00071 -0.00024
Ge5 0.00002 -0.00071 -0.00024
Ge6 0.00002 -0.00071 0.00024
Ge7 0.00002 0.00071 0.00024
Ge8 0.00002 0.00071 -0.00024
Sr1 -0.00014 -0.00017 0.00068
Sr2 -0.00014 -0.00017 -0.00068
Sr3 0.00014 0.00017 -0.00068
Sr4 0.00014 0.00017 0.00068
Sr5 0.00000 0.00000 0.00081
Sr6 0.00000 0.00000 -0.00001
Sr7 0.00000 0.00000 -0.00081
Sr8 0.00000 0.00000 0.00001
Sr9 -0.00019 0.00000 0.00000
Sr10 -0.00019 0.00000 0.00000
Sr11 0.00014 -0.00017 0.00068
Sr12 0.00014 -0.00017 -0.00068
Sr13 -0.00014 0.00017 -0.00068
Sr14 -0.00014 0.00017 0.00068
Sr15 0.00000 0.00000 0.00001
Sr16 0.00000 0.00000 -0.00081
Sr17 0.00000 0.00000 -0.00001
Sr18 0.00000 0.00000 0.00081
Sr19 0.00019 0.00000 0.00000
Sr20 0.00019 0.00000 0.00000

Cl1 moved by 0.01500 0.00000 0.00001
Cl1 -0.02803 0.00812 0.00001
Cl2 0.00059 0.00015 -0.00003
Cl3 -0.00052 -0.00009 0.00000
Cl4 0.01010 -0.00584 -0.00053
Cl5 -0.00051 0.00021 0.00023
Cl6 -0.00040 0.00018 0.00010
Cl7 -0.00081 -0.00005 -0.00004
Cl8 0.00046 -0.00016 0.00021
Ge1 0.00018 -0.00069 0.00025
Ge2 -0.00038 -0.00059 0.00063
Ge3 0.00028 0.00058 0.00007
Ge4 -0.00004 0.00108 -0.00056
Ge5 0.00023 -0.00090 0.00044
Ge6 -0.00013 -0.00076 0.00046
Ge7 0.00234 0.00111 -0.00036
Ge8 0.00085 0.00081 -0.00028
Sr1 -0.00041 0.00001 -0.00019
Sr2 -0.00019 -0.00021 -0.00082
Sr3 0.00008 0.00021 -0.00078
Sr4 0.00245 -0.00030 -0.00323
Sr5 -0.00001 -0.00003 0.00073
Sr6 0.00345 -0.00095 -0.00269
Sr7 0.00379 0.00120 0.00388
Sr8 0.00045 0.00002 0.00023
Sr9 -0.00009 -0.00004 -0.00006
Sr10 0.00225 -0.00124 0.00047
Sr11 0.00007 -0.00017 0.00063
Sr12 0.00216 -0.00308 0.00120
Sr13 -0.00025 0.00101 0.00002
Sr14 -0.00011 0.00014 0.00085
Sr15 0.00021 -0.00007 -0.00023
Sr16 -0.00015 0.00007 -0.00076
Sr17 0.00023 0.00012 0.00015
Sr18 -0.00022 -0.00020 0.00055
Sr19 0.00181 0.00029 -0.00041
Sr20 0.00027 0.00004 -0.00013

Cl1 moved by -0.01500 0.00000 -0.00001
Cl1 0.02847 -0.00758 0.00079
Cl2 0.00044 0.00024 -0.00024
Cl3 -0.00051 -0.00030 -0.00028
Cl4 -0.01080 0.00525 0.00079
Cl5 -0.00052 0.00018 0.00004
Cl6 -0.00063 0.00021 -0.00037
Cl7 0.00184 -0.00041 -0.00026
Cl8 0.00056 -0.00023 0.00007
Ge1 -0.00021 -0.00073 -0.00072
Ge2 0.00035 -0.00082 -0.00013
Ge3 -0.00033 0.00084 0.00040
Ge4 0.00000 0.00035 0.00007
Ge5 -0.00017 -0.00052 -0.00089
Ge6 0.00017 -0.00066 0.00002
Ge7 -0.00230 0.00034 0.00080
Ge8 -0.00081 0.00060 -0.00020
Sr1 0.00012 -0.00034 0.00152
Sr2 -0.00009 -0.00013 -0.00054
Sr3 0.00021 0.00013 -0.00058
Sr4 -0.00214 0.00064 0.00459
Sr5 0.00000 0.00003 0.00088
Sr6 -0.00333 0.00090 0.00246
Sr7 -0.00413 -0.00133 -0.00585
Sr8 -0.00044 -0.00003 -0.00021
Sr9 -0.00029 0.00004 0.00007
Sr10 -0.00264 0.00125 -0.00047
Sr11 0.00022 -0.00017 0.00073
Sr12 -0.00184 0.00274 -0.00256
Sr13 -0.00004 -0.00066 -0.00137
Sr14 -0.00018 0.00020 0.00052
Sr15 -0.00020 0.00006 0.00025
Sr16 0.00015 -0.00007 -0.00085
Sr17 -0.00022 -0.00012 -0.00017
Sr18 0.00020 0.00020 0.00107
Sr19 -0.00102 -0.00008 0.00050
Sr20 0.00011 -0.00004 0.00013

Cl1 moved by 0.00000 0.01500 0.00000
Cl1 0.00835 -0.05075 -0.00220
Cl2 0.00047 0.00032 -0.00009
Cl3 -0.00041 0.00005 -0.00004
Cl4 -0.00604 0.00128 0.00033
Cl5 -0.00053 0.00014 0.00006
Cl6 -0.00049 0.00081 -0.00015
Cl7 0.00032 0.01202 0.00581
Cl8 0.00048 -0.00035 -0.00002
Ge1 0.00006 -0.00070 -0.00115
Ge2 0.00133 0.00629 0.00389
Ge3 -0.00003 0.00113 0.00058
Ge4 0.00005 0.00188 -0.00218
Ge5 0.00019 -0.00110 0.00047
Ge6 0.00013 -0.00048 0.00013
Ge7 0.00068 0.00217 -0.00099
Ge8 0.00000 0.00080 0.00001
Sr1 -0.00017 0.00009 0.00115
Sr2 -0.00014 -0.00042 -0.00072
Sr3 0.00010 0.00002 -0.00064
Sr4 -0.00072 0.00292 0.00397
Sr5 -0.00069 -0.00037 0.00071
Sr6 -0.00073 0.00231 0.00115
Sr7 0.00124 0.00248 -0.00004
Sr8 0.00091 -0.00064 -0.00017
Sr9 -0.00020 -0.00005 0.00006
Sr10 -0.00090 0.00598 -0.00095
Sr11 0.00011 0.00074 0.00038
Sr12 -0.00349 0.01180 -0.00706
Sr13 -0.00051 -0.00096 -0.00089
Sr14 -0.00020 0.00053 0.00105
Sr15 -0.00034 -0.00075 -0.00092
Sr16 -0.00034 0.00052 -0.00068
Sr17 0.00042 0.00055 -0.00001
Sr18 0.00047 -0.00075 0.00005
Sr19 0.00039 0.00247 -0.00100
Sr20 0.00019 0.00003 0.00009

Cl1 moved by 0.00000 -0.01500 0.00000
Cl1 -0.00737 0.05087 0.00263
Cl2 0.00056 0.00007 -0.00018
Cl3 -0.00062 -0.00044 -0.00023
Cl4 0.00505 -0.00165 -0.00006
Cl5 -0.00050 0.00026 0.00021
Cl6 -0.00052 -0.00042 -0.00012
Cl7 0.00069 -0.01209 -0.00587
Cl8 0.00055 -0.00004 0.00030
Ge1 -0.00009 -0.00073 0.00068
Ge2 -0.00139 -0.00774 -0.00348
Ge3 -0.00001 0.00029 -0.00011
Ge4 -0.00010 -0.00044 0.00173
Ge5 -0.00015 -0.00032 -0.00095
Ge6 -0.00009 -0.00094 0.00035
Ge7 -0.00065 -0.00076 0.00147
Ge8 0.00004 0.00062 -0.00048
Sr1 -0.00012 -0.00043 0.00020
Sr2 -0.00015 0.00008 -0.00064
Sr3 0.00019 0.00032 -0.00072
Sr4 0.00100 -0.00261 -0.00261
Sr5 0.00069 0.00038 0.00090
Sr6 0.00074 -0.00231 -0.00119
Sr7 -0.00126 -0.00248 -0.00159
Sr8 -0.00092 0.00065 0.00019
Sr9 -0.00018 0.00005 -0.00006
Sr10 0.00066 -0.00696 0.00121
Sr11 0.00018 -0.00109 0.00098
Sr12 0.00352 -0.01122 0.00513
Sr13 0.00023 0.00130 -0.00046
Sr14 -0.00009 -0.00020 0.00031
Sr15 0.00033 0.00075 0.00092
Sr16 0.00034 -0.00052 -0.00093
Sr17 -0.00043 -0.00056 -0.00001
Sr18 -0.00046 0.00076 0.00154
Sr19 0.00013 -0.00240 0.00103
Sr20 0.00019 -0.00003 -0.00009

Cl1 moved by -0.00001 0.00000 0.01500
Cl1 0.00041 -0.00238 -0.05238
Cl2 0.00041 0.00015 0.00139
Cl3 -0.00038 -0.00010 0.00115
Cl4 0.00011 -0.00038 -0.00182
Cl5 -0.00061 0.00012 0.00137
Cl6 -0.00028 0.00021 -0.00125
Cl7 0.00041 0.00566 0.00043
Cl8 0.00058 -0.00004 0.00161
Ge1 0.00049 -0.00114 0.00352
Ge2 0.00012 0.00093 0.00119
Ge3 0.00038 0.00113 0.00304
Ge4 0.00000 -0.00137 0.00207
Ge5 -0.00054 -0.00052 -0.00004
Ge6 -0.00032 -0.00048 0.00145
Ge7 -0.00022 -0.00004 -0.00059
Ge8 -0.00014 0.00195 0.00148
Sr1 0.00040 0.00013 0.00171
Sr2 0.00002 -0.00024 -0.00181
Sr3 0.00009 0.00003 -0.00190
Sr4 -0.00293 0.00170 0.01695
Sr5 -0.00043 0.00042 0.00025
Sr6 -0.00184 0.00085 0.00772
Sr7 0.00288 0.00101 0.00483
Sr8 0.00032 -0.00026 -0.00060
Sr9 -0.00022 0.00002 -0.00221
Sr10 -0.00034 -0.00144 0.00491
Sr11 0.00029 -0.00044 -0.00037
Sr12 0.00222 -0.00602 0.00580
Sr13 -0.00040 0.00043 0.00052
Sr14 -0.00067 0.00008 -0.00007
Sr15 -0.00072 0.00013 0.00023
Sr16 0.00026 -0.00005 -0.00179
Sr17 -0.00031 -0.00015 -0.00058
Sr18 0.00079 0.00019 0.00099
Sr19 -0.00003 -0.00018 0.00480
Sr20 0.00018 0.00006 -0.00199

Cl1 moved by 0.00001 0.00000 -0.01500
Cl1 0.00104 0.00249 0.05229
Cl2 0.00062 0.00025 -0.00165
Cl3 -0.00065 -0.00029 -0.00142
Cl4 -0.00123 0.00002 0.00209
Cl5 -0.00042 0.00027 -0.00110
Cl6 -0.00075 0.00018 0.00097
Cl7 0.00063 -0.00601 -0.00073
Cl8 0.00045 -0.00035 -0.00133
Ge1 -0.00055 -0.00026 -0.00404
Ge2 -0.00016 -0.00235 -0.00070
Ge3 -0.00042 0.00031 -0.00253
Ge4 -0.00004 0.00275 -0.00253
Ge5 0.00057 -0.00090 -0.00044
Ge6 0.00036 -0.00094 -0.00097
Ge7 0.00026 0.00146 0.00109
Ge8 0.00020 -0.00054 -0.00196
Sr1 -0.00068 -0.00047 -0.00034
Sr2 -0.00030 -0.00011 0.00045
Sr3 0.00019 0.00030 0.00055
Sr4 0.00288 -0.00110 -0.01428
Sr5 0.00043 -0.00043 0.00134
Sr6 0.00222 -0.00102 -0.00834
Sr7 -0.00324 -0.00114 -0.00674
Sr8 -0.00033 0.00026 0.00062
Sr9 -0.00016 -0.00002 0.00220
Sr10 -0.00003 0.00140 -0.00488
Sr11 -0.00001 0.00011 0.00171
Sr12 -0.00200 0.00595 -0.00723
Sr13 0.00012 -0.00009 -0.00187
Sr14 0.00039 0.00026 0.00142
Sr15 0.00072 -0.00013 -0.00021
Sr16 -0.00025 0.00005 0.00018
Sr17 0.00030 0.00015 0.00056
Sr18 -0.00080 -0.00019 0.00062
Sr19 0.00044 0.00019 -0.00476
Sr20 0.00020 -0.00006 0.00198

Ge1 moved by 0.01500 0.00000 0.00001
Cl1 0.00071 0.00027 0.00065
Cl2 0.00015 0.00156 -0.00027
Cl3 0.00181 0.00048 -0.00038
Cl4 0.00031 -0.00022 0.00031
Cl5 -0.00032 0.00002 0.00068
Cl6 -0.00067 0.00009 -0.00048
Cl7 0.00082 -0.00019 -0.00054
Cl8 0.00050 -0.00027 0.00016
Ge1 -0.04378 0.00369 0.00155
Ge2 -0.00116 -0.00108 0.00045
Ge3 -0.00039 0.00085 -0.00073
Ge4 -0.00001 0.00064 -0.00035
Ge5 -0.00011 -0.00067 -0.00050
Ge6 -0.00004 -0.00061 0.00025
Ge7 0.00829 -0.00034 -0.00097
Ge8 0.00443 0.00162 -0.00091
Sr1 -0.00012 -0.00013 0.00076
Sr2 -0.00033 -0.00010 -0.00060
Sr3 0.00015 0.00005 -0.00057
Sr4 0.00012 0.00012 0.00066
Sr5 0.00599 -0.00577 0.00129
Sr6 0.00817 -0.00612 0.00613
Sr7 0.00479 0.00187 -0.00196
Sr8 0.00300 0.00156 -0.00105
Sr9 0.00419 0.00135 -0.00543
Sr10 -0.00032 0.00040 0.00007
Sr11 0.00297 0.00109 0.00088
Sr12 0.00188 -0.00125 -0.00066
Sr13 0.00059 0.00025 -0.00045
Sr14 -0.00210 0.00103 0.00148
Sr15 -0.00013 -0.00002 0.00019
Sr16 0.00009 0.00004 -0.00076
Sr17 -0.00010 0.00005 0.00003
Sr18 0.00004 0.00001 0.00091
Sr19 0.00041 -0.00021 0.00067
Sr20 0.00018 -0.00004 -0.00050

Ge1 moved by -0.01500 0.00000 -0.00001
Cl1 0.00032 0.00012 -0.00040
Cl2 0.00088 -0.00117 0.00001
Cl3 -0.00283 -0.00085 0.00009
Cl4 -0.00134 -0.00017 -0.00003
Cl5 -0.00072 0.00037 -0.00043
Cl6 -0.00036 0.00031 0.00021
Cl7 0.00021 -0.00021 0.00026
Cl8 0.00053 -0.00012 0.00012
Ge1 0.04401 -0.00512 -0.00218
Ge2 0.00111 -0.00035 0.00001
Ge3 0.00034 0.00057 0.00121
Ge4 -0.00003 0.00078 -0.00013
Ge5 0.00015 -0.00075 0.00002
Ge6 0.00008 -0.00081 0.00023
Ge7 -0.00824 0.00177 0.00147
Ge8 -0.00438 -0.00023 0.00044
Sr1 -0.00016 -0.00021 0.00059
Sr2 0.00004 -0.00024 -0.00075
Sr3 0.00014 0.00029 -0.00079
Sr4 0.00016 0.00022 0.00070
Sr5 -0.00611 0.00603 0.00028
Sr6 -0.00788 0.00583 -0.00584
Sr7 -0.00488 -0.00197 0.00047
Sr8 -0.00285 -0.00137 0.00108
Sr9 -0.00458 -0.00134 0.00537
Sr10 -0.00005 -0.00040 -0.00006
Sr11 -0.00270 -0.00140 0.00048
Sr12 -0.00156 0.00090 -0.00071
Sr13 -0.00088 0.00009 -0.00091
Sr14 0.00130 -0.00075 -0.00027
Sr15 0.00013 0.00002 -0.00017
Sr16 -0.00009 -0.00004 -0.00085
Sr17 0.00010 -0.00005 -0.00004
Sr18 -0.00005 -0.00002 0.00070
Sr19 -0.00003 0.00021 -0.00067
Sr20 0.00021 0.00004 0.00050

Ge1 moved by 0.00000 0.01500 0.00000
Cl1 0.00053 0.00021 -0.00031
Cl2 0.00064 0.00723 -0.00181
Cl3 -0.00012 0.00126 -0.00089
Cl4 -0.00041 -0.00011 -0.00111
Cl5 -0.00033 -0.00019 0.00033
Cl6 -0.00046 0.00043 -0.00036
Cl7 0.00065 0.00022 0.00028
Cl8 0.00015 0.00098 0.00220
Ge1 0.00446 -0.07688 0.00330
Ge2 -0.00039 0.00685 -0.00092
Ge3 -0.00016 0.00091 -0.00054
Ge4 0.00005 0.00077 -0.00032
Ge5 -0.00002 -0.00092 -0.00023
Ge6 -0.00008 -0.00031 0.00033
Ge7 -0.00103 -0.00068 0.00197
Ge8 0.00095 0.00651 -0.00026
Sr1 -0.00010 -0.00009 0.00103
Sr2 -0.00002 -0.00008 0.00010
Sr3 0.00023 -0.00075 -0.00031
Sr4 0.00015 0.00047 0.00077
Sr5 -0.00435 0.00673 -0.00100
Sr6 -0.00371 0.00726 -0.00317
Sr7 -0.00017 0.00430 -0.00060
Sr8 0.00107 0.00178 -0.00096
Sr9 0.00126 0.00397 -0.00422
Sr10 -0.00026 -0.00010 0.00057
Sr11 0.00220 0.02179 0.00623
Sr12 -0.00020 0.00355 0.00166
Sr13 -0.00040 -0.00083 0.00004
Sr14 -0.00048 0.00661 0.00014
Sr15 -0.00021 -0.00020 0.00003
Sr16 -0.00033 0.00024 -0.00132
Sr17 0.00025 0.00026 -0.00050
Sr18 0.00015 -0.00016 0.00084
Sr19 0.00031 0.00026 -0.00010
Sr20 0.00018 -0.00132 -0.00089

Ge1 moved by 0.00000 -0.01500 0.00000
Cl1 0.00049 0.00019 0.00057
Cl2 0.00041 -0.00681 0.00148
Cl3 -0.00090 -0.00167 0.00061
Cl4 -0.00062 -0.00029 0.00138
Cl5 -0.00070 0.00059 -0.00005
Cl6 -0.00056 -0.00004 0.00009
Cl7 0.00038 -0.00062 -0.00054
Cl8 0.00088 -0.00135 -0.00192
Ge1 -0.00435 0.07608 -0.00387
Ge2 0.00034 -0.00826 0.00142
Ge3 0.00012 0.00050 0.00104
Ge4 -0.00009 0.00065 -0.00016
Ge5 0.00006 -0.00050 -0.00024
Ge6 0.00012 -0.00111 0.00015
Ge7 0.00108 0.00208 -0.00151
Ge8 -0.00091 -0.00504 -0.00022
Sr1 -0.00019 -0.00025 0.00033
Sr2 -0.00027 -0.00026 -0.00146
Sr3 0.00006 0.00109 -0.00103
Sr4 0.00013 -0.00013 0.00059
Sr5 0.00394 -0.00616 0.00258
Sr6 0.00394 -0.00737 0.00335
Sr7 0.00008 -0.00436 -0.00090
Sr8 -0.00082 -0.00146 0.00103
Sr9 -0.00166 -0.00402 0.00426
Sr10 -0.00012 0.00010 -0.00057
Sr11 -0.00205 -0.02358 -0.00530
Sr12 0.00047 -0.00384 -0.00287
Sr13 0.00011 0.00117 -0.00141
Sr14 0.00022 -0.00626 0.00124
Sr15 0.00022 0.00020 -0.00002
Sr16 0.00033 -0.00025 -0.00030
Sr17 -0.00025 -0.00027 0.00048
Sr18 -0.00015 0.00016 0.00077
Sr19 0.00007 -0.00026 0.00010
Sr20 0.00019 0.00131 0.00090

Ge1 moved by -0.00001 0.00000 0.01500
Cl1 0.00100 -0.00073 0.00394
Cl2 0.00013 -0.00347 0.00082
Cl3 -0.00110 -0.00143 -0.00097
Cl4 -0.00048 -0.00044 0.00186
Cl5 -0.00118 0.00091 0.00034
Cl6 -0.00029 0.00031 0.00107
Cl7 0.00068 0.00015 0.00265
Cl8 0.00020 0.00175 0.00242
Ge1 0.00171 0.00281 -0.07204
Ge2 -0.00024 0.00046 -0.00150
Ge3 0.00094 -0.00008 0.00450
Ge4 -0.00013 0.00079 0.00152
Ge5 0.00028 -0.00071 0.00155
Ge6 0.00003 -0.00080 0.00061
Ge7 -0.00122 0.00245 0.00033
Ge8 0.00071 0.00074 -0.00433
Sr1 -0.00025 -0.00013 -0.00044
Sr2 -0.00038 0.00006 -0.00146
Sr3 -0.00025 0.00045 -0.00155
Sr4 0.00026 -0.00017 -0.00151
Sr5 -0.00033 -0.00008 0.00602
Sr6 0.00514 -0.00447 0.00910
Sr7 -0.00021 -0.00100 0.00415
Sr8 0.00020 -0.00039 0.00541
Sr9 -0.00625 -0.00428 0.02321
Sr10 -0.00017 0.00055 -0.00231
Sr11 0.00046 0.00591 0.00845
Sr12 0.00009 0.00220 0.00830
Sr13 0.00017 -0.00047 -0.00084
Sr14 -0.00109 -0.00043 0.00637
Sr15 0.00044 0.00037 -0.00088
Sr16 -0.00068 -0.00038 -0.00198
Sr17 0.00059 -0.00034 -0.00088
Sr18 -0.00021 0.00013 -0.00029
Sr19 -0.00011 -0.00019 -0.00252
Sr20 0.00156 -0.00003 0.00085

Ge1 moved by 0.00001 0.00000 -0.01500
Cl1 0.00004 0.00110 -0.00362
Cl2 0.00090 0.00389 -0.00108
Cl3 0.00007 0.00104 0.00072
Cl4 -0.00056 0.00005 -0.00159
Cl5 0.00015 -0.00052 -0.00006
Cl6 -0.00073 0.00009 -0.00135
Cl7 0.00036 -0.00054 -0.00292
Cl8 0.00084 -0.00216 -0.00217
Ge1 -0.00223 -0.00436 0.07191
Ge2 0.00020 -0.00189 0.00193
Ge3 -0.00099 0.00150 -0.00403
Ge4 0.00009 0.00063 -0.00200
Ge5 -0.00024 -0.00071 -0.00203
Ge6 0.00001 -0.00062 -0.00014
Ge7 0.00124 -0.00103 0.00010
Ge8 -0.00066 0.00070 0.00385
Sr1 -0.00004 -0.00021 0.00180
Sr2 0.00010 -0.00040 0.00011
Sr3 0.00054 -0.00011 0.00019
Sr4 0.00003 0.00051 0.00286
Sr5 0.00035 0.00004 -0.00441
Sr6 -0.00489 0.00426 -0.00894
Sr7 0.00003 0.00082 -0.00554
Sr8 -0.00020 0.00038 -0.00541
Sr9 0.00633 0.00455 -0.02458
Sr10 -0.00021 -0.00055 0.00232
Sr11 -0.00017 -0.00628 -0.00706
Sr12 0.00014 -0.00223 -0.00904
Sr13 -0.00046 0.00082 -0.00051
Sr14 0.00082 0.00078 -0.00502
Sr15 -0.00044 -0.00037 0.00090
Sr16 0.00069 0.00039 0.00038
Sr17 -0.00060 0.00034 0.00088
Sr18 0.00021 -0.00013 0.00190
Sr19 0.00048 0.00019 0.00253
Sr20 -0.00119 0.00004 -0.00087

Sr1 moved by 0.01500 0.00000 0.00001
Cl1 0.00025 0.00017 0.00068
Cl2 0.00046 0.00020 -0.00030
Cl3 -0.00058 -0.00024 -0.00019
Cl4 0.00179 -0.00105 0.00301
Cl5 -0.00059 0.00023 -0.00001
Cl6 0.00150 0.00371 0.00198
Cl7 0.00040 0.00018 0.00012
Cl8 0.00055 -0.00014 -0.00040
Ge1 0.00000 -0.00066 -0.00035
Ge2 -0.00021 -0.00058 0.00049
Ge3 0.00072 0.00097 -0.00008
Ge4 -0.00143 0.00104 -0.00115
Ge5 0.00287 -0.00288 -0.00057
Ge6 0.00175 -0.00037 0.00021
Ge7 0.00003 0.00079 -0.00017
Ge8 0.00000 0.00072 -0.00036
Sr1 -0.03263 -0.00297 -0.00629
Sr2 -0.00010 0.00009 -0.00067
Sr3 -0.00026 -0.00017 -0.00050
Sr4 0.00792 0.00725 0.00124
Sr5 -0.00018 0.00003 0.00076
Sr6 0.00058 -0.00008 0.00034
Sr7 -0.00073 -0.00008 -0.00080
Sr8 0.00014 -0.00008 0.00003
Sr9 -0.00009 0.00008 0.00019
Sr10 0.00796 0.00155 0.00335
Sr11 0.00002 -0.00018 0.00071
Sr12 -0.00002 -0.00019 -0.00077
Sr13 -0.00068 0.00046 -0.00033
Sr14 -0.00019 0.00017 0.00076
Sr15 0.00269 0.00323 -0.00152
Sr16 0.00012 0.00298 0.00664
Sr17 0.00689 -0.00491 -0.00902
Sr18 0.00003 -0.00758 0.00243
Sr19 0.00052 -0.00153 0.00078
Sr20 0.00049 -0.00013 -0.00027

Sr1 moved by -0.01500 0.00000 -0.00001
Cl1 0.00077 0.00022 -0.00040
Cl2 0.00056 0.00019 0.00002
Cl3 -0.00045 -0.00015 -0.00008
Cl4 -0.00279 0.00066 -0.00276
Cl5 -0.00044 0.00016 0.00028
Cl6 -0.00249 -0.00330 -0.00225
Cl7 0.00062 -0.00056 -0.00039
Cl8 0.00048 -0.00025 0.00066
Ge1 -0.00004 -0.00076 -0.00013
Ge2 0.00017 -0.00084 0.00001
Ge3 -0.00075 0.00045 0.00055
Ge4 0.00197 0.00034 0.00075
Ge5 -0.00280 0.00137 0.00007
Ge6 -0.00168 -0.00104 0.00024
Ge7 0.00002 0.00063 0.00063
Ge8 0.00004 0.00070 -0.00012
Sr1 0.03166 0.00265 0.00756
Sr2 -0.00018 -0.00042 -0.00069
Sr3 0.00056 0.00051 -0.00086
Sr4 -0.00759 -0.00675 0.00012
Sr5 0.00017 -0.00003 0.00085
Sr6 -0.00056 0.00008 -0.00035
Sr7 0.00071 0.00008 -0.00081
Sr8 -0.00014 0.00008 -0.00001
Sr9 -0.00029 -0.00008 -0.00018
Sr10 -0.00834 -0.00161 -0.00345
Sr11 0.00027 -0.00016 0.00065
Sr12 0.00031 -0.00015 -0.00059
Sr13 0.00039 -0.00011 -0.00101
Sr14 -0.00010 0.00017 0.00060
Sr15 -0.00266 -0.00329 0.00155
Sr16 -0.00021 -0.00299 -0.00823
Sr17 -0.00686 0.00497 0.00911
Sr18 -0.00012 0.00756 -0.00082
Sr19 -0.00012 0.00152 -0.00078
Sr20 -0.00010 0.00013 0.00026

Sr1 moved by 0.00000 0.01500 0.00000
Cl1 0.00069 0.00046 0.00044
Cl2 0.00048 -0.00005 -0.00007
Cl3 -0.00048 -0.00035 -0.00027
Cl4 -0.00098 0.00257 -0.00124
Cl5 -0.00051 0.00111 -0.00014
Cl6 0.00227 0.01124 0.00558
Cl7 -0.00032 -0.00133 0.00013
Cl8 0.00055 0.00017 0.00023
Ge1 0.00002 -0.00063 -0.00020
Ge2 0.00005 -0.00062 0.00001
Ge3 -0.00010 -0.00028 -0.00042
Ge4 -0.00091 0.00716 0.00037
Ge5 -0.00129 0.02274 0.00609
Ge6 0.00110 0.00297 -0.00190
Ge7 -0.00010 -0.00021 0.00052
Ge8 -0.00003 0.00101 0.00010
Sr1 -0.00282 -0.07828 -0.01341
Sr2 0.00011 0.00217 -0.00062
Sr3 -0.00020 0.00102 -0.00018
Sr4 0.00717 0.00291 0.00137
Sr5 0.00011 0.00014 0.00084
Sr6 -0.00026 0.00005 -0.00077
Sr7 0.00030 0.00003 -0.00170
Sr8 -0.00007 0.00016 -0.00005
Sr9 -0.00001 -0.00018 0.00031
Sr10 0.00185 -0.00155 0.00180
Sr11 0.00016 -0.00029 0.00054
Sr12 0.00016 0.00004 -0.00107
Sr13 -0.00043 -0.00077 0.00229
Sr14 -0.00015 -0.00008 0.00076
Sr15 0.00493 0.00739 -0.00293
Sr16 0.00350 -0.00164 0.00570
Sr17 -0.00494 -0.00148 0.00571
Sr18 -0.00860 0.01582 -0.00378
Sr19 -0.00154 0.00843 -0.00404
Sr20 0.00031 0.00016 -0.00001

Sr1 moved by 0.00000 -0.01500 0.00000
Cl1 0.00034 -0.00006 -0.00016
Cl2 0.00055 0.00044 -0.00020
Cl3 -0.00055 -0.00005 0.00000
Cl4 -0.00004 -0.00297 0.00155
Cl5 -0.00051 -0.00071 0.00041
Cl6 -0.00355 -0.01178 -0.00640
Cl7 0.00135 0.00093 -0.00040
Cl8 0.00048 -0.00056 0.00004
Ge1 -0.00006 -0.00079 -0.00028
Ge2 -0.00009 -0.00080 0.00047
Ge3 0.00006 0.00171 0.00088
Ge4 0.00087 -0.00572 -0.00084
Ge5 0.00121 -0.02263 -0.00611
Ge6 -0.00105 -0.00442 0.00252
Ge7 0.00014 0.00163 -0.00004
Ge8 0.00007 0.00041 -0.00058
Sr1 0.00278 0.07759 0.01466
Sr2 -0.00040 -0.00248 -0.00076
Sr3 0.00049 -0.00067 -0.00117
Sr4 -0.00682 -0.00255 0.00000
Sr5 -0.00011 -0.00013 0.00077
Sr6 0.00027 -0.00005 0.00076
Sr7 -0.00032 -0.00004 0.00009
Sr8 0.00007 -0.00016 0.00007
Sr9 -0.00037 0.00018 -0.00031
Sr10 -0.00222 0.00159 -0.00178
Sr11 0.00013 -0.00005 0.00082
Sr12 0.00012 -0.00037 -0.00030
Sr13 0.00015 0.00113 -0.00365
Sr14 -0.00014 0.00042 0.00061
Sr15 -0.00502 -0.00747 0.00300
Sr16 -0.00352 0.00157 -0.00736
Sr17 0.00496 0.00142 -0.00576
Sr18 0.00874 -0.01603 0.00546
Sr19 0.00188 -0.00835 0.00396
Sr20 0.00007 -0.00017 0.00001

Sr1 moved by -0.00001 0.00000 0.01500
Cl1 -0.00034 0.00067 0.00116
Cl2 0.00065 0.00024 -0.00126
Cl3 -0.00062 -0.00016 -0.00135
Cl4 0.00321 -0.00335 0.01509
Cl5 -0.00046 -0.00010 -0.00090
Cl6 0.00133 0.00618 0.00634
Cl7 -0.00018 -0.00041 0.00106
Cl8 0.00068 -0.00057 -0.00060
Ge1 0.00006 -0.00036 -0.00135
Ge2 -0.00010 -0.00149 -0.00055
Ge3 -0.00025 0.00143 0.00008
Ge4 0.00086 0.00125 0.00548
Ge5 -0.00019 0.00507 0.00751
Ge6 0.00003 -0.00314 0.00924
Ge7 0.00013 0.00107 -0.00063
Ge8 0.00004 0.00062 -0.00241
Sr1 -0.00672 -0.01421 -0.06496
Sr2 -0.00015 -0.00024 0.00021
Sr3 0.00031 0.00066 -0.00050
Sr4 -0.00043 -0.00053 -0.00190
Sr5 0.00002 0.00026 0.00166
Sr6 0.00160 -0.00084 0.00212
Sr7 -0.00221 -0.00086 0.00157
Sr8 0.00003 0.00007 0.00059
Sr9 -0.00033 -0.00002 0.00147
Sr10 0.00414 0.00231 -0.00016
Sr11 0.00012 -0.00031 0.00169
Sr12 0.00005 0.00021 -0.00149
Sr13 -0.00049 0.00312 0.00246
Sr14 -0.00006 0.00010 0.00165
Sr15 -0.00151 -0.00225 -0.00194
Sr16 0.00817 0.00654 0.01160
Sr17 -0.00986 0.00634 0.00891
Sr18 0.00089 -0.00237 -0.00255
Sr19 0.00183 -0.00497 -0.00053
Sr20 -0.00030 0.00005 0.00321

Sr1 moved by 0.00001 0.00000 -0.01500
Cl1 0.00138 -0.00028 -0.00090
Cl2 0.00037 0.00015 0.00100
Cl3 -0.00042 -0.00024 0.00110
Cl4 -0.00459 0.00323 -0.01616
Cl5 -0.00057 0.00049 0.00118
Cl6 -0.00242 -0.00600 -0.00669
Cl7 0.00121 0.00002 -0.00133
Cl8 0.00035 0.00018 0.00088
Ge1 -0.00011 -0.00106 0.00088
Ge2 0.00006 0.00008 0.00103
Ge3 0.00021 -0.00002 0.00041
Ge4 -0.00088 0.00015 -0.00592
Ge5 0.00022 -0.00644 -0.00801
Ge6 0.00000 0.00140 -0.00810
Ge7 -0.00009 0.00035 0.00111
Ge8 0.00000 0.00080 0.00195
Sr1 0.00696 0.01384 0.06690
Sr2 -0.00013 -0.00010 -0.00156
Sr3 -0.00005 -0.00032 -0.00085
Sr4 0.00067 0.00082 0.00326
Sr5 -0.00003 -0.00026 -0.00006
Sr6 -0.00161 0.00085 -0.00216
Sr7 0.00222 0.00087 -0.00320
Sr8 -0.00003 -0.00007 -0.00057
Sr9 -0.00005 0.00002 -0.00147
Sr10 -0.00455 -0.00233 0.00019
Sr11 0.00017 -0.00003 -0.00034
Sr12 0.00024 -0.00056 0.00014
Sr13 0.00020 -0.00282 -0.00385
Sr14 -0.00023 0.00025 -0.00030
Sr15 0.00151 0.00226 0.00193
Sr16 -0.00802 -0.00640 -0.01304
Sr17 0.00971 -0.00626 -0.00891
Sr18 -0.00093 0.00244 0.00411
Sr19 -0.00147 0.00504 0.00055
Sr20 0.00068 -0.00005 -0.00320

Sr5 moved by 0.00631 0.00000 0.01361
Cl1 0.00044 -0.00017 -0.00053
Cl2 -0.00218 0.00003 0.00381
Cl3 0.00524 0.00093 0.00613
Cl4 -0.00044 -0.00041 -0.00017
Cl5 -0.00037 -0.00067 -0.00004
Cl6 -0.00053 0.00023 -0.00092
Cl7 0.00041 0.00006 -0.00113
Cl8 0.00019 0.00029 0.00063
Ge1 0.00299 -0.00409 0.00436
Ge2 0.00326 -0.00078 0.00485
Ge3 -0.00002 0.00039 -0.00054
Ge4 0.00009 0.00062 -0.00131
Ge5 -0.00005 -0.00074 -0.00114
Ge6 0.00010 -0.00011 -0.00112
Ge7 0.00093 0.00077 0.00462
Ge8 0.00213 0.00055 0.00464
Sr1 -0.00026 -0.00009 0.00146
Sr2 -0.00046 0.00077 0.00240
Sr3 -0.00015 -0.00051 0.00056
Sr4 0.00011 0.00018 0.00144
Sr5 -0.02916 -0.00012 -0.04492
Sr6 0.00125 -0.00039 0.00063
Sr7 -0.00100 0.00059 -0.00168
Sr8 0.01356 0.00003 -0.00654
Sr9 0.00043 0.00341 0.00039
Sr10 0.00059 0.00029 0.00264
Sr11 -0.00132 -0.00074 -0.00272
Sr12 0.00701 -0.00765 0.01404
Sr13 -0.00686 0.00462 0.00707
Sr14 0.00139 0.00802 -0.00192
Sr15 0.00017 0.00001 0.00047
Sr16 -0.00031 0.00000 -0.00100
Sr17 0.00026 0.00002 -0.00023
Sr18 -0.00018 -0.00003 0.00168
Sr19 0.00005 -0.00021 0.00194
Sr20 0.00269 -0.00508 0.00217

Sr5 moved by -0.00631 0.00000 -0.01361
Cl1 0.00058 0.00058 0.00082
Cl2 0.00330 0.00038 -0.00409
Cl3 -0.00692 -0.00154 -0.00696
Cl4 -0.00058 0.00001 0.00046
Cl5 -0.00066 0.00107 0.00031
Cl6 -0.00049 0.00017 0.00065
Cl7 0.00062 -0.00045 0.00086
Cl8 0.00084 -0.00068 -0.00037
Ge1 -0.00301 0.00264 -0.00483
Ge2 -0.00302 -0.00041 -0.00405
Ge3 -0.00002 0.00103 0.00102
Ge4 -0.00013 0.00081 0.00084
Ge5 0.00009 -0.00068 0.00067
Ge6 -0.00006 -0.00131 0.00160
Ge7 -0.00093 0.00061 -0.00408
Ge8 -0.00206 0.00081 -0.00512
Sr1 -0.00003 -0.00024 -0.00011
Sr2 0.00017 -0.00112 -0.00379
Sr3 0.00045 0.00085 -0.00190
Sr4 0.00017 0.00015 -0.00009
Sr5 0.02932 0.00031 0.04636
Sr6 -0.00125 0.00040 -0.00064
Sr7 0.00101 -0.00060 0.00007
Sr8 -0.01347 -0.00001 0.00654
Sr9 -0.00082 -0.00341 -0.00037
Sr10 -0.00095 -0.00028 -0.00262
Sr11 0.00156 0.00031 0.00408
Sr12 -0.00659 0.00714 -0.01513
Sr13 0.00649 -0.00424 -0.00842
Sr14 -0.00162 -0.00765 0.00334
Sr15 -0.00017 -0.00002 -0.00045
Sr16 0.00031 0.00000 -0.00060
Sr17 -0.00026 -0.00002 0.00021
Sr18 0.00018 0.00003 -0.00007
Sr19 0.00033 0.00021 -0.00194
Sr20 -0.00238 0.00515 -0.00220

Sr5 moved by 0.00000 0.01500 0.00000
Cl1 0.00048 -0.00018 0.00056
Cl2 0.00178 0.00268 -0.00121
Cl3 0.00074 0.00228 0.00093
Cl4 -0.00054 -0.00057 -0.00029
Cl5 -0.00031 -0.00056 0.00033
Cl6 -0.00058 0.00071 -0.00009
Cl7 0.00044 0.00032 -0.00019
Cl8 0.00071 -0.00095 -0.00005
Ge1 -0.00572 0.00543 -0.00029
Ge2 0.00194 0.00366 0.00121
Ge3 -0.00006 0.00095 -0.00015
Ge4 -0.00004 0.00055 -0.00037
Ge5 0.00001 -0.00087 -0.00011
Ge6 -0.00002 -0.00047 0.00062
Ge7 0.00190 0.00500 -0.00061
Ge8 -0.00609 0.00746 -0.00016
Sr1 -0.00012 -0.00003 0.00094
Sr2 -0.00023 -0.00013 0.00020
Sr3 0.00007 0.00020 -0.00154
Sr4 0.00017 0.00030 0.00042
Sr5 -0.00050 -0.05386 0.00077
Sr6 -0.00188 0.00311 0.00000
Sr7 0.00141 0.00111 -0.00079
Sr8 -0.00015 -0.00602 -0.00002
Sr9 -0.00183 0.00036 0.00251
Sr10 0.00018 0.00027 0.00033
Sr11 0.00779 0.01585 -0.00175
Sr12 -0.00285 -0.00174 -0.00718
Sr13 -0.00312 -0.00146 0.00576
Sr14 0.00734 0.01599 0.00306
Sr15 -0.00005 -0.00025 0.00001
Sr16 0.00000 0.00026 -0.00080
Sr17 -0.00004 0.00023 -0.00001
Sr18 0.00007 -0.00026 0.00081
Sr19 0.00055 0.00026 -0.00032
Sr20 -0.00148 0.00035 -0.00252

Sr6 moved by 0.00631 0.00000 0.01361
Cl1 -0.00047 0.00098 0.00667
Cl2 0.00051 0.00075 -0.00083
Cl3 -0.00013 0.00003 -0.00055
Cl4 0.00349 -0.00168 0.00868
Cl5 -0.00056 0.00001 -0.00025
Cl6 -0.00065 0.00118 -0.00024
Cl7 0.00082 -0.00089 0.00037
Cl8 0.00075 -0.00037 -0.00051
Ge1 0.00853 -0.00507 0.00985
Ge2 0.00218 0.00060 0.00506
Ge3 -0.00024 0.00082 -0.00076
Ge4 -0.00003 0.00105 -0.00079
Ge5 -0.00005 -0.00126 -0.00130
Ge6 0.00013 -0.00064 -0.00039
Ge7 0.00029 0.00021 0.00524
Ge8 -0.00201 0.00204 0.00582
Sr1 0.00041 -0.00098 0.00331
Sr2 -0.00010 -0.00015 -0.00016
Sr3 0.00022 0.00009 -0.00014
Sr4 0.00007 0.00075 0.00194
Sr5 0.00125 -0.00079 0.00143
Sr6 -0.03313 0.00263 -0.05844
Sr7 0.01357 -0.00006 -0.00736
Sr8 -0.00119 -0.00044 0.00053
Sr9 -0.00032 0.00017 0.00135
Sr10 -0.00371 -0.00474 0.00281
Sr11 0.01115 0.00705 0.01281
Sr12 -0.00011 0.00041 -0.00308
Sr13 0.00238 -0.00464 -0.00181
Sr14 -0.00546 -0.00294 0.00466
Sr15 -0.00027 -0.00002 -0.00012
Sr16 0.00017 0.00002 -0.00034
Sr17 -0.00016 -0.00002 0.00026
Sr18 0.00026 0.00002 0.00059
Sr19 0.00217 0.00611 0.00483
Sr20 0.00026 -0.00024 0.00086

Sr6 moved by -0.00631 0.00000 -0.01361
Cl1 0.00136 -0.00053 -0.00618
Cl2 0.00053 -0.00035 0.00055
Cl3 -0.00091 -0.00042 0.00028
Cl4 -0.00403 0.00107 -0.00760
Cl5 -0.00046 0.00038 0.00052
Cl6 -0.00038 -0.00077 -0.00004
Cl7 0.00021 0.00049 -0.00064
Cl8 0.00027 -0.00002 0.00078
Ge1 -0.00907 0.00407 -0.01075
Ge2 -0.00222 -0.00201 -0.00459
Ge3 0.00019 0.00060 0.00123
Ge4 -0.00001 0.00037 0.00031
Ge5 0.00009 -0.00017 0.00080
Ge6 -0.00009 -0.00078 0.00085
Ge7 -0.00023 0.00122 -0.00475
Ge8 0.00208 -0.00063 -0.00630
Sr1 -0.00069 0.00063 -0.00193
Sr2 -0.00018 -0.00019 -0.00119
Sr3 0.00007 0.00025 -0.00121
Sr4 0.00022 -0.00041 -0.00058
Sr5 -0.00126 0.00080 0.00015
Sr6 0.03333 -0.00278 0.05792
Sr7 -0.01346 0.00007 0.00572
Sr8 0.00118 0.00043 -0.00052
Sr9 -0.00007 -0.00017 -0.00133
Sr10 0.00329 0.00470 -0.00278
Sr11 -0.01107 -0.00753 -0.01162
Sr12 0.00042 -0.00079 0.00170
Sr13 -0.00266 0.00494 0.00042
Sr14 0.00520 0.00330 -0.00326
Sr15 0.00027 0.00002 0.00014
Sr16 -0.00017 -0.00002 -0.00126
Sr17 0.00016 0.00002 -0.00028
Sr18 -0.00026 -0.00002 0.00102
Sr19 -0.00178 -0.00602 -0.00472
Sr20 0.00013 0.00023 -0.00085

Sr6 moved by 0.00000 0.01500 0.00000
Cl1 -0.00042 0.00251 0.00107
Cl2 0.00054 -0.00045 0.00012
Cl3 -0.00049 -0.00084 -0.00039
Cl4 -0.00143 0.00212 -0.00080
Cl5 -0.00064 0.00075 -0.00001
Cl6 -0.00045 -0.00056 -0.00027
Cl7 0.00058 -0.00094 0.00000
Cl8 0.00040 0.00036 0.00029
Ge1 -0.00611 0.00667 -0.00471
Ge2 0.00133 0.00075 0.00064
Ge3 0.00000 0.00051 0.00061
Ge4 -0.00007 0.00097 0.00010
Ge5 -0.00003 -0.00044 -0.00058
Ge6 0.00004 -0.00091 -0.00013
Ge7 0.00161 0.00250 -0.00013
Ge8 -0.00584 0.00796 0.00402
Sr1 -0.00022 -0.00012 -0.00017
Sr2 -0.00022 -0.00001 -0.00075
Sr3 0.00006 0.00033 -0.00061
Sr4 0.00006 0.00022 0.00152
Sr5 -0.00093 0.00311 0.00080
Sr6 0.00641 -0.03864 0.00011
Sr7 0.00005 -0.00602 -0.00081
Sr8 -0.00104 0.00614 -0.00002
Sr9 0.00018 0.00017 -0.00024
Sr10 0.00115 0.00086 -0.00477
Sr11 0.00509 -0.00159 0.00699
Sr12 -0.00316 0.00730 0.00160
Sr13 -0.00336 0.00757 -0.00291
Sr14 0.00479 -0.00131 -0.00561
Sr15 0.00005 0.00023 0.00001
Sr16 -0.00004 -0.00025 -0.00080
Sr17 0.00004 -0.00017 -0.00001
Sr18 -0.00004 0.00023 0.00081
Sr19 0.00153 0.00085 0.00481
Sr20 0.00057 0.00016 0.00024

Sr9 moved by 0.00958 0.01155 0.00001
Cl1 0.00055 0.00015 0.00013
Cl2 0.00108 0.00490 0.00112
Cl3 0.00077 0.00190 -0.00036
Cl4 -0.00043 -0.00017 0.00010
Cl5 0.00026 0.00199 0.00014
Cl6 -0.00050 0.00022 -0.00019
Cl7 0.00061 -0.00023 -0.00010
Cl8 0.00299 0.00491 0.00104
Ge1 0.00383 0.00332 -0.00760
Ge2 0.00020 -0.00083 -0.00020
Ge3 0.00175 0.00285 0.00089
Ge4 -0.00042 0.00068 -0.00065
Ge5 0.00032 -0.00059 -0.00020
Ge6 0.00003 -0.00172 0.00115
Ge7 0.00000 0.00099 -0.00010
Ge8 -0.00002 -0.00032 -0.00110
Sr1 -0.00002 -0.00019 0.00057
Sr2 0.00631 -0.00009 -0.00526
Sr3 -0.00083 0.00552 -0.00349
Sr4 0.00023 0.00038 0.00096
Sr5 0.00085 -0.00079 0.00375
Sr6 -0.00011 0.00037 0.00010
Sr7 0.00055 0.00044 -0.00134
Sr8 0.00006 0.00151 0.00654
Sr9 -0.02480 -0.03544 0.00257
Sr10 -0.00022 -0.00007 -0.00006
Sr11 0.00152 0.00733 -0.00418
Sr12 0.00044 -0.00012 -0.00103
Sr13 -0.00014 -0.00009 -0.00060
Sr14 0.00382 -0.00236 0.00169
Sr15 0.00001 -0.00011 0.00024
Sr16 0.00392 0.00132 0.00345
Sr17 -0.00238 -0.00017 0.00264
Sr18 0.00042 -0.00003 0.00092
Sr19 0.00028 0.00009 -0.00008
Sr20 -0.00093 0.00446 -0.00147

Sr9 moved by -0.00958 -0.01155 -0.00001
Cl1 0.00048 0.00024 0.00014
Cl2 -0.00012 -0.00406 -0.00127
Cl3 -0.00133 -0.00202 0.00022
Cl4 -0.00060 -0.00022 0.00017
Cl5 -0.00126 -0.00159 0.00013
Cl6 -0.00053 0.00018 -0.00008
Cl7 0.00042 -0.00016 -0.00017
Cl8 -0.00205 -0.00604 -0.00096
Ge1 -0.00385 -0.00469 0.00719
Ge2 -0.00024 -0.00059 0.00067
Ge3 -0.00178 -0.00144 -0.00032
Ge4 0.00037 0.00074 0.00018
Ge5 -0.00029 -0.00083 -0.00028
Ge6 0.00000 0.00030 -0.00065
Ge7 0.00004 0.00043 0.00057
Ge8 0.00006 0.00172 0.00061
Sr1 -0.00027 -0.00015 0.00078
Sr2 -0.00653 -0.00027 0.00384
Sr3 0.00110 -0.00521 0.00211
Sr4 0.00005 -0.00003 0.00041
Sr5 -0.00083 0.00078 -0.00214
Sr6 0.00010 -0.00036 -0.00012
Sr7 -0.00054 -0.00043 -0.00028
Sr8 -0.00008 -0.00151 -0.00647
Sr9 0.02410 0.03556 -0.00280
Sr10 -0.00016 0.00007 0.00006
Sr11 -0.00125 -0.00778 0.00564
Sr12 -0.00014 -0.00022 -0.00033
Sr13 -0.00015 0.00042 -0.00076
Sr14 -0.00416 0.00267 -0.00030
Sr15 -0.00002 0.00011 -0.00023
Sr16 -0.00397 -0.00134 -0.00513
Sr17 0.00239 0.00021 -0.00265
Sr18 -0.00041 0.00002 0.00070
Sr19 0.00010 -0.00009 0.00008
Sr20 0.00133 -0.00442 0.00148

Sr9 moved by -0.00001 0.00000 0.01500
Cl1 0.00045 0.00025 -0.00207
Cl2 0.00004 0.00126 0.00476
Cl3 -0.00097 -0.00121 0.00466
Cl4 -0.00039 -0.00028 -0.00185
Cl5 -0.00005 -0.00082 0.00490
Cl6 -0.00064 0.00011 -0.00212
Cl7 0.00058 -0.00014 -0.00235
Cl8 0.00097 0.00089 0.00502
Ge1 -0.00567 -0.00510 0.02438
Ge2 -0.00008 -0.00128 -0.00208
Ge3 0.00514 -0.00339 0.02343
Ge4 0.00005 0.00014 -0.00255
Ge5 -0.00065 -0.00081 -0.00276
Ge6 -0.00048 0.00018 0.00110
Ge7 0.00069 0.00062 -0.00229
Ge8 0.00052 0.00161 0.00062
Sr1 0.00004 0.00014 0.00214
Sr2 -0.00350 -0.00196 -0.00086
Sr3 0.00092 -0.00382 -0.00122
Sr4 0.00040 0.00019 0.00388
Sr5 -0.00216 0.00253 0.00221
Sr6 0.00056 -0.00023 0.00121
Sr7 -0.00082 -0.00033 0.00173
Sr8 0.00236 0.00484 0.00422
Sr9 0.00028 0.00353 -0.07945
Sr10 -0.00019 0.00007 0.00319
Sr11 -0.00064 -0.00417 0.00014
Sr12 -0.00012 -0.00017 0.00254
Sr13 -0.00033 0.00048 0.00079
Sr14 0.00328 -0.00163 0.00050
Sr15 -0.00059 -0.00025 0.00122
Sr16 0.00213 0.00251 0.00061
Sr17 -0.00233 0.00475 0.00413
Sr18 0.00081 -0.00032 0.00331
Sr19 0.00018 -0.00010 0.00305
Sr20 0.00019 0.00191 -0.00413
```

### The stretched cell

Its vectors, as rows in Å, are:

```
 7.6227   0.0000   0.0067
 0.0000   9.1121   0.0000
-0.0143   0.0000  16.2337
```

It returned this stress in GPa, positive in tension:

```
0.3816  0.0000  0.0000
0.0000  0.3802  0.0000
0.0000  0.0000  0.3812
```

So its pressure is -0.3800 GPa from the relaxed cell's -0.0010, at a volume +1.20% from it. The largest force left on an atom is 0.8 meV/Å. Its displaced cells returned these forces in eV/Å, with the shifts in Å:

```
at rest
Cl1 0.00050 0.00020 0.00010
Cl2 0.00050 0.00020 -0.00010
Cl3 -0.00050 -0.00020 -0.00010
Cl4 -0.00050 -0.00020 0.00010
Cl5 -0.00050 0.00020 0.00010
Cl6 -0.00050 0.00020 -0.00010
Cl7 0.00050 -0.00020 -0.00010
Cl8 0.00050 -0.00020 0.00010
Ge1 0.00004 -0.00067 -0.00019
Ge2 0.00004 -0.00067 0.00019
Ge3 0.00004 0.00067 0.00019
Ge4 0.00004 0.00067 -0.00019
Ge5 -0.00004 -0.00067 -0.00019
Ge6 -0.00004 -0.00067 0.00019
Ge7 -0.00004 0.00067 0.00019
Ge8 -0.00004 0.00067 -0.00019
Sr1 -0.00016 -0.00018 0.00072
Sr2 -0.00016 -0.00018 -0.00072
Sr3 0.00016 0.00018 -0.00072
Sr4 0.00016 0.00018 0.00072
Sr5 0.00000 0.00000 0.00079
Sr6 0.00000 0.00000 -0.00004
Sr7 0.00000 0.00000 -0.00079
Sr8 0.00000 0.00000 0.00004
Sr9 -0.00017 0.00000 0.00000
Sr10 -0.00017 0.00000 0.00000
Sr11 0.00016 -0.00018 0.00072
Sr12 0.00016 -0.00018 -0.00072
Sr13 -0.00016 0.00018 -0.00072
Sr14 -0.00016 0.00018 0.00072
Sr15 0.00000 0.00000 0.00004
Sr16 0.00000 0.00000 -0.00079
Sr17 0.00000 0.00000 -0.00004
Sr18 0.00000 0.00000 0.00079
Sr19 0.00017 0.00000 0.00000
Sr20 0.00017 0.00000 0.00000

Cl1 moved by 0.01500 0.00000 0.00001
Cl1 -0.02549 0.00800 0.00051
Cl2 0.00056 0.00016 0.00001
Cl3 -0.00050 -0.00010 0.00003
Cl4 0.00943 -0.00558 -0.00052
Cl5 -0.00049 0.00022 0.00019
Cl6 -0.00038 0.00017 0.00014
Cl7 -0.00083 -0.00006 -0.00001
Cl8 0.00044 -0.00017 0.00016
Ge1 0.00024 -0.00065 0.00032
Ge2 -0.00033 -0.00056 0.00060
Ge3 0.00034 0.00054 0.00003
Ge4 0.00002 0.00104 -0.00053
Ge5 0.00019 -0.00085 0.00048
Ge6 -0.00019 -0.00072 0.00041
Ge7 0.00224 0.00111 -0.00039
Ge8 0.00075 0.00076 -0.00026
Sr1 -0.00041 0.00000 -0.00016
Sr2 -0.00022 -0.00022 -0.00086
Sr3 0.00009 0.00021 -0.00081
Sr4 0.00256 -0.00021 -0.00273
Sr5 -0.00003 -0.00003 0.00073
Sr6 0.00315 -0.00078 -0.00207
Sr7 0.00278 0.00080 0.00266
Sr8 0.00045 0.00003 0.00023
Sr9 -0.00006 -0.00004 -0.00006
Sr10 0.00234 -0.00092 0.00037
Sr11 0.00008 -0.00018 0.00066
Sr12 0.00225 -0.00286 0.00101
Sr13 -0.00027 0.00100 -0.00004
Sr14 -0.00014 0.00015 0.00089
Sr15 0.00022 -0.00007 -0.00018
Sr16 -0.00016 0.00007 -0.00075
Sr17 0.00023 0.00012 0.00013
Sr18 -0.00022 -0.00020 0.00056
Sr19 0.00110 -0.00022 -0.00065
Sr20 0.00025 0.00004 -0.00012

Cl1 moved by -0.01500 0.00000 -0.00001
Cl1 0.02594 -0.00744 0.00016
Cl2 0.00042 0.00025 -0.00021
Cl3 -0.00049 -0.00031 -0.00024
Cl4 -0.01011 0.00498 0.00072
Cl5 -0.00050 0.00019 0.00001
Cl6 -0.00062 0.00024 -0.00034
Cl7 0.00182 -0.00041 -0.00022
Cl8 0.00055 -0.00024 0.00004
Ge1 -0.00015 -0.00068 -0.00069
Ge2 0.00043 -0.00076 -0.00019
Ge3 -0.00026 0.00080 0.00035
Ge4 0.00007 0.00030 0.00013
Ge5 -0.00026 -0.00049 -0.00083
Ge6 0.00011 -0.00062 -0.00003
Ge7 -0.00232 0.00025 0.00073
Ge8 -0.00084 0.00058 -0.00014
Sr1 0.00009 -0.00035 0.00157
Sr2 -0.00011 -0.00014 -0.00058
Sr3 0.00023 0.00014 -0.00062
Sr4 -0.00221 0.00058 0.00417
Sr5 0.00002 0.00004 0.00085
Sr6 -0.00304 0.00073 0.00178
Sr7 -0.00309 -0.00091 -0.00456
Sr8 -0.00043 -0.00003 -0.00015
Sr9 -0.00027 0.00004 0.00007
Sr10 -0.00268 0.00092 -0.00037
Sr11 0.00024 -0.00018 0.00077
Sr12 -0.00190 0.00251 -0.00244
Sr13 -0.00006 -0.00063 -0.00139
Sr14 -0.00019 0.00021 0.00055
Sr15 -0.00021 0.00006 0.00027
Sr16 0.00015 -0.00007 -0.00083
Sr17 -0.00022 -0.00012 -0.00021
Sr18 0.00021 0.00019 0.00103
Sr19 -0.00039 0.00041 0.00072
Sr20 0.00008 -0.00004 0.00013

Cl1 moved by 0.00000 0.01500 0.00000
Cl1 0.00821 -0.04710 -0.00202
Cl2 0.00045 0.00034 -0.00004
Cl3 -0.00040 0.00003 -0.00003
Cl4 -0.00575 0.00118 0.00028
Cl5 -0.00051 0.00014 0.00003
Cl6 -0.00045 0.00080 -0.00011
Cl7 0.00031 0.01159 0.00576
Cl8 0.00046 -0.00037 -0.00008
Ge1 0.00012 -0.00065 -0.00114
Ge2 0.00142 0.00618 0.00373
Ge3 0.00003 0.00108 0.00052
Ge4 0.00012 0.00182 -0.00211
Ge5 0.00013 -0.00106 0.00050
Ge6 0.00008 -0.00044 0.00008
Ge7 0.00062 0.00208 -0.00097
Ge8 -0.00007 0.00074 0.00005
Sr1 -0.00018 0.00008 0.00116
Sr2 -0.00016 -0.00043 -0.00076
Sr3 0.00011 0.00001 -0.00065
Sr4 -0.00063 0.00300 0.00349
Sr5 -0.00071 -0.00039 0.00070
Sr6 -0.00059 0.00228 0.00087
Sr7 0.00091 0.00246 -0.00037
Sr8 0.00096 -0.00063 -0.00014
Sr9 -0.00018 -0.00006 0.00007
Sr10 -0.00064 0.00445 -0.00061
Sr11 0.00012 0.00073 0.00044
Sr12 -0.00333 0.01064 -0.00632
Sr13 -0.00052 -0.00092 -0.00092
Sr14 -0.00021 0.00055 0.00110
Sr15 -0.00033 -0.00074 -0.00088
Sr16 -0.00035 0.00052 -0.00067
Sr17 0.00044 0.00055 -0.00005
Sr18 0.00046 -0.00075 0.00005
Sr19 -0.00013 0.00225 -0.00106
Sr20 0.00017 0.00003 0.00009

Cl1 moved by 0.00000 -0.01500 0.00000
Cl1 -0.00724 0.04721 0.00237
Cl2 0.00054 0.00007 -0.00016
Cl3 -0.00060 -0.00044 -0.00017
Cl4 0.00480 -0.00157 -0.00009
Cl5 -0.00048 0.00027 0.00017
Cl6 -0.00052 -0.00040 -0.00009
Cl7 0.00067 -0.01169 -0.00575
Cl8 0.00053 -0.00004 0.00028
Ge1 -0.00003 -0.00069 0.00077
Ge2 -0.00135 -0.00755 -0.00342
Ge3 0.00005 0.00025 -0.00014
Ge4 -0.00004 -0.00046 0.00176
Ge5 -0.00021 -0.00028 -0.00088
Ge6 -0.00016 -0.00090 0.00031
Ge7 -0.00070 -0.00076 0.00135
Ge8 -0.00001 0.00061 -0.00043
Sr1 -0.00015 -0.00044 0.00027
Sr2 -0.00016 0.00007 -0.00068
Sr3 0.00021 0.00035 -0.00078
Sr4 0.00094 -0.00267 -0.00205
Sr5 0.00071 0.00039 0.00089
Sr6 0.00061 -0.00228 -0.00098
Sr7 -0.00093 -0.00246 -0.00124
Sr8 -0.00097 0.00063 0.00024
Sr9 -0.00015 0.00006 -0.00007
Sr10 0.00044 -0.00535 0.00084
Sr11 0.00020 -0.00110 0.00100
Sr12 0.00339 -0.01013 0.00435
Sr13 0.00020 0.00128 -0.00051
Sr14 -0.00011 -0.00019 0.00034
Sr15 0.00033 0.00075 0.00095
Sr16 0.00035 -0.00052 -0.00092
Sr17 -0.00044 -0.00055 -0.00004
Sr18 -0.00045 0.00075 0.00152
Sr19 0.00059 -0.00218 0.00109
Sr20 0.00016 -0.00003 -0.00009

Cl1 moved by -0.00001 0.00000 0.01500
Cl1 0.00094 -0.00214 -0.04762
Cl2 0.00038 0.00015 0.00140
Cl3 -0.00036 -0.00014 0.00115
Cl4 0.00010 -0.00038 -0.00178
Cl5 -0.00058 0.00013 0.00133
Cl6 -0.00026 0.00022 -0.00120
Cl7 0.00039 0.00556 0.00047
Cl8 0.00056 -0.00003 0.00157
Ge1 0.00063 -0.00110 0.00366
Ge2 0.00019 0.00093 0.00107
Ge3 0.00043 0.00103 0.00292
Ge4 0.00005 -0.00139 0.00209
Ge5 -0.00059 -0.00048 -0.00002
Ge6 -0.00039 -0.00045 0.00137
Ge7 -0.00028 -0.00005 -0.00066
Ge8 -0.00021 0.00183 0.00143
Sr1 0.00037 0.00011 0.00173
Sr2 -0.00001 -0.00023 -0.00183
Sr3 0.00011 0.00005 -0.00193
Sr4 -0.00251 0.00127 0.01472
Sr5 -0.00045 0.00046 0.00025
Sr6 -0.00127 0.00062 0.00676
Sr7 0.00180 0.00063 0.00384
Sr8 0.00035 -0.00024 -0.00056
Sr9 -0.00017 0.00004 -0.00220
Sr10 -0.00039 -0.00100 0.00481
Sr11 0.00030 -0.00050 -0.00027
Sr12 0.00213 -0.00533 0.00546
Sr13 -0.00041 0.00046 0.00044
Sr14 -0.00071 0.00008 -0.00001
Sr15 -0.00071 0.00015 0.00026
Sr16 0.00026 -0.00006 -0.00176
Sr17 -0.00030 -0.00017 -0.00059
Sr18 0.00079 0.00020 0.00098
Sr19 -0.00032 -0.00029 0.00469
Sr20 0.00015 0.00004 -0.00195

Cl1 moved by 0.00001 0.00000 -0.01500
Cl1 0.00043 0.00229 0.04750
Cl2 0.00061 0.00027 -0.00159
Cl3 -0.00063 -0.00027 -0.00134
Cl4 -0.00116 0.00000 0.00198
Cl5 -0.00041 0.00027 -0.00112
Cl6 -0.00074 0.00019 0.00099
Cl7 0.00061 -0.00594 -0.00070
Cl8 0.00043 -0.00038 -0.00136
Ge1 -0.00056 -0.00022 -0.00409
Ge2 -0.00011 -0.00227 -0.00068
Ge3 -0.00034 0.00032 -0.00251
Ge4 0.00003 0.00269 -0.00246
Ge5 0.00049 -0.00085 -0.00037
Ge6 0.00030 -0.00088 -0.00099
Ge7 0.00020 0.00138 0.00106
Ge8 0.00013 -0.00050 -0.00181
Sr1 -0.00069 -0.00047 -0.00029
Sr2 -0.00030 -0.00013 0.00040
Sr3 0.00021 0.00030 0.00050
Sr4 0.00252 -0.00069 -0.01209
Sr5 0.00045 -0.00047 0.00132
Sr6 0.00162 -0.00078 -0.00741
Sr7 -0.00211 -0.00074 -0.00568
Sr8 -0.00035 0.00024 0.00064
Sr9 -0.00017 -0.00003 0.00219
Sr10 0.00007 0.00096 -0.00478
Sr11 0.00002 0.00014 0.00169
Sr12 -0.00188 0.00523 -0.00696
Sr13 0.00010 -0.00010 -0.00188
Sr14 0.00039 0.00028 0.00143
Sr15 0.00071 -0.00015 -0.00017
Sr16 -0.00025 0.00006 0.00017
Sr17 0.00029 0.00017 0.00051
Sr18 -0.00079 -0.00020 0.00061
Sr19 0.00069 0.00031 -0.00465
Sr20 0.00018 -0.00005 0.00195

Ge1 moved by 0.01500 0.00000 0.00001
Cl1 0.00069 0.00028 0.00069
Cl2 0.00012 0.00159 -0.00025
Cl3 0.00179 0.00047 -0.00035
Cl4 0.00030 -0.00023 0.00027
Cl5 -0.00027 0.00003 0.00063
Cl6 -0.00065 0.00008 -0.00044
Cl7 0.00080 -0.00020 -0.00049
Cl8 0.00047 -0.00029 0.00011
Ge1 -0.04099 0.00353 0.00192
Ge2 -0.00106 -0.00103 0.00042
Ge3 -0.00032 0.00081 -0.00075
Ge4 0.00005 0.00060 -0.00030
Ge5 -0.00018 -0.00063 -0.00045
Ge6 -0.00010 -0.00057 0.00020
Ge7 0.00808 -0.00037 -0.00109
Ge8 0.00432 0.00165 -0.00086
Sr1 -0.00015 -0.00014 0.00079
Sr2 -0.00034 -0.00012 -0.00063
Sr3 0.00017 0.00007 -0.00060
Sr4 0.00014 0.00012 0.00068
Sr5 0.00560 -0.00501 0.00126
Sr6 0.00741 -0.00539 0.00534
Sr7 0.00462 0.00165 -0.00169
Sr8 0.00239 0.00068 -0.00109
Sr9 0.00424 0.00125 -0.00496
Sr10 -0.00030 0.00040 0.00006
Sr11 0.00313 0.00102 0.00094
Sr12 0.00190 -0.00125 -0.00072
Sr13 0.00059 0.00026 -0.00049
Sr14 -0.00290 0.00092 0.00131
Sr15 -0.00012 -0.00002 0.00022
Sr16 0.00008 0.00004 -0.00074
Sr17 -0.00010 0.00004 0.00000
Sr18 0.00004 0.00002 0.00089
Sr19 0.00040 -0.00024 0.00065
Sr20 0.00014 -0.00004 -0.00049

Ge1 moved by -0.01500 0.00000 -0.00001
Cl1 0.00029 0.00013 -0.00051
Cl2 0.00087 -0.00118 0.00006
Cl3 -0.00278 -0.00085 0.00013
Cl4 -0.00129 -0.00018 -0.00007
Cl5 -0.00072 0.00037 -0.00045
Cl6 -0.00035 0.00033 0.00024
Cl7 0.00019 -0.00021 0.00028
Cl8 0.00052 -0.00013 0.00009
Ge1 0.04132 -0.00487 -0.00245
Ge2 0.00113 -0.00033 -0.00005
Ge3 0.00040 0.00053 0.00113
Ge4 0.00004 0.00074 -0.00009
Ge5 0.00010 -0.00071 0.00007
Ge6 0.00001 -0.00077 0.00018
Ge7 -0.00815 0.00172 0.00148
Ge8 -0.00439 -0.00034 0.00049
Sr1 -0.00018 -0.00022 0.00064
Sr2 0.00002 -0.00024 -0.00079
Sr3 0.00015 0.00029 -0.00084
Sr4 0.00018 0.00024 0.00075
Sr5 -0.00572 0.00525 0.00029
Sr6 -0.00712 0.00511 -0.00513
Sr7 -0.00470 -0.00174 0.00023
Sr8 -0.00225 -0.00051 0.00120
Sr9 -0.00458 -0.00124 0.00489
Sr10 -0.00002 -0.00040 -0.00005
Sr11 -0.00282 -0.00134 0.00050
Sr12 -0.00155 0.00088 -0.00073
Sr13 -0.00091 0.00010 -0.00095
Sr14 0.00209 -0.00062 -0.00001
Sr15 0.00013 0.00002 -0.00013
Sr16 -0.00008 -0.00004 -0.00084
Sr17 0.00010 -0.00004 -0.00008
Sr18 -0.00004 -0.00002 0.00070
Sr19 -0.00006 0.00024 -0.00065
Sr20 0.00020 0.00003 0.00049

Ge1 moved by 0.00000 0.01500 0.00000
Cl1 0.00051 0.00023 -0.00035
Cl2 0.00061 0.00708 -0.00173
Cl3 -0.00006 0.00121 -0.00082
Cl4 -0.00040 -0.00014 -0.00106
Cl5 -0.00031 -0.00018 0.00029
Cl6 -0.00044 0.00043 -0.00031
Cl7 0.00062 0.00021 0.00026
Cl8 0.00013 0.00095 0.00214
Ge1 0.00433 -0.07227 0.00294
Ge2 -0.00031 0.00686 -0.00095
Ge3 -0.00009 0.00086 -0.00058
Ge4 0.00011 0.00072 -0.00026
Ge5 -0.00008 -0.00088 -0.00019
Ge6 -0.00014 -0.00028 0.00029
Ge7 -0.00109 -0.00064 0.00187
Ge8 0.00095 0.00616 -0.00022
Sr1 -0.00012 -0.00009 0.00105
Sr2 -0.00003 -0.00010 0.00004
Sr3 0.00025 -0.00073 -0.00036
Sr4 0.00017 0.00047 0.00081
Sr5 -0.00366 0.00592 -0.00096
Sr6 -0.00313 0.00678 -0.00257
Sr7 -0.00029 0.00410 -0.00039
Sr8 0.00023 0.00092 -0.00105
Sr9 0.00123 0.00402 -0.00385
Sr10 -0.00023 -0.00007 0.00055
Sr11 0.00220 0.02028 0.00592
Sr12 -0.00010 0.00336 0.00121
Sr13 -0.00040 -0.00077 0.00003
Sr14 -0.00071 0.00648 0.00015
Sr15 -0.00022 -0.00020 0.00007
Sr16 -0.00032 0.00024 -0.00130
Sr17 0.00024 0.00027 -0.00052
Sr18 0.00016 -0.00016 0.00083
Sr19 0.00029 0.00025 -0.00010
Sr20 0.00012 -0.00128 -0.00089

Ge1 moved by 0.00000 -0.01500 0.00000
Cl1 0.00048 0.00019 0.00054
Cl2 0.00040 -0.00665 0.00147
Cl3 -0.00093 -0.00163 0.00061
Cl4 -0.00059 -0.00027 0.00127
Cl5 -0.00068 0.00060 -0.00008
Cl6 -0.00055 -0.00002 0.00012
Cl7 0.00037 -0.00062 -0.00045
Cl8 0.00086 -0.00134 -0.00194
Ge1 -0.00408 0.07155 -0.00340
Ge2 0.00039 -0.00819 0.00136
Ge3 0.00018 0.00047 0.00098
Ge4 -0.00003 0.00062 -0.00012
Ge5 0.00000 -0.00046 -0.00019
Ge6 0.00005 -0.00106 0.00009
Ge7 0.00101 0.00197 -0.00150
Ge8 -0.00104 -0.00478 -0.00015
Sr1 -0.00021 -0.00027 0.00038
Sr2 -0.00029 -0.00025 -0.00147
Sr3 0.00008 0.00109 -0.00105
Sr4 0.00015 -0.00011 0.00062
Sr5 0.00327 -0.00537 0.00251
Sr6 0.00334 -0.00688 0.00267
Sr7 0.00021 -0.00416 -0.00109
Sr8 -0.00001 -0.00063 0.00118
Sr9 -0.00158 -0.00407 0.00388
Sr10 -0.00010 0.00006 -0.00055
Sr11 -0.00201 -0.02202 -0.00490
Sr12 0.00041 -0.00366 -0.00250
Sr13 0.00008 0.00113 -0.00147
Sr14 0.00042 -0.00611 0.00130
Sr15 0.00022 0.00020 0.00001
Sr16 0.00032 -0.00025 -0.00029
Sr17 -0.00024 -0.00027 0.00043
Sr18 -0.00016 0.00017 0.00075
Sr19 0.00004 -0.00025 0.00009
Sr20 0.00020 0.00127 0.00090

Ge1 moved by -0.00001 0.00000 0.01500
Cl1 0.00100 -0.00076 0.00400
Cl2 0.00010 -0.00335 0.00078
Cl3 -0.00106 -0.00137 -0.00095
Cl4 -0.00044 -0.00045 0.00172
Cl5 -0.00115 0.00090 0.00028
Cl6 -0.00028 0.00032 0.00108
Cl7 0.00066 0.00013 0.00262
Cl8 0.00017 0.00172 0.00236
Ge1 0.00210 0.00244 -0.06816
Ge2 -0.00019 0.00048 -0.00149
Ge3 0.00097 -0.00011 0.00432
Ge4 -0.00006 0.00074 0.00151
Ge5 0.00022 -0.00067 0.00155
Ge6 -0.00004 -0.00077 0.00053
Ge7 -0.00134 0.00236 0.00027
Ge8 0.00064 0.00071 -0.00415
Sr1 -0.00027 -0.00015 -0.00036
Sr2 -0.00043 0.00004 -0.00147
Sr3 -0.00024 0.00045 -0.00154
Sr4 0.00028 -0.00017 -0.00145
Sr5 -0.00031 -0.00007 0.00600
Sr6 0.00437 -0.00379 0.00839
Sr7 0.00005 -0.00078 0.00395
Sr8 0.00013 -0.00051 0.00542
Sr9 -0.00576 -0.00388 0.02134
Sr10 -0.00015 0.00056 -0.00226
Sr11 0.00050 0.00550 0.00842
Sr12 0.00019 0.00178 0.00744
Sr13 0.00016 -0.00049 -0.00086
Sr14 -0.00132 -0.00041 0.00626
Sr15 0.00045 0.00037 -0.00082
Sr16 -0.00067 -0.00038 -0.00193
Sr17 0.00059 -0.00032 -0.00088
Sr18 -0.00023 0.00014 -0.00026
Sr19 -0.00016 -0.00017 -0.00247
Sr20 0.00154 -0.00002 0.00084

Ge1 moved by 0.00001 0.00000 -0.01500
Cl1 0.00000 0.00115 -0.00375
Cl2 0.00090 0.00379 -0.00097
Cl3 0.00006 0.00096 0.00077
Cl4 -0.00056 0.00004 -0.00152
Cl5 0.00016 -0.00049 -0.00007
Cl6 -0.00071 0.00009 -0.00128
Cl7 0.00034 -0.00054 -0.00281
Cl8 0.00083 -0.00215 -0.00218
Ge1 -0.00248 -0.00391 0.06810
Ge2 0.00027 -0.00182 0.00183
Ge3 -0.00090 0.00145 -0.00395
Ge4 0.00014 0.00060 -0.00190
Ge5 -0.00030 -0.00067 -0.00194
Ge6 -0.00005 -0.00057 -0.00015
Ge7 0.00125 -0.00102 0.00007
Ge8 -0.00072 0.00064 0.00377
Sr1 -0.00006 -0.00021 0.00179
Sr2 0.00011 -0.00040 0.00004
Sr3 0.00056 -0.00009 0.00011
Sr4 0.00004 0.00053 0.00287
Sr5 0.00032 0.00004 -0.00441
Sr6 -0.00414 0.00360 -0.00831
Sr7 -0.00022 0.00061 -0.00532
Sr8 -0.00013 0.00051 -0.00534
Sr9 0.00587 0.00413 -0.02262
Sr10 -0.00018 -0.00056 0.00228
Sr11 -0.00018 -0.00589 -0.00695
Sr12 0.00008 -0.00184 -0.00828
Sr13 -0.00048 0.00086 -0.00056
Sr14 0.00101 0.00078 -0.00483
Sr15 -0.00045 -0.00038 0.00090
Sr16 0.00068 0.00039 0.00036
Sr17 -0.00059 0.00032 0.00080
Sr18 0.00023 -0.00014 0.00184
Sr19 0.00048 0.00017 0.00248
Sr20 -0.00122 0.00003 -0.00086

Sr1 moved by 0.01500 0.00000 0.00001
Cl1 0.00024 0.00019 0.00063
Cl2 0.00044 0.00021 -0.00025
Cl3 -0.00056 -0.00025 -0.00015
Cl4 0.00190 -0.00099 0.00259
Cl5 -0.00057 0.00024 -0.00004
Cl6 0.00160 0.00357 0.00192
Cl7 0.00039 0.00016 0.00016
Cl8 0.00052 -0.00016 -0.00046
Ge1 0.00006 -0.00062 -0.00030
Ge2 -0.00014 -0.00054 0.00047
Ge3 0.00080 0.00090 -0.00013
Ge4 -0.00218 0.00122 -0.00132
Ge5 0.00295 -0.00282 -0.00054
Ge6 0.00170 -0.00041 0.00025
Ge7 -0.00003 0.00076 -0.00022
Ge8 -0.00006 0.00068 -0.00031
Sr1 -0.03123 -0.00299 -0.00555
Sr2 -0.00013 0.00009 -0.00071
Sr3 -0.00026 -0.00014 -0.00055
Sr4 0.00751 0.00717 0.00129
Sr5 -0.00020 0.00002 0.00074
Sr6 0.00059 -0.00008 0.00033
Sr7 -0.00075 -0.00008 -0.00078
Sr8 0.00016 -0.00009 0.00006
Sr9 -0.00005 0.00008 0.00019
Sr10 0.00746 0.00143 0.00305
Sr11 0.00003 -0.00019 0.00074
Sr12 0.00000 -0.00021 -0.00080
Sr13 -0.00072 0.00048 -0.00034
Sr14 -0.00021 0.00018 0.00080
Sr15 0.00265 0.00297 -0.00140
Sr16 0.00012 0.00289 0.00645
Sr17 0.00691 -0.00475 -0.00871
Sr18 0.00002 -0.00732 0.00240
Sr19 0.00055 -0.00148 0.00074
Sr20 0.00048 -0.00013 -0.00027

Sr1 moved by -0.01500 0.00000 -0.00001
Cl1 0.00074 0.00022 -0.00042
Cl2 0.00055 0.00020 0.00004
Cl3 -0.00043 -0.00016 -0.00005
Cl4 -0.00286 0.00058 -0.00242
Cl5 -0.00042 0.00017 0.00024
Cl6 -0.00255 -0.00315 -0.00211
Cl7 0.00060 -0.00056 -0.00035
Cl8 0.00047 -0.00025 0.00065
Ge1 0.00003 -0.00071 -0.00009
Ge2 0.00022 -0.00080 -0.00007
Ge3 -0.00071 0.00043 0.00050
Ge4 0.00280 0.00008 0.00100
Ge5 -0.00300 0.00140 0.00014
Ge6 -0.00175 -0.00092 0.00011
Ge7 -0.00005 0.00059 0.00059
Ge8 -0.00003 0.00066 -0.00007
Sr1 0.03026 0.00265 0.00689
Sr2 -0.00019 -0.00044 -0.00072
Sr3 0.00060 0.00050 -0.00088
Sr4 -0.00713 -0.00665 0.00014
Sr5 0.00019 -0.00003 0.00085
Sr6 -0.00058 0.00008 -0.00040
Sr7 0.00074 0.00008 -0.00080
Sr8 -0.00015 0.00008 0.00003
Sr9 -0.00028 -0.00008 -0.00019
Sr10 -0.00779 -0.00149 -0.00315
Sr11 0.00029 -0.00017 0.00069
Sr12 0.00032 -0.00015 -0.00064
Sr13 0.00039 -0.00012 -0.00108
Sr14 -0.00012 0.00018 0.00064
Sr15 -0.00261 -0.00303 0.00150
Sr16 -0.00020 -0.00289 -0.00802
Sr17 -0.00689 0.00481 0.00874
Sr18 -0.00011 0.00730 -0.00081
Sr19 -0.00020 0.00148 -0.00074
Sr20 -0.00014 0.00013 0.00026

Sr1 moved by 0.00000 0.01500 0.00000
Cl1 0.00067 0.00047 0.00039
Cl2 0.00046 -0.00004 -0.00005
Cl3 -0.00046 -0.00037 -0.00022
Cl4 -0.00088 0.00263 -0.00086
Cl5 -0.00049 0.00112 -0.00022
Cl6 0.00206 0.01015 0.00494
Cl7 -0.00031 -0.00131 0.00018
Cl8 0.00053 0.00017 0.00020
Ge1 0.00008 -0.00058 -0.00016
Ge2 0.00011 -0.00060 -0.00003
Ge3 -0.00004 -0.00028 -0.00049
Ge4 -0.00073 0.00697 0.00041
Ge5 -0.00128 0.02121 0.00573
Ge6 0.00103 0.00282 -0.00155
Ge7 -0.00015 -0.00024 0.00046
Ge8 -0.00010 0.00096 0.00016
Sr1 -0.00286 -0.07448 -0.01303
Sr2 0.00010 0.00217 -0.00060
Sr3 -0.00016 0.00103 -0.00020
Sr4 0.00710 0.00284 0.00143
Sr5 0.00011 0.00014 0.00082
Sr6 -0.00025 0.00004 -0.00077
Sr7 0.00029 0.00002 -0.00166
Sr8 -0.00008 0.00017 -0.00001
Sr9 0.00001 -0.00018 0.00032
Sr10 0.00186 -0.00147 0.00166
Sr11 0.00017 -0.00030 0.00058
Sr12 0.00019 0.00002 -0.00111
Sr13 -0.00046 -0.00072 0.00225
Sr14 -0.00016 -0.00007 0.00081
Sr15 0.00465 0.00694 -0.00279
Sr16 0.00346 -0.00159 0.00557
Sr17 -0.00477 -0.00142 0.00546
Sr18 -0.00842 0.01544 -0.00369
Sr19 -0.00155 0.00817 -0.00391
Sr20 0.00028 0.00016 0.00001

Sr1 moved by 0.00000 -0.01500 0.00000
Cl1 0.00032 -0.00005 -0.00019
Cl2 0.00053 0.00045 -0.00015
Cl3 -0.00053 -0.00004 0.00003
Cl4 -0.00009 -0.00304 0.00110
Cl5 -0.00049 -0.00071 0.00042
Cl6 -0.00330 -0.01063 -0.00564
Cl7 0.00132 0.00090 -0.00038
Cl8 0.00047 -0.00057 0.00000
Ge1 0.00000 -0.00076 -0.00022
Ge2 -0.00002 -0.00075 0.00041
Ge3 0.00012 0.00162 0.00086
Ge4 0.00081 -0.00561 -0.00078
Ge5 0.00109 -0.02109 -0.00567
Ge6 -0.00110 -0.00420 0.00207
Ge7 0.00007 0.00158 -0.00007
Ge8 0.00002 0.00038 -0.00054
Sr1 0.00277 0.07379 0.01434
Sr2 -0.00042 -0.00249 -0.00085
Sr3 0.00048 -0.00066 -0.00122
Sr4 -0.00672 -0.00246 0.00001
Sr5 -0.00011 -0.00014 0.00076
Sr6 0.00026 -0.00005 0.00070
Sr7 -0.00030 -0.00003 0.00009
Sr8 0.00008 -0.00017 0.00010
Sr9 -0.00034 0.00018 -0.00031
Sr10 -0.00218 0.00151 -0.00164
Sr11 0.00015 -0.00006 0.00086
Sr12 0.00013 -0.00038 -0.00032
Sr13 0.00014 0.00110 -0.00369
Sr14 -0.00016 0.00043 0.00062
Sr15 -0.00473 -0.00701 0.00293
Sr16 -0.00348 0.00152 -0.00719
Sr17 0.00479 0.00136 -0.00558
Sr18 0.00856 -0.01565 0.00535
Sr19 0.00184 -0.00810 0.00383
Sr20 0.00005 -0.00016 0.00000

Sr1 moved by -0.00001 0.00000 0.01500
Cl1 -0.00036 0.00065 0.00111
Cl2 0.00064 0.00024 -0.00121
Cl3 -0.00059 -0.00015 -0.00130
Cl4 0.00279 -0.00286 0.01290
Cl5 -0.00044 -0.00008 -0.00087
Cl6 0.00119 0.00543 0.00608
Cl7 -0.00018 -0.00041 0.00106
Cl8 0.00067 -0.00058 -0.00061
Ge1 0.00012 -0.00034 -0.00126
Ge2 -0.00004 -0.00142 -0.00056
Ge3 -0.00019 0.00142 0.00005
Ge4 0.00071 0.00123 0.00537
Ge5 -0.00027 0.00477 0.00748
Ge6 -0.00005 -0.00267 0.00836
Ge7 0.00008 0.00101 -0.00063
Ge8 -0.00001 0.00058 -0.00235
Sr1 -0.00606 -0.01387 -0.06077
Sr2 -0.00017 -0.00031 0.00014
Sr3 0.00032 0.00069 -0.00056
Sr4 -0.00043 -0.00055 -0.00174
Sr5 0.00003 0.00025 0.00163
Sr6 0.00160 -0.00084 0.00208
Sr7 -0.00218 -0.00086 0.00152
Sr8 0.00001 0.00007 0.00061
Sr9 -0.00030 -0.00003 0.00143
Sr10 0.00409 0.00213 -0.00032
Sr11 0.00014 -0.00032 0.00171
Sr12 0.00008 0.00021 -0.00152
Sr13 -0.00054 0.00313 0.00244
Sr14 -0.00008 0.00009 0.00164
Sr15 -0.00141 -0.00211 -0.00185
Sr16 0.00796 0.00643 0.01136
Sr17 -0.00943 0.00606 0.00850
Sr18 0.00088 -0.00231 -0.00244
Sr19 0.00174 -0.00477 -0.00059
Sr20 -0.00031 0.00007 0.00311

Sr1 moved by 0.00001 0.00000 -0.01500
Cl1 0.00136 -0.00025 -0.00092
Cl2 0.00035 0.00017 0.00102
Cl3 -0.00040 -0.00028 0.00112
Cl4 -0.00410 0.00269 -0.01392
Cl5 -0.00055 0.00048 0.00109
Cl6 -0.00224 -0.00522 -0.00634
Cl7 0.00117 0.00000 -0.00126
Cl8 0.00032 0.00017 0.00082
Ge1 -0.00004 -0.00101 0.00089
Ge2 0.00012 0.00009 0.00095
Ge3 0.00028 -0.00009 0.00035
Ge4 -0.00060 0.00009 -0.00572
Ge5 0.00018 -0.00605 -0.00788
Ge6 -0.00004 0.00104 -0.00736
Ge7 -0.00016 0.00032 0.00102
Ge8 -0.00008 0.00076 0.00198
Sr1 0.00622 0.01348 0.06268
Sr2 -0.00015 -0.00006 -0.00156
Sr3 -0.00002 -0.00033 -0.00087
Sr4 0.00071 0.00086 0.00317
Sr5 -0.00004 -0.00026 -0.00006
Sr6 -0.00160 0.00085 -0.00218
Sr7 0.00220 0.00087 -0.00313
Sr8 -0.00001 -0.00007 -0.00053
Sr9 -0.00003 0.00004 -0.00144
Sr10 -0.00445 -0.00215 0.00036
Sr11 0.00018 -0.00004 -0.00028
Sr12 0.00024 -0.00058 0.00009
Sr13 0.00021 -0.00281 -0.00391
Sr14 -0.00024 0.00027 -0.00022
Sr15 0.00142 0.00212 0.00191
Sr16 -0.00781 -0.00629 -0.01278
Sr17 0.00929 -0.00598 -0.00857
Sr18 -0.00091 0.00239 0.00397
Sr19 -0.00143 0.00484 0.00060
Sr20 0.00064 -0.00007 -0.00310

Sr5 moved by 0.00636 0.00000 0.01358
Cl1 0.00043 -0.00017 -0.00057
Cl2 -0.00149 0.00021 0.00337
Cl3 0.00373 0.00049 0.00480
Cl4 -0.00045 -0.00043 -0.00019
Cl5 -0.00037 -0.00065 -0.00007
Cl6 -0.00052 0.00024 -0.00086
Cl7 0.00039 0.00006 -0.00108
Cl8 0.00019 0.00027 0.00060
Ge1 0.00289 -0.00372 0.00439
Ge2 0.00303 -0.00099 0.00449
Ge3 0.00003 0.00035 -0.00055
Ge4 0.00015 0.00057 -0.00124
Ge5 -0.00011 -0.00070 -0.00104
Ge6 0.00004 -0.00008 -0.00112
Ge7 0.00105 0.00086 0.00448
Ge8 0.00194 0.00074 0.00465
Sr1 -0.00029 -0.00010 0.00149
Sr2 -0.00049 0.00073 0.00230
Sr3 -0.00014 -0.00049 0.00046
Sr4 0.00013 0.00020 0.00146
Sr5 -0.02707 -0.00027 -0.04243
Sr6 0.00128 -0.00037 0.00058
Sr7 -0.00104 0.00060 -0.00165
Sr8 0.01277 0.00000 -0.00609
Sr9 0.00060 0.00328 0.00030
Sr10 0.00063 0.00029 0.00255
Sr11 -0.00128 -0.00070 -0.00256
Sr12 0.00683 -0.00751 0.01370
Sr13 -0.00669 0.00449 0.00685
Sr14 0.00135 0.00789 -0.00177
Sr15 0.00018 0.00001 0.00049
Sr16 -0.00031 0.00000 -0.00100
Sr17 0.00027 0.00002 -0.00026
Sr18 -0.00019 -0.00004 0.00165
Sr19 0.00005 -0.00022 0.00187
Sr20 0.00251 -0.00488 0.00201

Sr5 moved by -0.00636 0.00000 -0.01358
Cl1 0.00056 0.00060 0.00079
Cl2 0.00255 0.00022 -0.00358
Cl3 -0.00529 -0.00109 -0.00549
Cl4 -0.00053 0.00001 0.00040
Cl5 -0.00062 0.00107 0.00026
Cl6 -0.00047 0.00017 0.00067
Cl7 0.00060 -0.00047 0.00088
Cl8 0.00080 -0.00068 -0.00041
Ge1 -0.00278 0.00235 -0.00477
Ge2 -0.00267 -0.00013 -0.00379
Ge3 0.00005 0.00099 0.00094
Ge4 -0.00006 0.00078 0.00086
Ge5 0.00003 -0.00064 0.00067
Ge6 -0.00012 -0.00126 0.00152
Ge7 -0.00117 0.00043 -0.00403
Ge8 -0.00200 0.00055 -0.00504
Sr1 -0.00003 -0.00025 -0.00006
Sr2 0.00017 -0.00110 -0.00376
Sr3 0.00047 0.00085 -0.00188
Sr4 0.00019 0.00016 -0.00004
Sr5 0.02718 0.00044 0.04378
Sr6 -0.00128 0.00037 -0.00065
Sr7 0.00105 -0.00060 0.00007
Sr8 -0.01268 0.00001 0.00616
Sr9 -0.00094 -0.00328 -0.00028
Sr10 -0.00094 -0.00028 -0.00253
Sr11 0.00156 0.00025 0.00399
Sr12 -0.00638 0.00699 -0.01486
Sr13 0.00628 -0.00410 -0.00827
Sr14 -0.00162 -0.00750 0.00327
Sr15 -0.00018 -0.00002 -0.00041
Sr16 0.00031 0.00000 -0.00058
Sr17 -0.00027 -0.00002 0.00017
Sr18 0.00019 0.00003 -0.00007
Sr19 0.00029 0.00021 -0.00187
Sr20 -0.00224 0.00494 -0.00205

Sr5 moved by 0.00000 0.01500 0.00000
Cl1 0.00046 -0.00018 0.00056
Cl2 0.00136 0.00267 -0.00079
Cl3 0.00035 0.00225 0.00058
Cl4 -0.00053 -0.00060 -0.00036
Cl5 -0.00030 -0.00055 0.00030
Cl6 -0.00057 0.00072 -0.00004
Cl7 0.00042 0.00032 -0.00016
Cl8 0.00069 -0.00095 -0.00010
Ge1 -0.00490 0.00469 -0.00024
Ge2 0.00178 0.00350 0.00094
Ge3 0.00001 0.00091 -0.00020
Ge4 0.00003 0.00050 -0.00033
Ge5 -0.00006 -0.00084 -0.00005
Ge6 -0.00008 -0.00043 0.00058
Ge7 0.00161 0.00476 -0.00045
Ge8 -0.00536 0.00660 -0.00013
Sr1 -0.00014 -0.00004 0.00097
Sr2 -0.00024 -0.00015 0.00015
Sr3 0.00008 0.00020 -0.00157
Sr4 0.00019 0.00032 0.00046
Sr5 -0.00083 -0.05126 0.00076
Sr6 -0.00182 0.00302 -0.00004
Sr7 0.00141 0.00110 -0.00078
Sr8 -0.00003 -0.00562 0.00002
Sr9 -0.00168 0.00028 0.00239
Sr10 0.00018 0.00028 0.00031
Sr11 0.00755 0.01546 -0.00166
Sr12 -0.00274 -0.00171 -0.00710
Sr13 -0.00304 -0.00140 0.00562
Sr14 0.00707 0.01562 0.00304
Sr15 -0.00006 -0.00026 0.00004
Sr16 0.00000 0.00026 -0.00079
Sr17 -0.00004 0.00023 -0.00004
Sr18 0.00008 -0.00027 0.00079
Sr19 0.00051 0.00027 -0.00030
Sr20 -0.00137 0.00027 -0.00239

Sr6 moved by 0.00636 0.00000 0.01358
Cl1 -0.00001 0.00081 0.00600
Cl2 0.00051 0.00079 -0.00079
Cl3 -0.00014 0.00003 -0.00049
Cl4 0.00279 -0.00140 0.00750
Cl5 -0.00055 0.00002 -0.00028
Cl6 -0.00061 0.00118 -0.00021
Cl7 0.00079 -0.00090 0.00040
Cl8 0.00074 -0.00039 -0.00053
Ge1 0.00762 -0.00423 0.00899
Ge2 0.00206 0.00039 0.00500
Ge3 -0.00017 0.00079 -0.00078
Ge4 0.00004 0.00100 -0.00071
Ge5 -0.00012 -0.00121 -0.00121
Ge6 0.00006 -0.00060 -0.00040
Ge7 -0.00009 -0.00028 0.00513
Ge8 -0.00168 0.00166 0.00555
Sr1 0.00042 -0.00096 0.00334
Sr2 -0.00011 -0.00017 -0.00020
Sr3 0.00024 0.00009 -0.00019
Sr4 0.00008 0.00074 0.00196
Sr5 0.00128 -0.00077 0.00139
Sr6 -0.03101 0.00257 -0.05495
Sr7 0.01278 -0.00001 -0.00693
Sr8 -0.00126 -0.00043 0.00054
Sr9 -0.00032 0.00015 0.00136
Sr10 -0.00367 -0.00462 0.00267
Sr11 0.01088 0.00678 0.01235
Sr12 -0.00002 0.00040 -0.00302
Sr13 0.00227 -0.00442 -0.00182
Sr14 -0.00513 -0.00278 0.00449
Sr15 -0.00028 -0.00003 -0.00008
Sr16 0.00018 0.00003 -0.00034
Sr17 -0.00017 -0.00002 0.00021
Sr18 0.00027 0.00002 0.00058
Sr19 0.00210 0.00596 0.00464
Sr20 0.00021 -0.00022 0.00083

Sr6 moved by -0.00636 0.00000 -0.01358
Cl1 0.00087 -0.00035 -0.00560
Cl2 0.00048 -0.00037 0.00059
Cl3 -0.00086 -0.00044 0.00029
Cl4 -0.00333 0.00079 -0.00656
Cl5 -0.00044 0.00040 0.00047
Cl6 -0.00038 -0.00076 0.00000
Cl7 0.00020 0.00049 -0.00060
Cl8 0.00024 -0.00002 0.00072
Ge1 -0.00801 0.00328 -0.00976
Ge2 -0.00198 -0.00173 -0.00463
Ge3 0.00025 0.00055 0.00116
Ge4 0.00005 0.00034 0.00032
Ge5 0.00004 -0.00013 0.00081
Ge6 -0.00015 -0.00074 0.00077
Ge7 0.00003 0.00164 -0.00473
Ge8 0.00162 -0.00033 -0.00594
Sr1 -0.00073 0.00059 -0.00188
Sr2 -0.00021 -0.00019 -0.00122
Sr3 0.00008 0.00026 -0.00123
Sr4 0.00024 -0.00038 -0.00053
Sr5 -0.00129 0.00078 0.00016
Sr6 0.03122 -0.00270 0.05440
Sr7 -0.01267 0.00002 0.00531
Sr8 0.00125 0.00042 -0.00046
Sr9 -0.00003 -0.00015 -0.00135
Sr10 0.00329 0.00458 -0.00263
Sr11 -0.01077 -0.00728 -0.01109
Sr12 0.00037 -0.00079 0.00157
Sr13 -0.00259 0.00474 0.00037
Sr14 0.00483 0.00316 -0.00302
Sr15 0.00028 0.00003 0.00017
Sr16 -0.00017 -0.00003 -0.00124
Sr17 0.00016 0.00002 -0.00029
Sr18 -0.00027 -0.00001 0.00101
Sr19 -0.00175 -0.00586 -0.00454
Sr20 0.00012 0.00021 -0.00083

Sr6 moved by 0.00000 0.01500 0.00000
Cl1 -0.00027 0.00249 0.00080
Cl2 0.00053 -0.00043 0.00014
Cl3 -0.00047 -0.00084 -0.00034
Cl4 -0.00124 0.00207 -0.00060
Cl5 -0.00062 0.00075 -0.00007
Cl6 -0.00043 -0.00054 -0.00025
Cl7 0.00056 -0.00095 0.00005
Cl8 0.00038 0.00035 0.00027
Ge1 -0.00532 0.00623 -0.00398
Ge2 0.00054 -0.00004 0.00071
Ge3 0.00006 0.00047 0.00057
Ge4 0.00000 0.00094 0.00013
Ge5 -0.00008 -0.00040 -0.00052
Ge6 -0.00002 -0.00087 -0.00018
Ge7 0.00066 0.00159 -0.00031
Ge8 -0.00518 0.00744 0.00341
Sr1 -0.00024 -0.00013 -0.00014
Sr2 -0.00024 -0.00001 -0.00079
Sr3 0.00008 0.00035 -0.00064
Sr4 0.00008 0.00022 0.00156
Sr5 -0.00087 0.00302 0.00079
Sr6 0.00620 -0.03515 0.00007
Sr7 -0.00001 -0.00562 -0.00080
Sr8 -0.00100 0.00594 0.00002
Sr9 0.00023 0.00018 -0.00027
Sr10 0.00111 0.00079 -0.00459
Sr11 0.00494 -0.00154 0.00675
Sr12 -0.00288 0.00683 0.00141
Sr13 -0.00312 0.00712 -0.00281
Sr14 0.00461 -0.00124 -0.00529
Sr15 0.00007 0.00022 0.00004
Sr16 -0.00004 -0.00026 -0.00079
Sr17 0.00004 -0.00017 -0.00004
Sr18 -0.00005 0.00023 0.00079
Sr19 0.00144 0.00077 0.00463
Sr20 0.00056 0.00017 0.00026

Sr9 moved by 0.00962 0.01151 0.00001
Cl1 0.00053 0.00015 0.00013
Cl2 0.00137 0.00382 0.00085
Cl3 -0.00005 0.00138 -0.00059
Cl4 -0.00041 -0.00018 0.00007
Cl5 0.00024 0.00214 0.00019
Cl6 -0.00047 0.00022 -0.00014
Cl7 0.00059 -0.00024 -0.00007
Cl8 0.00277 0.00357 0.00062
Ge1 0.00384 0.00335 -0.00694
Ge2 0.00026 -0.00076 -0.00025
Ge3 0.00192 0.00287 0.00088
Ge4 -0.00036 0.00066 -0.00061
Ge5 0.00029 -0.00056 -0.00012
Ge6 -0.00004 -0.00163 0.00110
Ge7 -0.00008 0.00094 -0.00015
Ge8 -0.00009 -0.00034 -0.00106
Sr1 -0.00002 -0.00020 0.00060
Sr2 0.00589 -0.00003 -0.00513
Sr3 -0.00074 0.00532 -0.00340
Sr4 0.00026 0.00038 0.00097
Sr5 0.00091 -0.00077 0.00370
Sr6 -0.00014 0.00039 0.00005
Sr7 0.00058 0.00044 -0.00133
Sr8 0.00000 0.00141 0.00644
Sr9 -0.02347 -0.03217 0.00272
Sr10 -0.00021 -0.00006 -0.00006
Sr11 0.00154 0.00710 -0.00394
Sr12 0.00046 -0.00013 -0.00107
Sr13 -0.00015 -0.00007 -0.00065
Sr14 0.00359 -0.00228 0.00183
Sr15 -0.00002 -0.00012 0.00026
Sr16 0.00381 0.00118 0.00322
Sr17 -0.00235 -0.00020 0.00249
Sr18 0.00044 -0.00002 0.00090
Sr19 0.00025 0.00009 -0.00009
Sr20 -0.00094 0.00433 -0.00143

Sr9 moved by -0.00962 -0.01151 -0.00001
Cl1 0.00046 0.00025 0.00008
Cl2 -0.00043 -0.00300 -0.00094
Cl3 -0.00052 -0.00155 0.00051
Cl4 -0.00058 -0.00024 0.00013
Cl5 -0.00120 -0.00173 0.00000
Cl6 -0.00052 0.00019 -0.00006
Cl7 0.00040 -0.00017 -0.00013
Cl8 -0.00186 -0.00464 -0.00060
Ge1 -0.00374 -0.00465 0.00662
Ge2 -0.00018 -0.00057 0.00062
Ge3 -0.00182 -0.00154 -0.00042
Ge4 0.00044 0.00067 0.00024
Ge5 -0.00038 -0.00079 -0.00027
Ge6 -0.00006 0.00028 -0.00070
Ge7 -0.00001 0.00040 0.00053
Ge8 0.00000 0.00167 0.00067
Sr1 -0.00030 -0.00015 0.00083
Sr2 -0.00615 -0.00035 0.00363
Sr3 0.00105 -0.00498 0.00194
Sr4 0.00006 -0.00001 0.00047
Sr5 -0.00089 0.00076 -0.00211
Sr6 0.00013 -0.00039 -0.00013
Sr7 -0.00057 -0.00043 -0.00026
Sr8 -0.00002 -0.00141 -0.00630
Sr9 0.02286 0.03228 -0.00294
Sr10 -0.00012 0.00006 0.00006
Sr11 -0.00123 -0.00756 0.00547
Sr12 -0.00013 -0.00023 -0.00036
Sr13 -0.00017 0.00043 -0.00078
Sr14 -0.00396 0.00261 -0.00037
Sr15 0.00002 0.00011 -0.00018
Sr16 -0.00386 -0.00119 -0.00487
Sr17 0.00236 0.00024 -0.00257
Sr18 -0.00044 0.00001 0.00068
Sr19 0.00008 -0.00009 0.00009
Sr20 0.00129 -0.00429 0.00144

Sr9 moved by -0.00001 0.00000 0.01500
Cl1 0.00043 0.00028 -0.00209
Cl2 0.00012 0.00092 0.00470
Cl3 -0.00117 -0.00127 0.00458
Cl4 -0.00037 -0.00030 -0.00185
Cl5 0.00020 -0.00087 0.00475
Cl6 -0.00062 0.00011 -0.00205
Cl7 0.00056 -0.00013 -0.00230
Cl8 0.00086 0.00052 0.00489
Ge1 -0.00512 -0.00468 0.02246
Ge2 -0.00001 -0.00122 -0.00208
Ge3 0.00475 -0.00307 0.02151
Ge4 0.00010 0.00012 -0.00246
Ge5 -0.00070 -0.00077 -0.00266
Ge6 -0.00053 0.00022 0.00104
Ge7 0.00061 0.00058 -0.00229
Ge8 0.00045 0.00157 0.00066
Sr1 0.00002 0.00014 0.00215
Sr2 -0.00322 -0.00183 -0.00106
Sr3 0.00090 -0.00368 -0.00131
Sr4 0.00043 0.00018 0.00381
Sr5 -0.00206 0.00240 0.00207
Sr6 0.00060 -0.00026 0.00117
Sr7 -0.00080 -0.00031 0.00166
Sr8 0.00230 0.00465 0.00408
Sr9 0.00028 0.00372 -0.07397
Sr10 -0.00017 0.00008 0.00315
Sr11 -0.00058 -0.00405 0.00012
Sr12 -0.00011 -0.00019 0.00240
Sr13 -0.00035 0.00050 0.00072
Sr14 0.00296 -0.00147 0.00037
Sr15 -0.00063 -0.00027 0.00125
Sr16 0.00203 0.00238 0.00049
Sr17 -0.00227 0.00456 0.00392
Sr18 0.00079 -0.00030 0.00321
Sr19 0.00016 -0.00012 0.00303
Sr20 0.00016 0.00187 -0.00407
```

### The modes' shifts

Each relaxed mode's eigenvector was applied to the two cells' dynamical matrices, which gives its frequency in each to first order and keeps the modes paired. The bulk modulus from the two cells is 0.7811/0.02400 = 32.5 GPa. For the highest mode the slope is (204.58 − 197.64)/0.7811 = 8.89 cm⁻¹ per GPa, and its Grüneisen parameter, the modulus times the slope over the frequency, is 32.5 × 8.89/201.1 = 1.44. An error bar is half the difference between the slopes from squeezing and from stretching, so it holds both the noise and the curvature.

| cm⁻¹ | Symmetry | Squeezed | Stretched | Slope (cm⁻¹ per GPa) | Grüneisen parameter | Kinetic energy and motion |
| --- | --- | --- | --- | --- | --- | --- |
| 32.90 | B2g | 33.66 | 32.19 | 1.87 ± 0.02 | 1.85 | Sr 94% |
| 33.24 | B3u | 33.45 | 33.03 | 0.53 ± 0.03 | 0.52 | Sr 60%, Ge 31% |
| 33.86 | B3g | 34.45 | 33.33 | 1.44 ± 0.03 | 1.38 | Sr 94% |
| 44.34 | B2u | 44.80 | 43.89 | 1.17 ± 0.03 | 0.86 | Sr 73%, Ge 25% |
| 49.81 | B3g | 50.81 | 48.80 | 2.57 ± 0.08 | 1.68 | Sr 85% |
| 59.52 | B3u | 61.24 | 57.86 | 4.33 ± 0.06 | 2.37 | Sr 84% |
| 60.47 | B1g | 61.93 | 59.05 | 3.69 ± 0.04 | 1.98 | Sr 86% |
| 60.54 | B2g | 61.39 | 59.70 | 2.16 ± 0.06 | 1.16 | Sr 84% |
| 60.69 | Au | 61.60 | 59.82 | 2.28 ± 0.01 | 1.22 | Sr 91% |
| 60.80 | B1u | 62.16 | 59.48 | 3.42 ± 0.04 | 1.83 | Sr 90% |
| 61.55 | Ag | 62.57 | 60.55 | 2.59 ± 0.05 | 1.37 | Sr 95% |
| 65.35 | B2u | 66.82 | 63.94 | 3.69 ± 0.04 | 1.84 | Sr 77%, Ge 21% |
| 71.38 | Ag | 72.56 | 70.22 | 2.99 ± 0.06 | 1.36 | Sr 93% |
| 72.37 | Au | 73.80 | 70.98 | 3.61 ± 0.06 | 1.62 | Sr 82%, Ge 16% |
| 72.49 | B1g | 74.14 | 70.87 | 4.18 ± 0.08 | 1.88 | Sr 91% |
| 73.04 | B2g | 73.91 | 72.16 | 2.23 ± 0.07 | 0.99 | Sr 82% |
| 74.96 | B3g | 76.41 | 73.52 | 3.70 ± 0.10 | 1.61 | Sr 49%, Cl 41% |
| 75.69 | B1g | 76.83 | 74.56 | 2.90 ± 0.06 | 1.25 | Sr 73%, Cl 17% |
| 77.21 | B3g | 78.72 | 75.73 | 3.83 ± 0.08 | 1.62 | Sr 69%, Cl 16%, Ge 16% |
| 77.93 | Au | 79.32 | 76.55 | 3.55 ± 0.07 | 1.48 | Sr 72%, Ge 26% |
| 80.49 | B3u | 81.91 | 79.10 | 3.60 ± 0.07 | 1.46 | Sr 87% |
| 80.81 | B2u | 82.25 | 79.40 | 3.64 ± 0.07 | 1.47 | Sr 96%; stretches Sr–Ge |
| 82.07 | B3g | 82.95 | 81.19 | 2.25 ± 0.06 | 0.89 | Sr 63%, Ge 26% |
| 83.32 | B2g | 84.48 | 82.16 | 2.96 ± 0.09 | 1.16 | Sr 61%, Ge 24% |
| 83.56 | B1u | 84.91 | 82.25 | 3.41 ± 0.05 | 1.33 | Sr 92% |
| 83.56 | B3u | 84.84 | 82.31 | 3.24 ± 0.07 | 1.26 | Sr 72%, Ge 23% |
| 84.18 | B2u | 85.34 | 83.02 | 2.98 ± 0.08 | 1.15 | Sr 87% |
| 85.86 | B3u | 87.55 | 84.18 | 4.31 ± 0.11 | 1.63 | Sr 62%, Cl 26%; stretches Sr–Cl |
| 87.61 | Ag | 89.33 | 85.93 | 4.34 ± 0.07 | 1.61 | Sr 87% |
| 91.39 | B1g | 92.51 | 90.27 | 2.86 ± 0.07 | 1.02 | Sr 57%, Ge 40% |
| 91.78 | B3g | 92.62 | 90.95 | 2.14 ± 0.06 | 0.76 | Sr 53%, Ge 45% |
| 92.42 | B3u | 93.88 | 90.96 | 3.74 ± 0.10 | 1.32 | Sr 60%, Cl 29% |
| 93.62 | B3g | 95.48 | 91.80 | 4.71 ± 0.09 | 1.64 | Sr 90% |
| 93.89 | B2g | 95.29 | 92.50 | 3.57 ± 0.09 | 1.24 | Sr 74%, Ge 24% |
| 94.19 | Ag | 94.83 | 93.54 | 1.65 ± 0.05 | 0.57 | Sr 75% |
| 94.88 | B1u | 96.41 | 93.36 | 3.90 ± 0.09 | 1.34 | Ge 77%, Sr 18%; stretches Sr–Ge |
| 96.47 | B3u | 98.52 | 94.45 | 5.22 ± 0.12 | 1.76 | Sr 49%, Cl 28%, Ge 23% |
| 99.85 | B2u | 102.02 | 97.68 | 5.55 ± 0.15 | 1.81 | Cl 69%, Sr 17%; stretches Sr–Cl |
| 101.34 | B3g | 104.41 | 98.26 | 7.86 ± 0.22 | 2.53 | Sr 56%, Cl 42%; stretches Sr–Cl |
| 101.99 | B2g | 104.18 | 99.82 | 5.59 ± 0.12 | 1.78 | Sr 86%; stretches Sr–Ge |
| 103.00 | Au | 104.83 | 101.18 | 4.68 ± 0.11 | 1.48 | Ge 70%, Sr 28%; stretches Sr–Ge |
| 103.36 | B1u | 104.95 | 101.80 | 4.03 ± 0.07 | 1.27 | Cl 55%, Sr 38%; stretches Sr–Cl |
| 104.66 | B1g | 105.57 | 103.75 | 2.33 ± 0.07 | 0.72 | Sr 81% |
| 105.01 | B2g | 107.99 | 102.02 | 7.64 ± 0.21 | 2.37 | Cl 57%, Sr 35%; stretches Sr–Cl |
| 105.70 | Au | 106.64 | 104.77 | 2.39 ± 0.06 | 0.73 | Sr 86% |
| 107.35 | B2u | 108.95 | 105.77 | 4.08 ± 0.09 | 1.24 | Sr 74%, Ge 22% |
| 107.71 | Ag | 108.69 | 106.75 | 2.49 ± 0.06 | 0.75 | Sr 73%, Ge 20% |
| 109.30 | B1u | 111.40 | 107.24 | 5.33 ± 0.10 | 1.59 | Sr 72%, Cl 17% |
| 110.42 | B1g | 111.22 | 109.62 | 2.06 ± 0.06 | 0.61 | Sr 68%, Ge 25% |
| 112.07 | B3u | 114.57 | 109.58 | 6.39 ± 0.17 | 1.86 | Sr 61%, Ge 32%; stretches Sr–Ge |
| 112.46 | B2u | 114.93 | 110.00 | 6.31 ± 0.17 | 1.83 | Sr 62%, Ge 26%; stretches Sr–Ge and Sr–Cl |
| 115.17 | B1g | 118.89 | 111.50 | 9.46 ± 0.19 | 2.67 | Cl 67%, Sr 28%; stretches Sr–Cl |
| 115.96 | Au | 117.04 | 114.89 | 2.76 ± 0.08 | 0.77 | Sr 87% |
| 119.19 | B2g | 120.81 | 117.57 | 4.15 ± 0.12 | 1.13 | Sr 57%, Ge 36% |
| 120.37 | B3g | 123.08 | 117.67 | 6.92 ± 0.17 | 1.87 | Sr 57%, Ge 40%; stretches Sr–Ge |
| 121.74 | B1u | 123.58 | 119.92 | 4.69 ± 0.10 | 1.25 | Sr 81%, Ge 15%; stretches Sr–Ge |
| 122.55 | B3u | 124.52 | 120.59 | 5.04 ± 0.13 | 1.34 | Sr 70%, Ge 24%; stretches Sr–Ge |
| 123.25 | Ag | 125.33 | 121.20 | 5.29 ± 0.12 | 1.40 | Ge 65%, Sr 32%; stretches Sr–Ge |
| 124.48 | B1g | 126.52 | 122.47 | 5.18 ± 0.12 | 1.35 | Ge 64%, Sr 25%; stretches Sr–Ge |
| 127.30 | B2u | 129.27 | 125.32 | 5.06 ± 0.14 | 1.29 | Ge 57%, Sr 39%; stretches Sr–Ge |
| 127.99 | Au | 128.84 | 127.14 | 2.19 ± 0.07 | 0.56 | Sr 59%, Ge 24%, Cl 18% |
| 129.09 | Ag | 131.32 | 126.89 | 5.67 ± 0.12 | 1.43 | Cl 48%, Ge 29%, Sr 23%; stretches Sr–Cl and Sr–Ge |
| 129.53 | B2g | 131.40 | 127.67 | 4.77 ± 0.12 | 1.20 | Ge 52%, Sr 46%; stretches Sr–Ge |
| 129.72 | B1u | 132.32 | 127.18 | 6.58 ± 0.11 | 1.65 | Sr 62%, Cl 27%; stretches Sr–Cl |
| 131.03 | B1g | 132.84 | 129.25 | 4.59 ± 0.09 | 1.14 | Sr 56%, Ge 36% |
| 131.38 | Au | 134.72 | 128.09 | 8.49 ± 0.19 | 2.10 | Cl 75%, Sr 21%; stretches Sr–Cl |
| 131.73 | B2u | 133.93 | 129.54 | 5.62 ± 0.14 | 1.39 | Sr 51%, Ge 36%; stretches Sr–Ge |
| 131.83 | B3g | 133.77 | 129.90 | 4.94 ± 0.12 | 1.22 | Sr 73%, Cl 16%; stretches Sr–Ge |
| 133.54 | B3g | 135.57 | 131.50 | 5.21 ± 0.15 | 1.27 | Sr 49%, Ge 43% |
| 135.79 | B1u | 137.83 | 133.79 | 5.17 ± 0.11 | 1.24 | Sr 91% |
| 136.20 | Ag | 138.65 | 133.78 | 6.24 ± 0.13 | 1.49 | Sr 38%, Cl 32%, Ge 30% |
| 136.34 | B2g | 138.21 | 134.47 | 4.78 ± 0.14 | 1.14 | Sr 64%, Ge 36% |
| 137.74 | Ag | 139.96 | 135.55 | 5.65 ± 0.14 | 1.33 | Ge 84%; stretches Sr–Ge |
| 138.09 | B2g | 140.09 | 136.10 | 5.10 ± 0.12 | 1.20 | Ge 59%, Sr 33%; stretches Sr–Ge |
| 140.70 | B3u | 144.19 | 137.24 | 8.90 ± 0.22 | 2.06 | Cl 76%, Sr 19%; stretches Sr–Cl |
| 141.64 | B3g | 144.71 | 138.58 | 7.85 ± 0.19 | 1.80 | Cl 57%, Sr 29%; stretches Sr–Cl |
| 145.79 | B2u | 148.27 | 143.32 | 6.34 ± 0.17 | 1.41 | Sr 43%, Cl 36%, Ge 21%; stretches Sr–Ge |
| 147.28 | B1g | 149.87 | 144.71 | 6.61 ± 0.15 | 1.46 | Ge 50%, Sr 37%; stretches Sr–Ge |
| 148.85 | Ag | 151.46 | 146.28 | 6.63 ± 0.13 | 1.45 | Sr 40%, Cl 33%, Ge 27%; stretches Sr–Ge |
| 148.86 | B3u | 151.24 | 146.49 | 6.08 ± 0.15 | 1.33 | Ge 44%, Sr 41%; stretches Sr–Ge |
| 151.18 | B1u | 153.48 | 148.91 | 5.85 ± 0.14 | 1.26 | Ge 63%, Sr 32%; stretches Sr–Ge |
| 152.09 | Au | 154.85 | 149.37 | 7.02 ± 0.14 | 1.50 | Ge 48%, Sr 28%, Cl 23%; stretches Sr–Ge |
| 153.42 | B2g | 156.97 | 149.92 | 9.03 ± 0.20 | 1.91 | Cl 90%; stretches Sr–Cl |
| 153.84 | B3g | 157.09 | 150.60 | 8.30 ± 0.21 | 1.76 | Ge 41%, Sr 40%, Cl 19%; stretches Sr–Ge |
| 154.32 | B3u | 157.41 | 151.25 | 7.89 ± 0.19 | 1.66 | Sr 74%, Ge 20%; stretches Sr–Ge |
| 155.21 | B1u | 158.36 | 152.08 | 8.03 ± 0.20 | 1.68 | Ge 39%, Cl 36%, Sr 25%; stretches Sr–Ge and Sr–Cl |
| 155.60 | B3u | 158.55 | 152.65 | 7.55 ± 0.21 | 1.58 | Sr 60%, Ge 33%; stretches Sr–Ge |
| 157.24 | B2u | 159.41 | 155.07 | 5.56 ± 0.16 | 1.15 | Sr 62%, Ge 30%; stretches Sr–Ge |
| 159.40 | B1g | 162.64 | 156.19 | 8.26 ± 0.19 | 1.69 | Sr 52%, Ge 41%; stretches Sr–Ge |
| 160.68 | Au | 163.23 | 158.16 | 6.50 ± 0.15 | 1.32 | Ge 68%, Sr 17%, Cl 15%; stretches Sr–Ge |
| 162.93 | B3g | 165.34 | 160.53 | 6.16 ± 0.15 | 1.23 | Sr 38%, Cl 33%, Ge 29%; stretches Sr–Ge and Sr–Cl |
| 163.82 | B2u | 167.48 | 160.19 | 9.33 ± 0.22 | 1.85 | Sr 48%, Cl 42%; stretches Sr–Cl |
| 164.78 | B1u | 167.64 | 161.95 | 7.28 ± 0.17 | 1.44 | Cl 55%, Ge 34%; stretches Sr–Cl and Sr–Ge |
| 165.24 | B1g | 168.22 | 162.26 | 7.63 ± 0.21 | 1.50 | Cl 87%; stretches Sr–Cl |
| 169.44 | B3u | 173.00 | 165.89 | 9.09 ± 0.22 | 1.75 | Cl 64%, Sr 35%; stretches Sr–Cl |
| 169.85 | Au | 173.25 | 166.50 | 8.64 ± 0.16 | 1.66 | Cl 56%, Ge 24%, Sr 21%; stretches Sr–Cl |
| 170.64 | Ag | 174.26 | 167.08 | 9.19 ± 0.18 | 1.75 | Cl 60%, Sr 32%; stretches Sr–Cl |
| 170.90 | B3g | 174.76 | 167.06 | 9.86 ± 0.23 | 1.88 | Sr 54%, Cl 37%; stretches Sr–Cl |
| 171.17 | B2g | 174.03 | 168.31 | 7.33 ± 0.19 | 1.39 | Sr 70%, Ge 20%; stretches Sr–Ge |
| 173.47 | B1u | 177.23 | 169.74 | 9.59 ± 0.23 | 1.80 | Cl 78%, Sr 21%; stretches Sr–Cl |
| 185.78 | B2u | 189.12 | 182.48 | 8.51 ± 0.18 | 1.49 | Cl 92%; stretches Sr–Cl |
| 189.31 | B2g | 192.60 | 186.07 | 8.36 ± 0.17 | 1.44 | Cl 84%; stretches Sr–Cl |
| 194.00 | Ag | 197.26 | 190.77 | 8.32 ± 0.20 | 1.39 | Cl 91%; stretches Sr–Cl |
| 194.25 | Au | 197.52 | 190.99 | 8.36 ± 0.20 | 1.40 | Cl 89%; stretches Sr–Cl |
| 201.09 | B1g | 204.58 | 197.64 | 8.89 ± 0.20 | 1.44 | Cl 58%, Sr 34%; stretches Sr–Cl |

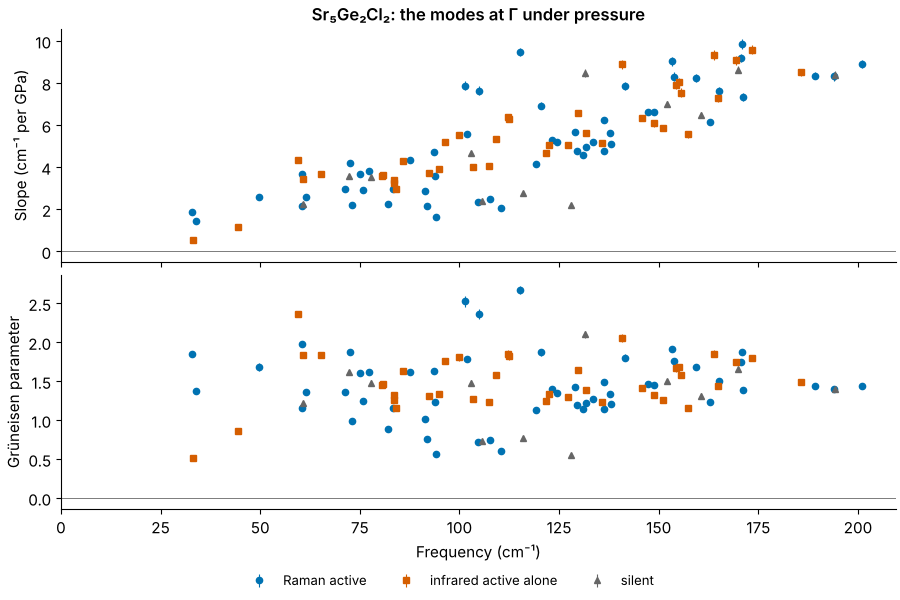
The slope with pressure (top) and the Grüneisen parameter (bottom) of each mode at Γ of polymorph S1 of Sr5Ge2Cl2. An error bar is half the difference between the slopes from squeezing and from stretching.

The error bars are numerical, and rounded up. They leave out the functional's own error, which is usually the larger, and all effects of temperature.

```
Our DFT code, r²SCAN+rVV10, the forces in the squeezed cell: 36 atoms (Pcca at rest), 5×4×2 k-points, 500 eV, 5 s (median of 28 runs) on one NVIDIA H100 GPU
Our DFT code, r²SCAN+rVV10, the forces in the stretched cell: 36 atoms (Pcca at rest), 5×4×2 k-points, 500 eV, 5 s (median of 28 runs) on one NVIDIA H100 GPU
```

## Molecular dynamics of Sr5Ge2Cl2, polymorph S1

Classical molecular dynamics in a learned interatomic potential, by velocity Verlet with stochastic rescaling of the velocities and of the cell, which sample the constant-temperature, constant-pressure ensemble. It asks whether the structure survives heat, where it melts, and how its atoms move. The nuclei are classical, which overstates the heat capacity and the expansion of light or stiffly bound atoms near room temperature, and understates their motion. The potential has no explicit electrons. The runs last tens of picoseconds in small boxes, so surviving them shows that nothing happens quickly, and says nothing of slow decomposition.

### The box

Relaxed again in the learned potential, the cell has 36 atoms, with a = 7.523, b = 9.059 and c = 16.242 Å, α = 90.0°, β = 90.0° and γ = 90.0°. Its volume is 30.749 Å³ per atom, 0.7% less than in r²SCAN+rVV10. This is the smallest cell with its shortest edges, and all directions below refer to it.

| Atom | Element | x | y | z |
| --- | --- | --- | --- | --- |
| 1 | Cl | 0.7902 | 0.1703 | 0.7956 |
| 2 | Cl | 0.7902 | 0.6703 | 0.2044 |
| 3 | Cl | 0.2098 | 0.8297 | 0.2044 |
| 4 | Cl | 0.2098 | 0.3297 | 0.7956 |
| 5 | Cl | 0.2098 | 0.1703 | 0.2956 |
| 6 | Cl | 0.2098 | 0.6703 | 0.7044 |
| 7 | Cl | 0.7902 | 0.8297 | 0.7044 |
| 8 | Cl | 0.7902 | 0.3297 | 0.2956 |
| 9 | Ge | 0.7355 | 0.0530 | 0.0661 |
| 10 | Ge | 0.7355 | 0.5530 | 0.9339 |
| 11 | Ge | 0.7355 | 0.9470 | 0.4339 |
| 12 | Ge | 0.7355 | 0.4470 | 0.5661 |
| 13 | Ge | 0.2645 | 0.0530 | 0.5661 |
| 14 | Ge | 0.2645 | 0.5530 | 0.4339 |
| 15 | Ge | 0.2645 | 0.9470 | 0.9339 |
| 16 | Ge | 0.2645 | 0.4470 | 0.0661 |
| 17 | Sr | 0.2949 | 0.3855 | 0.6165 |
| 18 | Sr | 0.2949 | 0.8855 | 0.3835 |
| 19 | Sr | 0.7051 | 0.6145 | 0.3835 |
| 20 | Sr | 0.7051 | 0.1145 | 0.6165 |
| 21 | Sr | 0.5000 | 0.7500 | 0.0739 |
| 22 | Sr | 1.0000 | 0.2500 | 0.9553 |
| 23 | Sr | 0.5000 | 0.2500 | 0.9261 |
| 24 | Sr | 0.0000 | 0.7500 | 0.0447 |
| 25 | Sr | 0.8435 | 0.0000 | 0.2500 |
| 26 | Sr | 0.8435 | 0.5000 | 0.7500 |
| 27 | Sr | 0.7051 | 0.3855 | 0.1165 |
| 28 | Sr | 0.7051 | 0.8855 | 0.8835 |
| 29 | Sr | 0.2949 | 0.6145 | 0.8835 |
| 30 | Sr | 0.2949 | 0.1145 | 0.1165 |
| 31 | Sr | 1.0000 | 0.7500 | 0.5447 |
| 32 | Sr | 0.5000 | 0.2500 | 0.4261 |
| 33 | Sr | 0.0000 | 0.2500 | 0.4553 |
| 34 | Sr | 0.5000 | 0.7500 | 0.5739 |
| 35 | Sr | 0.1565 | 0.0000 | 0.7500 |
| 36 | Sr | 0.1565 | 0.5000 | 0.2500 |

It was repeated 3×2×1 times, which gives 216 atoms and a box 16.2 Å wide at its narrowest. The time step was 3 fs, set by the lightest atom.

### Heating until it flows

Three independent runs began at 100 K and were heated at 20 K/ps at zero pressure, with the cell free to change size and shape. The first run's table has every element. Each row is a mean over 2 ps. An element's order is the projection of its 20 strongest Bragg amplitudes on those of the crystal at rest, Re Σ F(hkl) F₀(hkl)* / Σ |F₀(hkl)|². Vibration lowers it gently, and melting takes it to 0. Its move is the mean squared shift, in Å², of its atoms' mean positions since two rows before. The order counts as lost from where its mean over the atoms stays under 0.25, which sliding layers or turning groups can bring about too. The box flows from where every element's move stays over 1.5 Å².

| T (K) | Enthalpy (meV/atom) | V (Å³/atom) | Cl order | Ge order | Sr order | Mean order | Cl move | Ge move | Sr move |
| --- | --- | --- | --- | --- | --- | --- | --- | --- | --- |
| 120 | 0.0 | 30.936 | 0.99 | 0.99 | 0.99 | 0.99 | 0.00 | 0.00 | 0.00 |
| 160 | 10.7 | 31.093 | 0.99 | 0.99 | 0.99 | 0.99 | 0.00 | 0.00 | 0.00 |
| 199 | 21.6 | 31.158 | 0.98 | 0.98 | 0.98 | 0.98 | 0.00 | 0.00 | 0.00 |
| 239 | 30.5 | 31.172 | 0.98 | 0.98 | 0.97 | 0.98 | 0.00 | 0.00 | 0.00 |
| 279 | 43.8 | 31.488 | 0.96 | 0.98 | 0.97 | 0.97 | 0.00 | 0.00 | 0.00 |
| 319 | 55.1 | 31.595 | 0.96 | 0.98 | 0.96 | 0.97 | 0.00 | 0.00 | 0.00 |
| 358 | 64.0 | 31.559 | 0.96 | 0.97 | 0.96 | 0.96 | 0.00 | 0.00 | 0.01 |
| 398 | 74.6 | 31.575 | 0.95 | 0.97 | 0.96 | 0.96 | 0.01 | 0.00 | 0.01 |
| 438 | 78.6 | 31.483 | 0.94 | 0.97 | 0.95 | 0.95 | 0.01 | 0.01 | 0.02 |
| 478 | 95.4 | 31.609 | 0.95 | 0.96 | 0.94 | 0.95 | 0.01 | 0.01 | 0.02 |
| 518 | 110.2 | 31.888 | 0.94 | 0.96 | 0.94 | 0.95 | 0.01 | 0.00 | 0.01 |
| 557 | 117.7 | 32.073 | 0.93 | 0.96 | 0.95 | 0.94 | 0.01 | 0.00 | 0.01 |
| 597 | 123.2 | 32.059 | 0.92 | 0.95 | 0.94 | 0.94 | 0.01 | 0.00 | 0.01 |
| 637 | 136.2 | 31.935 | 0.92 | 0.95 | 0.92 | 0.93 | 0.01 | 0.00 | 0.01 |
| 677 | 145.3 | 32.139 | 0.91 | 0.94 | 0.93 | 0.93 | 0.01 | 0.00 | 0.01 |
| 716 | 159.4 | 32.477 | 0.88 | 0.94 | 0.92 | 0.91 | 0.07 | 0.02 | 0.08 |
| 756 | 181.0 | 32.458 | 0.82 | 0.93 | 0.91 | 0.89 | 0.21 | 0.04 | 0.19 |
| 796 | 182.7 | 32.968 | 0.73 | 0.93 | 0.87 | 0.86 | 0.23 | 0.03 | 0.07 |
| 836 | 205.1 | 33.346 | 0.72 | 0.92 | 0.85 | 0.84 | 0.25 | 0.01 | 0.03 |
| 876 | 208.6 | 33.416 | 0.73 | 0.92 | 0.85 | 0.84 | 0.15 | 0.01 | 0.02 |
| 915 | 228.0 | 33.534 | 0.72 | 0.92 | 0.85 | 0.83 | 0.21 | 0.01 | 0.02 |
| 955 | 242.1 | 33.460 | 0.72 | 0.91 | 0.85 | 0.83 | 0.33 | 0.01 | 0.04 |
| 995 | 248.8 | 33.723 | 0.71 | 0.91 | 0.86 | 0.83 | 0.25 | 0.01 | 0.03 |
| 1035 | 268.9 | 33.613 | 0.60 | 0.89 | 0.83 | 0.79 | 1.20 | 0.03 | 0.04 |
| 1074 | 280.5 | 33.356 | 0.62 | 0.90 | 0.84 | 0.80 | 1.54 | 0.01 | 0.03 |
| 1114 | 272.7 | 33.672 | 0.66 | 0.90 | 0.84 | 0.81 | 1.68 | 0.02 | 0.03 |
| 1154 | 278.6 | 33.584 | 0.68 | 0.90 | 0.84 | 0.82 | 1.54 | 0.02 | 0.03 |
| 1194 | 311.4 | 33.571 | 0.67 | 0.88 | 0.83 | 0.81 | 0.53 | 0.04 | 0.09 |
| 1234 | 326.0 | 33.915 | 0.51 | 0.88 | 0.82 | 0.76 | 1.66 | 0.03 | 0.05 |
| 1273 | 336.2 | 34.590 | 0.62 | 0.86 | 0.80 | 0.77 | 3.72 | 0.03 | 0.05 |
| 1313 | 357.9 | 34.279 | 0.58 | 0.86 | 0.80 | 0.76 | 2.07 | 0.02 | 0.04 |
| 1353 | 366.6 | 34.852 | 0.51 | 0.86 | 0.79 | 0.74 | 2.92 | 0.06 | 0.14 |
| 1393 | 373.2 | 35.043 | 0.53 | 0.85 | 0.77 | 0.74 | 2.35 | 0.03 | 0.06 |
| 1433 | 382.8 | 34.695 | 0.55 | 0.85 | 0.78 | 0.74 | 1.22 | 0.05 | 0.12 |
| 1472 | 387.6 | 34.475 | 0.51 | 0.86 | 0.79 | 0.74 | 1.79 | 0.05 | 0.12 |
| 1512 | 412.0 | 35.153 | 0.46 | 0.83 | 0.76 | 0.71 | 5.80 | 0.05 | 0.07 |
| 1552 | 447.6 | 35.787 | 0.41 | 0.80 | 0.71 | 0.67 | 5.76 | 0.08 | 0.21 |
| 1592 | 430.9 | 35.467 | 0.43 | 0.78 | 0.71 | 0.66 | 6.49 | 0.10 | 0.16 |
| 1631 | 448.3 | 35.472 | 0.43 | 0.80 | 0.73 | 0.68 | 3.66 | 0.09 | 0.20 |
| 1671 | 492.7 | 36.123 | 0.38 | 0.77 | 0.68 | 0.63 | 7.75 | 0.16 | 0.16 |
| 1711 | 488.9 | 36.254 | 0.42 | 0.76 | 0.68 | 0.64 | 9.71 | 0.10 | 0.15 |
| 1751 | 484.9 | 36.072 | 0.43 | 0.78 | 0.71 | 0.67 | 7.93 | 0.10 | 0.14 |
| 1791 | 488.8 | 36.253 | 0.42 | 0.79 | 0.69 | 0.65 | 8.33 | 0.11 | 0.19 |
| 1830 | 526.4 | 36.338 | 0.36 | 0.74 | 0.67 | 0.61 | 6.76 | 0.13 | 0.17 |
| 1870 | 550.9 | 36.757 | 0.34 | 0.71 | 0.63 | 0.58 | 10.97 | 0.17 | 0.22 |
| 1910 | 541.8 | 36.576 | 0.38 | 0.72 | 0.64 | 0.60 | 12.84 | 0.18 | 0.46 |
| 1950 | 585.8 | 36.684 | 0.30 | 0.72 | 0.62 | 0.57 | 14.25 | 0.16 | 0.25 |
| 1989 | 593.5 | 37.113 | 0.29 | 0.71 | 0.64 | 0.58 | 13.82 | 0.26 | 0.53 |
| 2029 | 683.3 | 38.835 | 0.18 | 0.46 | 0.36 | 0.34 | 14.02 | 1.32 | 1.44 |
| 2069 | 725.3 | 41.130 | 0.07 | 0.19 | 0.12 | 0.12 | 19.30 | 6.95 | 6.08 |
| 2109 | 758.5 | 41.081 | 0.02 | 0.03 | 0.02 | 0.02 | 30.61 | 12.04 | 11.73 |
| 2149 | 786.9 | 42.083 | 0.00 | 0.05 | 0.01 | 0.02 | 34.31 | 13.37 | 14.51 |
| 2188 | 812.1 | 42.904 | 0.01 | -0.01 | 0.01 | 0.01 | 32.16 | 11.67 | 16.51 |
| 2228 | 857.4 | 43.523 | 0.01 | 0.00 | -0.01 | 0.00 | 47.39 | 13.74 | 16.42 |

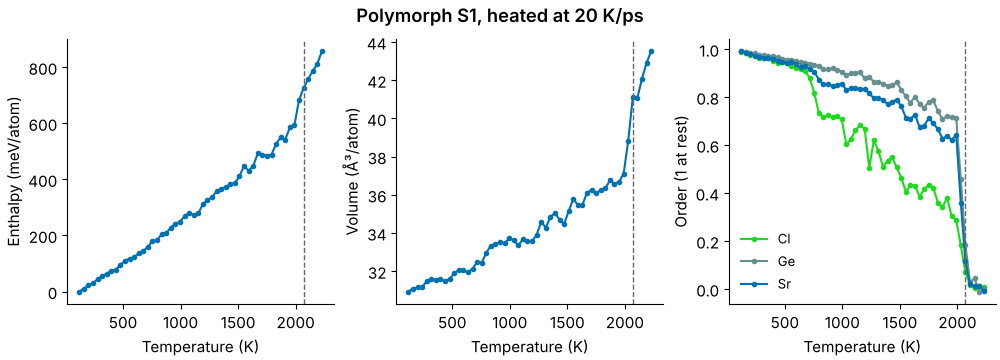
The enthalpy (from the first point), volume and each element's order as polymorph S1 is heated at 20 K/ps in the learned potential. The dashed line, at 2069 K, is where the order's mean over the atoms falls under 0.25 for good.

Heated at 20 K/ps, the crystal lost its order at about 2069 K and flowed from there. A perfect crystal with no surface superheats at this rate, so it would melt below where it flowed.

Another run, with the order's mean over the atoms, and the least move among the elements:

| T (K) | Enthalpy (meV/atom) | V (Å³/atom) | Mean order | Move |
| --- | --- | --- | --- | --- |
| 120 | 0.0 | 31.039 | 0.99 | 0.00 |
| 160 | 10.2 | 31.036 | 0.98 | 0.00 |
| 199 | 19.5 | 31.106 | 0.98 | 0.00 |
| 239 | 29.4 | 31.150 | 0.98 | 0.00 |
| 279 | 40.4 | 31.260 | 0.97 | 0.00 |
| 319 | 51.7 | 31.243 | 0.97 | 0.00 |
| 358 | 61.2 | 31.310 | 0.96 | 0.00 |
| 398 | 75.6 | 31.596 | 0.96 | 0.00 |
| 438 | 83.6 | 31.696 | 0.95 | 0.00 |
| 478 | 97.2 | 31.807 | 0.95 | 0.00 |
| 518 | 110.6 | 32.083 | 0.94 | 0.01 |
| 557 | 120.8 | 32.072 | 0.94 | 0.01 |
| 597 | 137.3 | 32.434 | 0.92 | 0.01 |
| 637 | 142.1 | 32.394 | 0.93 | 0.00 |
| 677 | 151.6 | 32.324 | 0.92 | 0.02 |
| 716 | 156.5 | 32.525 | 0.91 | 0.02 |
| 756 | 170.8 | 32.464 | 0.91 | 0.02 |
| 796 | 185.5 | 32.037 | 0.91 | 0.01 |
| 836 | 193.5 | 32.630 | 0.89 | 0.01 |
| 876 | 219.2 | 33.499 | 0.87 | 0.02 |
| 915 | 222.4 | 33.356 | 0.84 | 0.02 |
| 955 | 223.3 | 33.221 | 0.83 | 0.01 |
| 995 | 237.9 | 33.041 | 0.84 | 0.01 |
| 1035 | 248.3 | 33.589 | 0.82 | 0.01 |
| 1074 | 268.0 | 33.518 | 0.80 | 0.01 |
| 1114 | 272.0 | 33.837 | 0.80 | 0.01 |
| 1154 | 289.8 | 33.647 | 0.81 | 0.03 |
| 1194 | 300.8 | 33.733 | 0.81 | 0.02 |
| 1234 | 318.4 | 34.422 | 0.78 | 0.03 |
| 1273 | 353.8 | 34.693 | 0.72 | 0.03 |
| 1313 | 343.6 | 34.361 | 0.76 | 0.02 |
| 1353 | 348.0 | 34.123 | 0.76 | 0.06 |
| 1393 | 367.7 | 34.405 | 0.74 | 0.04 |
| 1433 | 388.6 | 34.502 | 0.72 | 0.07 |
| 1472 | 405.4 | 35.207 | 0.71 | 0.11 |
| 1512 | 408.6 | 35.658 | 0.69 | 0.05 |
| 1552 | 442.8 | 35.736 | 0.66 | 0.09 |
| 1592 | 463.2 | 36.044 | 0.65 | 0.08 |
| 1631 | 473.6 | 36.324 | 0.65 | 0.10 |
| 1671 | 500.9 | 37.108 | 0.61 | 0.14 |
| 1711 | 497.6 | 36.562 | 0.60 | 0.15 |
| 1751 | 506.1 | 36.882 | 0.62 | 0.16 |
| 1791 | 517.9 | 36.321 | 0.63 | 0.17 |
| 1830 | 535.3 | 36.796 | 0.58 | 0.20 |
| 1870 | 531.7 | 36.669 | 0.58 | 0.40 |
| 1910 | 585.0 | 37.270 | 0.51 | 0.63 |
| 1950 | 617.5 | 38.431 | 0.48 | 0.63 |
| 1989 | 657.3 | 38.450 | 0.26 | 2.98 |
| 2029 | 691.6 | 39.525 | 0.09 | 6.49 |
| 2069 | 760.8 | 41.643 | 0.02 | 7.34 |
| 2109 | 802.6 | 42.545 | 0.02 | 12.59 |
| 2149 | 826.0 | 43.780 | 0.01 | 13.28 |
| 2188 | 840.3 | 43.007 | 0.02 | 16.32 |

Another run, with the order's mean over the atoms, and the least move among the elements:

| T (K) | Enthalpy (meV/atom) | V (Å³/atom) | Mean order | Move |
| --- | --- | --- | --- | --- |
| 120 | 0.0 | 31.008 | 0.99 | 0.00 |
| 160 | 8.0 | 31.004 | 0.99 | 0.00 |
| 199 | 21.3 | 31.183 | 0.98 | 0.00 |
| 239 | 31.0 | 31.230 | 0.98 | 0.00 |
| 279 | 41.4 | 31.314 | 0.97 | 0.00 |
| 319 | 51.1 | 31.407 | 0.97 | 0.00 |
| 358 | 59.2 | 31.340 | 0.96 | 0.00 |
| 398 | 69.4 | 31.527 | 0.96 | 0.00 |
| 438 | 85.0 | 31.766 | 0.95 | 0.00 |
| 478 | 93.3 | 31.739 | 0.95 | 0.01 |
| 518 | 109.1 | 31.721 | 0.94 | 0.00 |
| 557 | 117.8 | 31.945 | 0.94 | 0.00 |
| 597 | 120.4 | 31.923 | 0.94 | 0.01 |
| 637 | 137.1 | 32.026 | 0.93 | 0.01 |
| 677 | 152.0 | 32.229 | 0.92 | 0.01 |
| 716 | 161.5 | 32.314 | 0.92 | 0.01 |
| 756 | 177.0 | 32.622 | 0.89 | 0.02 |
| 796 | 183.5 | 33.069 | 0.88 | 0.01 |
| 836 | 196.3 | 32.708 | 0.88 | 0.01 |
| 876 | 208.9 | 32.652 | 0.88 | 0.01 |
| 915 | 228.7 | 33.133 | 0.86 | 0.02 |
| 955 | 227.1 | 32.871 | 0.84 | 0.01 |
| 995 | 237.5 | 33.580 | 0.83 | 0.03 |
| 1035 | 260.7 | 33.722 | 0.81 | 0.02 |
| 1074 | 285.5 | 34.545 | 0.78 | 0.01 |
| 1114 | 270.8 | 33.546 | 0.79 | 0.01 |
| 1154 | 295.2 | 33.727 | 0.80 | 0.02 |
| 1194 | 313.2 | 34.210 | 0.79 | 0.02 |
| 1234 | 320.3 | 34.547 | 0.77 | 0.03 |
| 1273 | 335.7 | 34.355 | 0.75 | 0.02 |
| 1313 | 335.0 | 34.498 | 0.76 | 0.03 |
| 1353 | 359.6 | 34.493 | 0.75 | 0.04 |
| 1393 | 368.0 | 34.443 | 0.74 | 0.04 |
| 1433 | 376.9 | 34.777 | 0.73 | 0.04 |
| 1472 | 390.0 | 34.764 | 0.74 | 0.05 |
| 1512 | 400.5 | 34.858 | 0.73 | 0.03 |
| 1552 | 432.2 | 35.153 | 0.70 | 0.04 |
| 1592 | 426.7 | 34.996 | 0.70 | 0.06 |
| 1631 | 444.9 | 35.499 | 0.67 | 0.05 |
| 1671 | 477.2 | 36.123 | 0.63 | 0.16 |
| 1711 | 498.4 | 36.614 | 0.62 | 0.12 |
| 1751 | 520.7 | 36.587 | 0.62 | 0.16 |
| 1791 | 521.8 | 36.712 | 0.60 | 0.14 |
| 1830 | 520.5 | 36.195 | 0.59 | 0.16 |
| 1870 | 545.8 | 37.338 | 0.61 | 0.20 |
| 1910 | 575.8 | 37.512 | 0.55 | 0.24 |
| 1950 | 602.3 | 37.738 | 0.54 | 0.21 |
| 1989 | 599.8 | 38.256 | 0.54 | 0.25 |
| 2029 | 664.5 | 39.651 | 0.34 | 1.56 |
| 2069 | 758.9 | 41.020 | 0.08 | 6.65 |
| 2109 | 762.3 | 42.426 | 0.01 | 12.78 |
| 2149 | 791.9 | 42.473 | 0.01 | 8.61 |
| 2188 | 794.6 | 42.356 | 0.00 | 11.73 |
| 2228 | 831.5 | 42.494 | 0.01 | 13.19 |

Read in the same way, the runs give:

| Run | Order lost (K) | Flows (K) |
| --- | --- | --- |
| 1 | 2069 | 2069 |
| 2 | 2029 | 1989 |
| 3 | 2069 | 2029 |

Over 3 independent heating runs the order was lost at 2056 ± 20 K. That error is the runs' scatter, and leaves out the potential's own. It is the standard error of the mean, or half the step between rows if that is larger.

### The crystal beside its own melt

A second copy of the box was melted, and cooled to 1430 K. That melt and the crystal were each followed there for 8 ps at zero pressure. The enthalpy is from the crystal at rest. Errors are from five blocks, and are doubled, since blocks so short are correlated.

|  | Enthalpy (meV/atom) | V (Å³/atom) |
| --- | --- | --- |
| Crystal | 430.4 ± 4.0 | 35.170 ± 0.496 |
| Melt | 556.8 ± 23.0 | 37.969 ± 0.457 |

So the heat of melting at that temperature is 556.8 − 430.4 = 126 ± 23 meV per atom, and the volume changes by 37.969/35.170 − 1 = 8%. A melt that is thick at that temperature may not have had time to settle, which those errors leave out.

A surface takes away the barrier to melting, so such a melt was stacked on a slab of the crystal 33.9 Å thick, cut across the c axis where that leaves the least dipole. That gave 648 atoms, 53.7 Å long, with two interfaces of 442 Å². Copies settled for 4 ps at each temperature and then ran for 40 ps at zero pressure. Melting takes up heat and freezing gives it out, so the enthalpy shows which side grows. The table has it in meV per atom, from the mean of each run's first three values.

| Time (ps) | 1160 K | 1300 K | 1450 K | 1590 K | 1740 K | 1880 K |
| --- | --- | --- | --- | --- | --- | --- |
| 1 | 1.1 | 3.7 | -0.4 | -7.4 | -10.8 | -14.7 |
| 3 | -4.1 | -0.9 | 6.7 | 3.5 | -1.9 | 7.6 |
| 5 | 3.0 | -2.8 | -6.3 | 4.0 | 12.8 | 7.1 |
| 7 | -7.2 | -5.8 | -11.9 | 19.3 | 40.0 | -0.1 |
| 9 | -6.2 | 2.0 | -3.8 | 32.6 | 35.4 | 3.1 |
| 11 | -2.2 | -5.6 | 2.5 | 22.4 | 41.7 | 1.1 |
| 13 | 2.4 | -2.2 | -8.3 | 16.7 | 52.8 | 9.9 |
| 15 | -3.7 | -1.4 | -1.2 | 30.2 | 50.1 | 19.3 |
| 17 | -5.6 | -9.0 | 6.0 | 33.0 | 50.8 | 25.7 |
| 19 | -2.8 | -3.1 | 16.9 | 39.6 | 52.7 | 19.8 |
| 21 | 0.2 | -7.8 | 19.6 | 33.2 | 57.8 | 12.8 |
| 23 | 2.8 | -3.7 | 8.1 | 28.5 | 46.8 | 32.0 |
| 25 | 4.9 | -0.6 | 6.0 | 37.9 | 53.9 | 8.3 |
| 27 | -9.4 | 6.6 | 6.8 | 55.4 | 59.0 | 25.4 |
| 29 | -10.7 | 4.5 | 8.2 | 55.6 | 59.6 | 8.5 |
| 31 | -3.7 | 6.2 | 16.1 | 54.9 | 55.7 | 11.3 |
| 33 | -5.5 | -4.7 | 19.4 | 49.3 | 38.2 | 3.9 |
| 35 | -1.3 | 5.9 | 22.9 | 39.2 | 29.9 | 17.5 |
| 37 | -7.1 | 2.4 | 28.5 | 51.2 | 45.4 | 20.4 |
| 39 | 2.3 | 3.5 | 20.2 | 55.3 | 49.5 | 29.9 |

The mean of the last three values, over the heat of melting of 126 meV per atom, is the run's rise, which is about the share of the box that melted between those times. It misses what melted sooner, so it can be small in a hot run whose slab has gone. Its error is from the scatter between successive values, taken 1.6 times since they are correlated. The table also gives the share of each element's atoms in the slab that ended within 1.5 Å of where they began, and the share of the melt's atoms within 0.7 Å of the crystal's lattice, carried on beyond its faces, at the start and at the end. A run melts if its rise is over 6% and over twice its error. If instead no element kept 30% of its places, its slab counts as gone, by melting while it settled, provided that a colder run melted. Otherwise it has only left its places, as sliding would do too. It grows if half the melt ends on the lattice, or if the enthalpy fell by 6% and the share on the lattice rose by 10 points, since a cold melt also gives out heat by relaxing.

| T (K) | Rise (%) | Cl kept (%) | Ge kept (%) | Sr kept (%) | Melt on the lattice (%) | Verdict |
| --- | --- | --- | --- | --- | --- | --- |
| 1160 | -2 ± 4 | 27 | 83 | 79 | 3 to 2 | steady |
| 1300 | 3 ± 4 | 16 | 75 | 78 | 1 to 5 | steady |
| 1450 | 19 ± 5 | 8 | 66 | 53 | 2 to 1 | melts |
| 1590 | 38 ± 6 | 0 | 6 | 3 | 4 to 0 | melts |
| 1740 | 33 ± 7 | 0 | 0 | 0 | 2 to 1 | melts |
| 1880 | 18 ± 9 | 0 | 1 | 0 | 1 to 2 | melts |

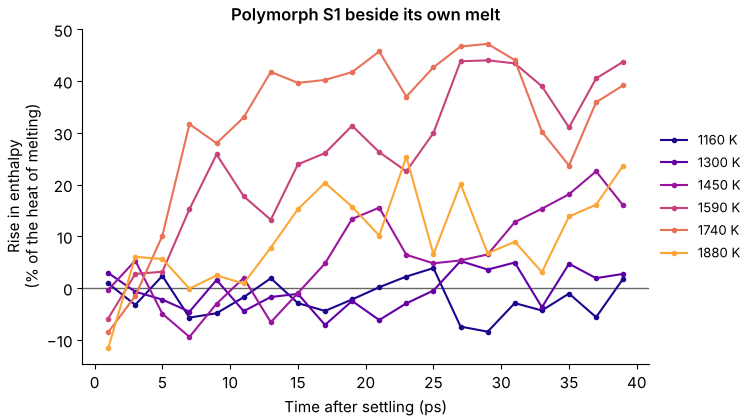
The enthalpy of a box of polymorph S1 and its melt against time, at 6 temperatures, from each run's start and as a share of the heat of melting. A rising line is melting, and a falling one is growth or a relaxing melt. A level line is a slab that neither melts nor grows, or one that has already gone.

Beside its own melt it melted from 1450 K, and at 1300 K did not clearly melt in 40 ps. It was never seen to grow, so the melting point may be well below 1450 K, and below runs in which the slab stood. A complex crystal grows far more slowly than it melts, and a slab this thin can melt a little below the bulk. This is melting to a liquid of the same composition, and a real sample may first split into other compounds, which takes longer than any of these runs.

### Runs at fixed temperatures

Independent runs began from the crystal at rest. Each settled for 10 ps and was measured for 20 ps at zero pressure, and then ran for 20 ps in its mean cell with a weak thermostat, so that the vibrations are undisturbed. The temperatures were chosen from the runs above. The enthalpy is measured from the crystal at rest, and errors are from five blocks.

| T set (K) | T found (K) | Enthalpy (meV/atom) | V (Å³/atom) | a (Å) | b (Å) | c (Å) | α (°) | β (°) | γ (°) |
| --- | --- | --- | --- | --- | --- | --- | --- | --- | --- |
| 300 | 293 | 77.4 ± 1.0 | 31.419 ± 0.044 | 7.583 ± 0.014 | 9.098 ± 0.005 | 16.399 ± 0.022 | 90.07 ± 0.10 | 90.25 ± 0.39 | 90.20 ± 0.10 |
| 550 | 535 | 144.0 ± 1.6 | 31.990 ± 0.071 | 7.605 ± 0.013 | 9.136 ± 0.009 | 16.578 ± 0.012 | 90.06 ± 0.16 | 89.44 ± 0.12 | 89.59 ± 0.19 |
| 800 | 797 | 217.5 ± 3.0 | 32.826 ± 0.047 | 7.750 ± 0.023 | 9.082 ± 0.013 | 16.812 ± 0.035 | 90.04 ± 0.13 | 87.22 ± 0.37 | 89.86 ± 0.12 |
| 1075 | 1064 | 303.1 ± 2.8 | 33.818 ± 0.141 | 7.883 ± 0.035 | 9.148 ± 0.019 | 16.892 ± 0.044 | 90.04 ± 0.14 | 91.25 ± 0.46 | 90.27 ± 0.11 |
| 1325 | 1305 | 379.7 ± 4.6 | 34.606 ± 0.197 | 7.909 ± 0.040 | 9.211 ± 0.011 | 17.118 ± 0.051 | 89.72 ± 0.36 | 92.12 ± 0.21 | 90.54 ± 0.29 |

A run that is still changing shows a drift. These are successive tenths of each measured stretch, as the enthalpy in meV per atom and V in Å³ per atom.

| Tenth | 300 K | 550 K | 800 K | 1075 K | 1325 K |
| --- | --- | --- | --- | --- | --- |
| 1 | 75.5, 31.348 | 137.4, 31.761 | 222.0, 32.544 | 297.0, 33.685 | 363.1, 33.967 |
| 2 | 73.6, 31.379 | 140.3, 31.889 | 216.9, 32.941 | 297.8, 33.935 | 367.2, 34.143 |
| 3 | 76.4, 31.320 | 147.7, 31.977 | 208.4, 32.946 | 310.5, 34.029 | 379.1, 34.298 |
| 4 | 76.6, 31.369 | 140.9, 31.802 | 212.0, 32.845 | 308.7, 34.442 | 382.5, 34.772 |
| 5 | 78.6, 31.488 | 141.7, 31.959 | 213.9, 32.917 | 304.1, 34.017 | 368.0, 34.410 |
| 6 | 74.8, 31.322 | 143.6, 31.903 | 207.7, 32.761 | 298.1, 33.734 | 390.9, 34.510 |
| 7 | 77.6, 31.231 | 146.4, 32.091 | 223.4, 32.712 | 294.0, 33.481 | 394.1, 35.057 |
| 8 | 80.1, 31.551 | 147.5, 32.086 | 226.0, 32.682 | 301.0, 33.216 | 394.8, 35.479 |
| 9 | 82.5, 31.623 | 149.2, 32.285 | 224.5, 32.944 | 303.4, 33.802 | 386.5, 34.995 |
| 10 | 78.7, 31.560 | 145.4, 32.145 | 220.2, 32.965 | 316.5, 33.842 | 370.9, 34.433 |

Straight lines were put through the runs at 300 and 550 K. They take the two coldest runs, and further ones for as long as the framework stands, no element diffuses and the relaxed frame stays within 3 meV per atom of the coldest's (below). A line's slope is Σ (T − T̄) y / Σ (T − T̄)², where T is the temperature found and Σ (T − T̄)² = 29282 K². With y = ln V, the volume's expansion is 2.178/29282 = 74 ± 11 × 10⁻⁶/K. The same for a, b and c gives 12 ± 10, 17 ± 5 and 45 ± 6 × 10⁻⁶/K. With y the enthalpy in meV, the heat capacity is 8059/29282 = 0.2752 meV/K per atom, or 3.19 ± 0.09 k. The errors are from the blocks' errors, or from the points' scatter about the line where that is larger. These are means over that range with classical nuclei, and a classical harmonic crystal has exactly 3 k. Here the frame from 550 K relaxes to 3.9 meV per atom above that from 300 K, so the slopes need not be those of the undisturbed crystal at 300 K.

### Whether it survives

The last frame of each run was relaxed at 0 K, cell and all. A crystal that only vibrated returns to its starting energy, one that gathered defects ends above it, and an end below it is a lower structure or distortion that this box can hold. The framework counts as standing if the order's mean over the atoms is over 0.2 and some element's is over 0.3.

| T (K) | Cl order | Ge order | Sr order | Mean order | Relaxed energy (meV/atom) | Relaxed V (Å³/atom) | Atoms off their sites |
| --- | --- | --- | --- | --- | --- | --- | --- |
| 300 | 0.96 | 0.98 | 0.97 | 0.97 | 0.0 | 30.751 | 0 |
| 550 | 0.92 | 0.95 | 0.94 | 0.94 | 3.9 | 30.657 | 24 Sr |
| 800 | 0.76 | 0.91 | 0.88 | 0.86 | 2.8 | 31.170 | 12 Cl, 25 Sr |
| 1075 | 0.64 | 0.90 | 0.85 | 0.81 | 6.9 | 31.301 | 19 Cl, 19 Sr |
| 1325 | 0.54 | 0.85 | 0.79 | 0.75 | 7.4 | 31.346 | 20 Cl, 22 Sr |

The framework stood for 50 ps at 300, 550, 800, 1075 and 1325 K. Relaxed at 0 K, the last frame from 300 K returned to the starting structure. That from 1325 K ended 7.4 meV per atom above the starting structure, with 42 atoms more than 0.7 Å from any starting site of their element, and 550, 800 and 1075 K gave a higher state too. Cl diffused through the standing framework at 1075 and 1325 K, with D = 1.0 × 10⁻⁵ cm²/s at 1325 K. Most Cl atoms were at some time over 1 Å from their first site at 800 K, though no D was resolved. Wide swings, groups that turn or tilt, and a few hops can each do that.

### Thermal motion

The atoms' paths were followed over the last 40 ps of each run.

The mean squared displacement of Cl, in Å²:

| Time (ps) | 300 K | 550 K | 800 K | 1075 K | 1325 K |
| --- | --- | --- | --- | --- | --- |
| 0.05 | 0.046 | 0.085 | 0.127 | 0.167 | 0.215 |
| 0.10 | 0.118 | 0.226 | 0.350 | 0.467 | 0.606 |
| 0.15 | 0.138 | 0.290 | 0.486 | 0.672 | 0.891 |
| 0.26 | 0.129 | 0.319 | 0.626 | 0.915 | 1.221 |
| 0.46 | 0.113 | 0.310 | 0.749 | 1.226 | 1.675 |
| 0.77 | 0.120 | 0.295 | 0.755 | 1.431 | 2.058 |
| 1.33 | 0.107 | 0.282 | 0.740 | 1.674 | 2.549 |
| 2.29 | 0.114 | 0.293 | 0.750 | 2.083 | 3.333 |
| 3.98 | 0.114 | 0.298 | 0.768 | 2.881 | 4.407 |
| 6.02 | 0.120 | 0.304 | 0.756 | 3.771 | 5.609 |
| 8.01 | 0.118 | 0.306 | 0.790 | 4.659 | 6.764 |
| 10.00 | 0.111 | 0.301 | 0.801 | 5.580 | 8.395 |
| 11.98 | 0.119 | 0.296 | 0.770 | 6.387 | 9.589 |
| 13.97 | 0.114 | 0.296 | 0.803 | 7.086 | 10.196 |
| 16.01 | 0.116 | 0.295 | 0.841 | 7.979 | 11.918 |

The mean squared displacement of Ge, in Å²:

| Time (ps) | 300 K | 550 K | 800 K | 1075 K | 1325 K |
| --- | --- | --- | --- | --- | --- |
| 0.05 | 0.023 | 0.043 | 0.063 | 0.085 | 0.109 |
| 0.10 | 0.065 | 0.121 | 0.177 | 0.247 | 0.321 |
| 0.15 | 0.084 | 0.159 | 0.233 | 0.343 | 0.461 |
| 0.26 | 0.071 | 0.139 | 0.200 | 0.320 | 0.459 |
| 0.46 | 0.081 | 0.156 | 0.224 | 0.358 | 0.510 |
| 0.77 | 0.078 | 0.147 | 0.199 | 0.340 | 0.487 |
| 1.33 | 0.065 | 0.133 | 0.194 | 0.325 | 0.461 |
| 2.29 | 0.069 | 0.138 | 0.191 | 0.335 | 0.486 |
| 3.98 | 0.072 | 0.142 | 0.201 | 0.353 | 0.468 |
| 6.02 | 0.075 | 0.146 | 0.198 | 0.344 | 0.478 |
| 8.01 | 0.074 | 0.141 | 0.204 | 0.349 | 0.481 |
| 10.00 | 0.072 | 0.143 | 0.208 | 0.343 | 0.472 |
| 11.98 | 0.077 | 0.143 | 0.195 | 0.345 | 0.486 |
| 13.97 | 0.071 | 0.146 | 0.200 | 0.355 | 0.483 |
| 16.01 | 0.072 | 0.153 | 0.207 | 0.335 | 0.478 |

The mean squared displacement of Sr, in Å²:

| Time (ps) | 300 K | 550 K | 800 K | 1075 K | 1325 K |
| --- | --- | --- | --- | --- | --- |
| 0.05 | 0.020 | 0.037 | 0.054 | 0.072 | 0.093 |
| 0.10 | 0.062 | 0.116 | 0.170 | 0.229 | 0.296 |
| 0.15 | 0.096 | 0.181 | 0.270 | 0.370 | 0.487 |
| 0.26 | 0.115 | 0.227 | 0.340 | 0.487 | 0.660 |
| 0.46 | 0.115 | 0.244 | 0.345 | 0.536 | 0.735 |
| 0.77 | 0.111 | 0.229 | 0.304 | 0.510 | 0.700 |
| 1.33 | 0.092 | 0.214 | 0.304 | 0.492 | 0.665 |
| 2.29 | 0.097 | 0.224 | 0.301 | 0.504 | 0.696 |
| 3.98 | 0.103 | 0.236 | 0.311 | 0.533 | 0.683 |
| 6.02 | 0.110 | 0.237 | 0.316 | 0.520 | 0.672 |
| 8.01 | 0.109 | 0.245 | 0.320 | 0.514 | 0.698 |
| 10.00 | 0.109 | 0.239 | 0.315 | 0.541 | 0.684 |
| 11.98 | 0.108 | 0.228 | 0.311 | 0.530 | 0.698 |
| 13.97 | 0.100 | 0.238 | 0.320 | 0.529 | 0.689 |
| 16.01 | 0.106 | 0.248 | 0.302 | 0.557 | 0.707 |

U is the variance of an atom's position along one direction, for the atoms that kept to one site, with their mean position over each picosecond within 1 Å of it, and B = 8π²U is the thermal factor that diffraction would measure. Their errors are from the scatter among copies of one site, and from how far the run was off its temperature, and are doubled, since the copies don't move independently. The counts and the furthest move compare an atom's mean position in the last picosecond with that in the first, so they leave out vibration and fast turning. D is a sixth of the slope of the mean squared displacement, between a tenth and four tenths of the run. It is resolved if it's over three times its error, from resampling the atoms, and ten atoms went beyond 2 Å, or if it's over twice its error and five went beyond 6 Å. The element then diffuses if two went beyond 6 Å, and otherwise D is an upper limit. Short of that, it changes place if any atom went beyond 2 Å, and strays if over a quarter of its atoms didn't keep to one site. Otherwise it vibrates, off its site if half its atoms ended over 0.5 Å from any.

| T (K) | Element | Atoms | Kept one site | Median from a site (Å) | U (Å²) | B (Å²) | Over 2 Å | Over 6 Å | Furthest (Å) | D (cm²/s) | Verdict |
| --- | --- | --- | --- | --- | --- | --- | --- | --- | --- | --- | --- |
| 300 | Cl | 48 | 48 | 0.04 | 0.0193 ± 0.0010 | 1.52 ± 0.08 | 0 | 0 | 0.1 | not resolved | vibrates |
| 300 | Ge | 48 | 48 | 0.04 | 0.0122 ± 0.0006 | 0.97 ± 0.05 | 0 | 0 | 0.1 | not resolved | vibrates |
| 300 | Sr | 120 | 120 | 0.06 | 0.0176 ± 0.0009 | 1.39 ± 0.07 | 0 | 0 | 0.2 | not resolved | vibrates |
| 550 | Cl | 48 | 48 | 0.40 | 0.0511 ± 0.0033 | 4.03 ± 0.26 | 0 | 0 | 0.8 | not resolved | vibrates |
| 550 | Ge | 48 | 48 | 0.13 | 0.0239 ± 0.0013 | 1.89 ± 0.11 | 0 | 0 | 0.3 | not resolved | vibrates |
| 550 | Sr | 120 | 108 | 0.32 | 0.0392 ± 0.0022 | 3.10 ± 0.17 | 0 | 0 | 1.2 | not resolved | vibrates |
| 800 | Cl | 48 | 20 | 0.48 | 0.1220 ± 0.0049 | 9.63 ± 0.39 | 0 | 0 | 0.7 | not resolved | strays |
| 800 | Ge | 48 | 48 | 0.20 | 0.0337 ± 0.0006 | 2.66 ± 0.05 | 0 | 0 | 0.2 | not resolved | vibrates |
| 800 | Sr | 120 | 103 | 0.42 | 0.0490 ± 0.0007 | 3.87 ± 0.06 | 0 | 0 | 0.7 | not resolved | vibrates |
| 1075 | Cl | 48 | 0 | 0.50 | none | none | 28 | 4 | 10.3 | 7.04e-6 ± 9.61e-7 | diffuses |
| 1075 | Ge | 48 | 47 | 0.19 | 0.0568 ± 0.0015 | 4.48 ± 0.12 | 0 | 0 | 0.5 | not resolved | vibrates |
| 1075 | Sr | 120 | 90 | 0.38 | 0.0829 ± 0.0021 | 6.54 ± 0.16 | 0 | 0 | 0.9 | not resolved | vibrates |
| 1325 | Cl | 48 | 0 | 0.76 | none | none | 33 | 11 | 10.1 | 1.03e-5 ± 1.48e-6 | diffuses |
| 1325 | Ge | 48 | 48 | 0.19 | 0.0790 ± 0.0028 | 6.23 ± 0.22 | 0 | 0 | 0.4 | not resolved | vibrates |
| 1325 | Sr | 120 | 74 | 0.44 | 0.1045 ± 0.0037 | 8.25 ± 0.29 | 0 | 0 | 0.8 | not resolved | strays |

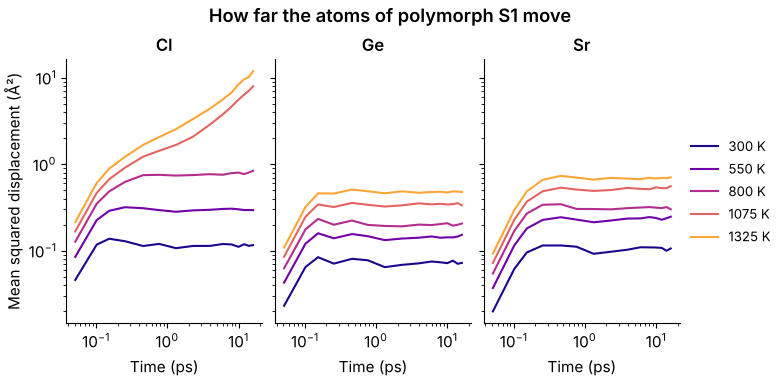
Each element's mean squared displacement against time in polymorph S1, with no defects put in. A level line is bounded motion, such as vibration or a group's turning, and one that keeps rising is hopping, diffusion or the sliding of layers or chains.

### Radial distributions

g(r) is the density of one element's atoms at a distance r from another's, over their mean density. It was gathered in the mean cell in steps of 0.05 Å, and is printed in steps of 0.1 Å from the first that isn't empty.

At 300 K:

| r (Å) | Cl–Cl | Cl–Ge | Cl–Sr | Ge–Ge | Ge–Sr | Sr–Sr |
| --- | --- | --- | --- | --- | --- | --- |
| 2.75 | 0 | 0 | 0.18 | 0 | 0 | 0 |
| 2.85 | 0 | 0 | 1.50 | 0 | 0.02 | 0 |
| 2.95 | 0 | 0 | 4.71 | 0 | 0.52 | 0 |
| 3.05 | 0.02 | 0 | 7.07 | 0 | 3.10 | 0 |
| 3.15 | 0.30 | 0 | 6.09 | 0 | 6.58 | 0 |
| 3.25 | 1.28 | 0 | 3.89 | 0 | 7.45 | 0 |
| 3.35 | 3.84 | 0 | 2.04 | 0 | 6.39 | 0.04 |
| 3.45 | 5.03 | 0 | 1.02 | 0 | 4.41 | 0.36 |
| 3.55 | 4.24 | 0 | 0.53 | 0 | 2.47 | 1.34 |
| 3.65 | 2.30 | 0 | 0.28 | 0 | 1.14 | 2.57 |
| 3.75 | 0.99 | 0.01 | 0.09 | 0 | 0.55 | 3.12 |
| 3.85 | 0.39 | 0.10 | 0.07 | 0 | 0.31 | 2.35 |
| 3.95 | 0.18 | 0.45 | 0.02 | 0.07 | 0.26 | 1.62 |
| 4.05 | 0.15 | 1.24 | 0.01 | 0.34 | 0.25 | 1.69 |
| 4.15 | 0.26 | 1.97 | 0 | 1.10 | 0.33 | 2.14 |
| 4.25 | 0.34 | 1.94 | 0 | 1.62 | 0.37 | 2.24 |
| 4.35 | 0.48 | 1.84 | 0 | 1.87 | 0.34 | 1.83 |
| 4.45 | 0.75 | 3.03 | 0.03 | 1.66 | 0.31 | 1.22 |
| 4.55 | 0.84 | 4.05 | 0.05 | 1.48 | 0.28 | 0.95 |
| 4.65 | 0.77 | 3.65 | 0.13 | 1.42 | 0.14 | 0.80 |
| 4.75 | 0.73 | 2.64 | 0.22 | 1.21 | 0.08 | 0.82 |
| 4.85 | 0.47 | 1.97 | 0.44 | 1.86 | 0.04 | 0.81 |
| 4.95 | 0.29 | 1.64 | 0.67 | 3.29 | 0.02 | 0.72 |
| 5.05 | 0.14 | 1.48 | 0.87 | 4.43 | 0 | 0.69 |
| 5.15 | 0.04 | 1.35 | 0.91 | 3.28 | 0 | 0.66 |
| 5.25 | 0.07 | 1.27 | 0.84 | 1.93 | 0 | 0.68 |
| 5.35 | 0.12 | 1.46 | 0.71 | 1.42 | 0 | 0.77 |
| 5.45 | 0.41 | 1.33 | 0.85 | 0.90 | 0 | 0.77 |
| 5.55 | 0.81 | 1.16 | 1.32 | 0.37 | 0.01 | 0.68 |
| 5.65 | 1.21 | 0.89 | 1.92 | 0.15 | 0.04 | 0.48 |
| 5.75 | 1.35 | 0.62 | 2.25 | 0.07 | 0.18 | 0.47 |
| 5.85 | 1.33 | 0.56 | 2.14 | 0.11 | 0.49 | 0.79 |
| 5.95 | 1.16 | 0.87 | 1.59 | 0.42 | 1.11 | 1.36 |

At 550 K:

| r (Å) | Cl–Cl | Cl–Ge | Cl–Sr | Ge–Ge | Ge–Sr | Sr–Sr |
| --- | --- | --- | --- | --- | --- | --- |
| 2.65 | 0 | 0 | 0.07 | 0 | 0 | 0 |
| 2.75 | 0 | 0 | 0.71 | 0 | 0.01 | 0 |
| 2.85 | 0 | 0 | 2.46 | 0 | 0.17 | 0 |
| 2.95 | 0.01 | 0 | 4.45 | 0 | 1.18 | 0 |
| 3.05 | 0.10 | 0 | 5.29 | 0 | 3.71 | 0 |
| 3.15 | 0.58 | 0 | 4.57 | 0 | 5.82 | 0.01 |
| 3.25 | 1.52 | 0 | 3.33 | 0 | 6.45 | 0.04 |
| 3.35 | 2.38 | 0 | 2.30 | 0 | 5.84 | 0.17 |
| 3.45 | 3.11 | 0 | 1.42 | 0 | 4.19 | 0.61 |
| 3.55 | 3.31 | 0.01 | 0.85 | 0 | 2.54 | 1.28 |
| 3.65 | 2.77 | 0 | 0.57 | 0 | 1.65 | 2.02 |
| 3.75 | 1.91 | 0.05 | 0.43 | 0.01 | 0.89 | 2.46 |
| 3.85 | 1.39 | 0.24 | 0.28 | 0.06 | 0.63 | 2.41 |
| 3.95 | 0.90 | 0.51 | 0.24 | 0.23 | 0.44 | 2.13 |
| 4.05 | 0.93 | 1.10 | 0.16 | 0.49 | 0.37 | 2.06 |
| 4.15 | 0.69 | 1.58 | 0.16 | 0.80 | 0.37 | 2.01 |
| 4.25 | 0.56 | 1.86 | 0.16 | 1.40 | 0.29 | 1.93 |
| 4.35 | 0.63 | 2.32 | 0.16 | 1.68 | 0.29 | 1.74 |
| 4.45 | 0.67 | 2.86 | 0.17 | 1.69 | 0.27 | 1.44 |
| 4.55 | 0.64 | 3.24 | 0.26 | 1.62 | 0.18 | 1.22 |
| 4.65 | 0.42 | 3.19 | 0.33 | 1.45 | 0.17 | 0.96 |
| 4.75 | 0.39 | 2.90 | 0.37 | 1.41 | 0.11 | 0.87 |
| 4.85 | 0.24 | 2.36 | 0.50 | 2.22 | 0.08 | 0.76 |
| 4.95 | 0.23 | 1.88 | 0.53 | 2.93 | 0.04 | 0.66 |
| 5.05 | 0.24 | 1.61 | 0.60 | 3.54 | 0.02 | 0.59 |
| 5.15 | 0.21 | 1.33 | 0.61 | 3.36 | 0.02 | 0.53 |
| 5.25 | 0.25 | 1.39 | 0.68 | 2.37 | 0.01 | 0.52 |
| 5.35 | 0.30 | 1.28 | 0.79 | 1.55 | 0 | 0.53 |
| 5.45 | 0.41 | 1.16 | 0.93 | 0.98 | 0.01 | 0.56 |
| 5.55 | 0.57 | 1.02 | 1.16 | 0.56 | 0.03 | 0.62 |
| 5.65 | 0.82 | 0.88 | 1.49 | 0.28 | 0.08 | 0.71 |
| 5.75 | 1.02 | 0.78 | 1.62 | 0.12 | 0.20 | 0.89 |
| 5.85 | 1.23 | 0.90 | 1.69 | 0.14 | 0.47 | 1.19 |
| 5.95 | 1.36 | 1.06 | 1.76 | 0.23 | 0.87 | 1.52 |

At 800 K:

| r (Å) | Cl–Cl | Cl–Ge | Cl–Sr | Ge–Ge | Ge–Sr | Sr–Sr |
| --- | --- | --- | --- | --- | --- | --- |
| 2.55 | 0 | 0 | 0.02 | 0 | 0 | 0 |
| 2.65 | 0 | 0 | 0.32 | 0 | 0 | 0 |
| 2.75 | 0 | 0 | 1.24 | 0 | 0.06 | 0 |
| 2.85 | 0.01 | 0 | 2.89 | 0 | 0.40 | 0 |
| 2.95 | 0.07 | 0 | 3.90 | 0 | 1.67 | 0 |
| 3.05 | 0.21 | 0 | 4.20 | 0 | 4.01 | 0 |
| 3.15 | 0.38 | 0 | 3.73 | 0 | 5.65 | 0.02 |
| 3.25 | 0.88 | 0 | 2.86 | 0 | 5.94 | 0.11 |
| 3.35 | 1.70 | 0 | 2.04 | 0 | 5.47 | 0.30 |
| 3.45 | 2.22 | 0 | 1.46 | 0 | 3.97 | 0.69 |
| 3.55 | 2.43 | 0.01 | 0.97 | 0.02 | 2.75 | 1.03 |
| 3.65 | 2.45 | 0.03 | 0.81 | 0.05 | 1.76 | 1.52 |
| 3.75 | 2.19 | 0.15 | 0.61 | 0.06 | 1.08 | 1.96 |
| 3.85 | 1.92 | 0.25 | 0.52 | 0.10 | 0.71 | 2.23 |
| 3.95 | 1.67 | 0.53 | 0.49 | 0.32 | 0.42 | 2.49 |
| 4.05 | 1.39 | 0.84 | 0.37 | 0.48 | 0.29 | 2.37 |
| 4.15 | 1.10 | 1.39 | 0.32 | 0.87 | 0.23 | 2.29 |
| 4.25 | 0.99 | 1.82 | 0.34 | 0.97 | 0.23 | 1.92 |
| 4.35 | 0.92 | 2.21 | 0.38 | 1.29 | 0.24 | 1.63 |
| 4.45 | 0.73 | 2.61 | 0.35 | 1.37 | 0.24 | 1.44 |
| 4.55 | 0.53 | 2.95 | 0.38 | 1.42 | 0.25 | 1.19 |
| 4.65 | 0.54 | 3.32 | 0.38 | 1.36 | 0.25 | 1.06 |
| 4.75 | 0.49 | 3.18 | 0.46 | 1.80 | 0.20 | 0.97 |
| 4.85 | 0.50 | 2.77 | 0.49 | 2.43 | 0.17 | 0.79 |
| 4.95 | 0.49 | 2.28 | 0.51 | 3.15 | 0.12 | 0.73 |
| 5.05 | 0.45 | 1.78 | 0.59 | 3.35 | 0.09 | 0.59 |
| 5.15 | 0.62 | 1.41 | 0.62 | 3.32 | 0.06 | 0.49 |
| 5.25 | 0.60 | 1.12 | 0.66 | 2.56 | 0.04 | 0.45 |
| 5.35 | 0.67 | 0.90 | 0.71 | 1.92 | 0.02 | 0.46 |
| 5.45 | 0.77 | 0.77 | 0.88 | 1.13 | 0.03 | 0.49 |
| 5.55 | 0.64 | 0.68 | 1.02 | 0.64 | 0.04 | 0.65 |
| 5.65 | 0.76 | 0.64 | 1.22 | 0.34 | 0.11 | 0.84 |
| 5.75 | 0.80 | 0.74 | 1.41 | 0.16 | 0.24 | 1.16 |
| 5.85 | 0.79 | 0.95 | 1.54 | 0.07 | 0.46 | 1.39 |
| 5.95 | 0.86 | 1.25 | 1.68 | 0.13 | 0.79 | 1.65 |

At 1075 K:

| r (Å) | Cl–Cl | Cl–Ge | Cl–Sr | Ge–Ge | Ge–Sr | Sr–Sr |
| --- | --- | --- | --- | --- | --- | --- |
| 2.55 | 0 | 0 | 0.12 | 0 | 0 | 0 |
| 2.65 | 0 | 0 | 0.56 | 0 | 0.02 | 0 |
| 2.75 | 0.04 | 0 | 1.66 | 0 | 0.14 | 0 |
| 2.85 | 0.04 | 0 | 3.06 | 0.04 | 0.66 | 0 |
| 2.95 | 0.18 | 0 | 3.67 | 0 | 1.97 | 0 |
| 3.05 | 0.56 | 0 | 3.73 | 0.02 | 3.68 | 0.01 |
| 3.15 | 1.12 | 0 | 3.21 | 0.03 | 4.78 | 0.04 |
| 3.25 | 1.49 | 0 | 2.54 | 0 | 5.36 | 0.09 |
| 3.35 | 2.16 | 0 | 2.02 | 0.02 | 4.99 | 0.30 |
| 3.45 | 2.27 | 0 | 1.49 | 0.02 | 3.96 | 0.57 |
| 3.55 | 2.50 | 0.01 | 1.18 | 0.04 | 2.98 | 1.02 |
| 3.65 | 2.49 | 0.08 | 0.85 | 0.07 | 2.07 | 1.43 |
| 3.75 | 1.88 | 0.18 | 0.71 | 0.17 | 1.50 | 1.78 |
| 3.85 | 1.90 | 0.28 | 0.59 | 0.13 | 1.02 | 2.14 |
| 3.95 | 1.59 | 0.62 | 0.57 | 0.31 | 0.71 | 2.21 |
| 4.05 | 1.16 | 0.99 | 0.47 | 0.56 | 0.49 | 2.32 |
| 4.15 | 1.14 | 1.39 | 0.47 | 0.62 | 0.37 | 2.19 |
| 4.25 | 0.89 | 1.78 | 0.42 | 1.05 | 0.29 | 2.05 |
| 4.35 | 0.84 | 2.30 | 0.40 | 1.19 | 0.25 | 1.82 |
| 4.45 | 0.60 | 2.65 | 0.39 | 1.16 | 0.21 | 1.60 |
| 4.55 | 0.58 | 2.74 | 0.43 | 1.38 | 0.21 | 1.29 |
| 4.65 | 0.49 | 2.79 | 0.41 | 1.61 | 0.18 | 1.10 |
| 4.75 | 0.43 | 2.62 | 0.44 | 2.02 | 0.17 | 0.93 |
| 4.85 | 0.50 | 2.42 | 0.50 | 2.37 | 0.15 | 0.86 |
| 4.95 | 0.46 | 2.01 | 0.53 | 2.74 | 0.15 | 0.68 |
| 5.05 | 0.44 | 1.64 | 0.55 | 3.10 | 0.12 | 0.63 |
| 5.15 | 0.59 | 1.51 | 0.62 | 2.72 | 0.10 | 0.59 |
| 5.25 | 0.47 | 1.11 | 0.69 | 2.28 | 0.07 | 0.57 |
| 5.35 | 0.52 | 1.03 | 0.78 | 1.97 | 0.06 | 0.53 |
| 5.45 | 0.49 | 1.03 | 0.91 | 1.42 | 0.06 | 0.56 |
| 5.55 | 0.67 | 0.82 | 1.01 | 0.90 | 0.08 | 0.65 |
| 5.65 | 0.76 | 0.88 | 1.15 | 0.70 | 0.15 | 0.84 |
| 5.75 | 0.79 | 0.97 | 1.24 | 0.46 | 0.25 | 1.00 |
| 5.85 | 0.82 | 1.11 | 1.38 | 0.27 | 0.44 | 1.23 |
| 5.95 | 0.92 | 1.33 | 1.50 | 0.29 | 0.65 | 1.42 |

At 1325 K:

| r (Å) | Cl–Cl | Cl–Ge | Cl–Sr | Ge–Ge | Ge–Sr | Sr–Sr |
| --- | --- | --- | --- | --- | --- | --- |
| 2.25 | 0 | 0 | 0 | 0.02 | 0 | 0 |
| 2.35 | 0 | 0 | 0 | 0 | 0 | 0 |
| 2.45 | 0 | 0 | 0.03 | 0 | 0 | 0 |
| 2.55 | 0 | 0 | 0.29 | 0 | 0 | 0 |
| 2.65 | 0 | 0 | 0.98 | 0 | 0.03 | 0 |
| 2.75 | 0.04 | 0 | 1.92 | 0 | 0.31 | 0 |
| 2.85 | 0.14 | 0 | 2.62 | 0 | 1.08 | 0 |
| 2.95 | 0.37 | 0 | 3.28 | 0.04 | 2.15 | 0 |
| 3.05 | 0.60 | 0 | 3.13 | 0.05 | 3.52 | 0.02 |
| 3.15 | 0.96 | 0.01 | 2.94 | 0.04 | 4.61 | 0.06 |
| 3.25 | 1.77 | 0.01 | 2.47 | 0.02 | 4.84 | 0.20 |
| 3.35 | 2.08 | 0.01 | 2.03 | 0.03 | 4.37 | 0.39 |
| 3.45 | 2.08 | 0.02 | 1.58 | 0.08 | 3.57 | 0.64 |
| 3.55 | 2.16 | 0.05 | 1.20 | 0.07 | 3.05 | 1.04 |
| 3.65 | 2.30 | 0.13 | 0.96 | 0.12 | 2.28 | 1.34 |
| 3.75 | 2.01 | 0.25 | 0.86 | 0.17 | 1.66 | 1.71 |
| 3.85 | 1.75 | 0.40 | 0.69 | 0.28 | 1.21 | 1.95 |
| 3.95 | 1.68 | 0.57 | 0.62 | 0.35 | 0.83 | 2.14 |
| 4.05 | 1.34 | 1.00 | 0.58 | 0.47 | 0.66 | 2.14 |
| 4.15 | 1.11 | 1.33 | 0.49 | 0.58 | 0.50 | 2.11 |
| 4.25 | 0.89 | 1.79 | 0.51 | 0.81 | 0.38 | 1.96 |
| 4.35 | 0.97 | 2.04 | 0.45 | 1.00 | 0.34 | 1.75 |
| 4.45 | 0.70 | 2.30 | 0.48 | 1.23 | 0.30 | 1.61 |
| 4.55 | 0.66 | 2.47 | 0.50 | 1.37 | 0.23 | 1.36 |
| 4.65 | 0.62 | 2.72 | 0.46 | 1.82 | 0.18 | 1.14 |
| 4.75 | 0.51 | 2.52 | 0.47 | 1.83 | 0.19 | 1.00 |
| 4.85 | 0.57 | 2.29 | 0.50 | 2.35 | 0.15 | 0.94 |
| 4.95 | 0.49 | 1.93 | 0.54 | 2.57 | 0.13 | 0.78 |
| 5.05 | 0.55 | 1.85 | 0.59 | 2.58 | 0.11 | 0.73 |
| 5.15 | 0.45 | 1.55 | 0.63 | 2.61 | 0.12 | 0.62 |
| 5.25 | 0.49 | 1.33 | 0.67 | 2.26 | 0.10 | 0.63 |
| 5.35 | 0.49 | 1.11 | 0.74 | 2.01 | 0.09 | 0.60 |
| 5.45 | 0.68 | 1.10 | 0.93 | 1.51 | 0.11 | 0.64 |
| 5.55 | 0.65 | 1.07 | 0.96 | 1.29 | 0.14 | 0.70 |
| 5.65 | 0.79 | 0.98 | 1.09 | 0.80 | 0.22 | 0.84 |
| 5.75 | 0.83 | 1.08 | 1.18 | 0.63 | 0.36 | 0.93 |
| 5.85 | 0.81 | 1.09 | 1.28 | 0.50 | 0.48 | 1.12 |
| 5.95 | 0.85 | 1.17 | 1.45 | 0.35 | 0.64 | 1.28 |

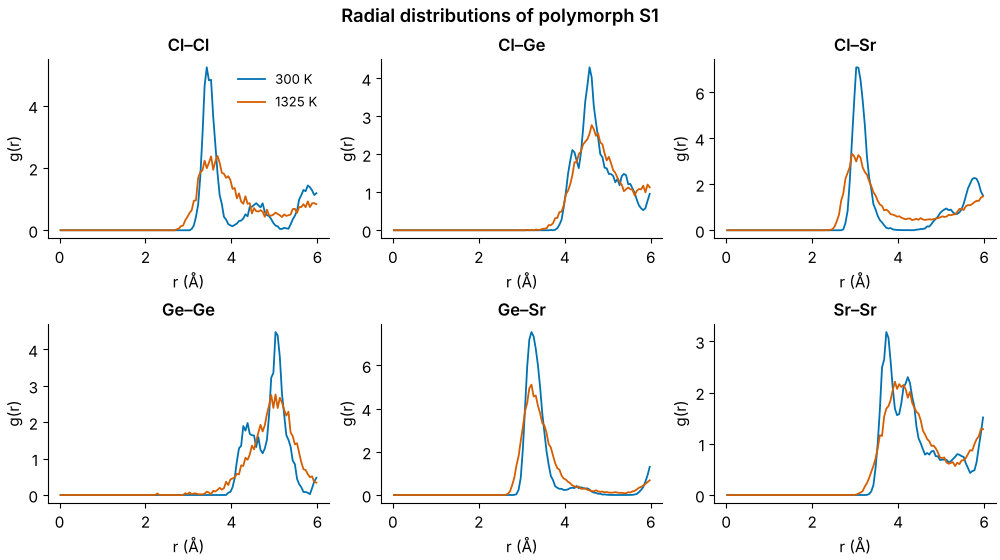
The radial distribution of each pair of elements in polymorph S1, at 300 and 1325 K.

The number of neighbours is the integral of 4πr²ρ g(r) out to the minimum after the first peak, on the finer steps. A peak under 0.8 doesn't count, and a pair is left out unless g(r), smoothed, then falls to under 1 and under 0.6 of the peak within the range gathered.

| T (K) | Pair | Peak (Å) | Height | Minimum (Å) | Of the second round the first | Of the first round the second |
| --- | --- | --- | --- | --- | --- | --- |
| 300 | Cl–Cl | 3.43 | 5.2 | 4.05 | 2.02 | 2.02 |
| 550 | Cl–Cl | 3.53 | 3.4 | 5.20 | 3.00 | 3.00 |
| 800 | Cl–Cl | 3.62 | 2.5 | 5.05 | 3.10 | 3.10 |
| 1075 | Cl–Cl | 3.53 | 2.5 | 5.00 | 3.04 | 3.04 |
| 1325 | Cl–Cl | 3.68 | 2.4 | 5.20 | 3.26 | 3.26 |
| 300 | Cl–Ge | 4.58 | 4.3 | 5.85 | 6.97 | 6.97 |
| 550 | Cl–Ge | 4.62 | 3.4 | 5.75 | 6.57 | 6.57 |
| 800 | Cl–Ge | 4.67 | 3.4 | 5.65 | 5.93 | 5.93 |
| 1075 | Cl–Ge | 4.48 | 2.9 | 5.60 | 5.50 | 5.50 |
| 300 | Cl–Sr | 3.03 | 7.1 | 4.30 | 6.00 | 2.40 |
| 550 | Cl–Sr | 3.03 | 5.3 | 4.35 | 6.08 | 2.43 |
| 800 | Cl–Sr | 3.03 | 4.4 | 4.20 | 5.83 | 2.33 |
| 1075 | Cl–Sr | 3.03 | 3.8 | 4.40 | 6.04 | 2.41 |
| 1325 | Cl–Sr | 2.93 | 3.3 | 4.70 | 6.55 | 2.62 |
| 300 | Ge–Sr | 3.23 | 7.5 | 5.30 | 9.00 | 3.60 |
| 550 | Ge–Sr | 3.28 | 6.5 | 5.40 | 9.00 | 3.60 |
| 800 | Ge–Sr | 3.23 | 6.1 | 5.40 | 9.00 | 3.60 |
| 1075 | Ge–Sr | 3.23 | 5.5 | 5.45 | 8.99 | 3.59 |
| 1325 | Ge–Sr | 3.23 | 5.1 | 5.40 | 8.95 | 3.58 |
| 550 | Sr–Sr | 3.83 | 2.5 | 5.25 | 9.96 | 9.96 |
| 800 | Sr–Sr | 3.98 | 2.5 | 5.35 | 10.00 | 10.00 |
| 1075 | Sr–Sr | 4.03 | 2.4 | 5.40 | 10.00 | 10.00 |
| 1325 | Sr–Sr | 3.93 | 2.2 | 5.35 | 9.70 | 9.70 |

### Vibrational spectra

Each element's spectrum is the power of the Fourier transform of its velocities, in overlapping windows of 4 ps, with the frequencies corrected for the time step. For comparison the 648 harmonic modes of the same box were found at 0 K by finite displacements, up to 6.0 THz, and none is imaginary beyond 0.3i THz. The difference between the two is from expansion and anharmonic motion.

The spectrum of Cl in 1/THz, smoothed by a Gaussian of σ = 0.15 THz, up to 6.6 THz and without the empty rows:

| THz | Harmonic | 300 K | 550 K | 800 K | 1075 K | 1325 K |
| --- | --- | --- | --- | --- | --- | --- |
| 0.12 | 0.004 | 0.000 | 0.002 | 0.008 | 0.021 | 0.034 |
| 0.38 | 0.000 | 0.002 | 0.007 | 0.027 | 0.042 | 0.056 |
| 0.62 | 0.003 | 0.007 | 0.022 | 0.060 | 0.071 | 0.080 |
| 0.88 | 0.014 | 0.016 | 0.045 | 0.092 | 0.100 | 0.100 |
| 1.12 | 0.018 | 0.027 | 0.070 | 0.114 | 0.122 | 0.120 |
| 1.38 | 0.028 | 0.046 | 0.098 | 0.136 | 0.141 | 0.141 |
| 1.62 | 0.044 | 0.071 | 0.121 | 0.151 | 0.156 | 0.153 |
| 1.88 | 0.051 | 0.107 | 0.144 | 0.160 | 0.162 | 0.161 |
| 2.12 | 0.103 | 0.154 | 0.158 | 0.172 | 0.168 | 0.172 |
| 2.38 | 0.137 | 0.178 | 0.160 | 0.182 | 0.170 | 0.180 |
| 2.62 | 0.205 | 0.174 | 0.175 | 0.183 | 0.167 | 0.188 |
| 2.88 | 0.219 | 0.179 | 0.192 | 0.177 | 0.176 | 0.198 |
| 3.12 | 0.191 | 0.200 | 0.191 | 0.174 | 0.192 | 0.204 |
| 3.38 | 0.241 | 0.207 | 0.190 | 0.181 | 0.197 | 0.204 |
| 3.62 | 0.204 | 0.207 | 0.201 | 0.194 | 0.195 | 0.203 |
| 3.88 | 0.199 | 0.242 | 0.227 | 0.203 | 0.199 | 0.199 |
| 4.12 | 0.239 | 0.292 | 0.260 | 0.203 | 0.207 | 0.197 |
| 4.38 | 0.307 | 0.321 | 0.269 | 0.208 | 0.211 | 0.193 |
| 4.62 | 0.412 | 0.290 | 0.250 | 0.232 | 0.209 | 0.181 |
| 4.88 | 0.343 | 0.237 | 0.237 | 0.243 | 0.196 | 0.164 |
| 5.12 | 0.239 | 0.230 | 0.236 | 0.214 | 0.170 | 0.143 |
| 5.38 | 0.189 | 0.258 | 0.214 | 0.166 | 0.140 | 0.122 |
| 5.62 | 0.345 | 0.223 | 0.157 | 0.118 | 0.110 | 0.102 |
| 5.88 | 0.238 | 0.129 | 0.099 | 0.084 | 0.086 | 0.083 |
| 6.12 | 0.021 | 0.064 | 0.064 | 0.064 | 0.069 | 0.066 |
| 6.38 | 0.000 | 0.035 | 0.043 | 0.048 | 0.055 | 0.052 |
| 6.62 | 0.000 | 0.024 | 0.031 | 0.036 | 0.044 | 0.043 |

The spectrum of Ge in 1/THz, smoothed by a Gaussian of σ = 0.15 THz, up to 6.6 THz and without the empty rows:

| THz | Harmonic | 300 K | 550 K | 800 K | 1075 K | 1325 K |
| --- | --- | --- | --- | --- | --- | --- |
| 0.12 | 0.009 | 0.001 | 0.001 | 0.001 | 0.003 | 0.003 |
| 0.38 | 0.001 | 0.004 | 0.006 | 0.005 | 0.011 | 0.013 |
| 0.62 | 0.014 | 0.018 | 0.023 | 0.021 | 0.028 | 0.034 |
| 0.88 | 0.049 | 0.035 | 0.044 | 0.044 | 0.050 | 0.059 |
| 1.12 | 0.044 | 0.043 | 0.058 | 0.061 | 0.072 | 0.082 |
| 1.38 | 0.041 | 0.064 | 0.070 | 0.073 | 0.092 | 0.105 |
| 1.62 | 0.075 | 0.089 | 0.081 | 0.083 | 0.110 | 0.127 |
| 1.88 | 0.089 | 0.107 | 0.101 | 0.105 | 0.139 | 0.159 |
| 2.12 | 0.124 | 0.144 | 0.139 | 0.147 | 0.181 | 0.204 |
| 2.38 | 0.146 | 0.193 | 0.193 | 0.195 | 0.228 | 0.245 |
| 2.62 | 0.226 | 0.236 | 0.247 | 0.229 | 0.263 | 0.278 |
| 2.88 | 0.271 | 0.276 | 0.285 | 0.251 | 0.288 | 0.307 |
| 3.12 | 0.315 | 0.324 | 0.319 | 0.289 | 0.312 | 0.330 |
| 3.38 | 0.360 | 0.323 | 0.323 | 0.334 | 0.332 | 0.353 |
| 3.62 | 0.270 | 0.295 | 0.311 | 0.360 | 0.351 | 0.354 |
| 3.88 | 0.303 | 0.310 | 0.316 | 0.382 | 0.364 | 0.326 |
| 4.12 | 0.334 | 0.336 | 0.331 | 0.385 | 0.339 | 0.277 |
| 4.38 | 0.331 | 0.362 | 0.348 | 0.334 | 0.267 | 0.204 |
| 4.62 | 0.430 | 0.330 | 0.304 | 0.247 | 0.181 | 0.141 |
| 4.88 | 0.303 | 0.222 | 0.199 | 0.158 | 0.111 | 0.098 |
| 5.12 | 0.141 | 0.127 | 0.112 | 0.090 | 0.068 | 0.066 |
| 5.38 | 0.062 | 0.071 | 0.063 | 0.052 | 0.046 | 0.048 |
| 5.62 | 0.037 | 0.035 | 0.035 | 0.034 | 0.034 | 0.037 |
| 5.88 | 0.013 | 0.016 | 0.020 | 0.025 | 0.026 | 0.028 |
| 6.12 | 0.001 | 0.009 | 0.014 | 0.019 | 0.020 | 0.021 |
| 6.38 | 0.000 | 0.006 | 0.010 | 0.014 | 0.016 | 0.018 |
| 6.62 | 0.000 | 0.004 | 0.008 | 0.011 | 0.012 | 0.015 |

The spectrum of Sr in 1/THz, smoothed by a Gaussian of σ = 0.15 THz, up to 6.6 THz and without the empty rows:

| THz | Harmonic | 300 K | 550 K | 800 K | 1075 K | 1325 K |
| --- | --- | --- | --- | --- | --- | --- |
| 0.12 | 0.011 | 0.002 | 0.007 | 0.004 | 0.008 | 0.008 |
| 0.38 | 0.002 | 0.013 | 0.020 | 0.014 | 0.028 | 0.030 |
| 0.62 | 0.031 | 0.045 | 0.058 | 0.047 | 0.070 | 0.075 |
| 0.88 | 0.106 | 0.085 | 0.107 | 0.101 | 0.124 | 0.132 |
| 1.12 | 0.103 | 0.111 | 0.146 | 0.154 | 0.175 | 0.183 |
| 1.38 | 0.127 | 0.160 | 0.178 | 0.202 | 0.217 | 0.220 |
| 1.62 | 0.215 | 0.205 | 0.208 | 0.238 | 0.247 | 0.249 |
| 1.88 | 0.208 | 0.243 | 0.240 | 0.260 | 0.269 | 0.281 |
| 2.12 | 0.292 | 0.307 | 0.267 | 0.284 | 0.290 | 0.310 |
| 2.38 | 0.317 | 0.335 | 0.290 | 0.305 | 0.308 | 0.323 |
| 2.62 | 0.334 | 0.334 | 0.312 | 0.315 | 0.313 | 0.318 |
| 2.88 | 0.313 | 0.317 | 0.316 | 0.300 | 0.301 | 0.308 |
| 3.12 | 0.293 | 0.301 | 0.301 | 0.276 | 0.281 | 0.283 |
| 3.38 | 0.284 | 0.271 | 0.269 | 0.255 | 0.250 | 0.247 |
| 3.62 | 0.241 | 0.216 | 0.228 | 0.230 | 0.220 | 0.216 |
| 3.88 | 0.207 | 0.189 | 0.201 | 0.210 | 0.203 | 0.188 |
| 4.12 | 0.186 | 0.178 | 0.186 | 0.196 | 0.183 | 0.157 |
| 4.38 | 0.156 | 0.170 | 0.179 | 0.176 | 0.146 | 0.118 |
| 4.62 | 0.180 | 0.163 | 0.160 | 0.139 | 0.103 | 0.083 |
| 4.88 | 0.165 | 0.133 | 0.116 | 0.093 | 0.068 | 0.058 |
| 5.12 | 0.114 | 0.090 | 0.072 | 0.056 | 0.044 | 0.041 |
| 5.38 | 0.055 | 0.053 | 0.043 | 0.034 | 0.031 | 0.031 |
| 5.62 | 0.033 | 0.028 | 0.025 | 0.023 | 0.022 | 0.024 |
| 5.88 | 0.015 | 0.014 | 0.015 | 0.016 | 0.016 | 0.019 |
| 6.12 | 0.002 | 0.008 | 0.010 | 0.012 | 0.013 | 0.015 |
| 6.38 | 0.000 | 0.005 | 0.007 | 0.010 | 0.010 | 0.012 |
| 6.62 | 0.000 | 0.004 | 0.006 | 0.007 | 0.008 | 0.010 |

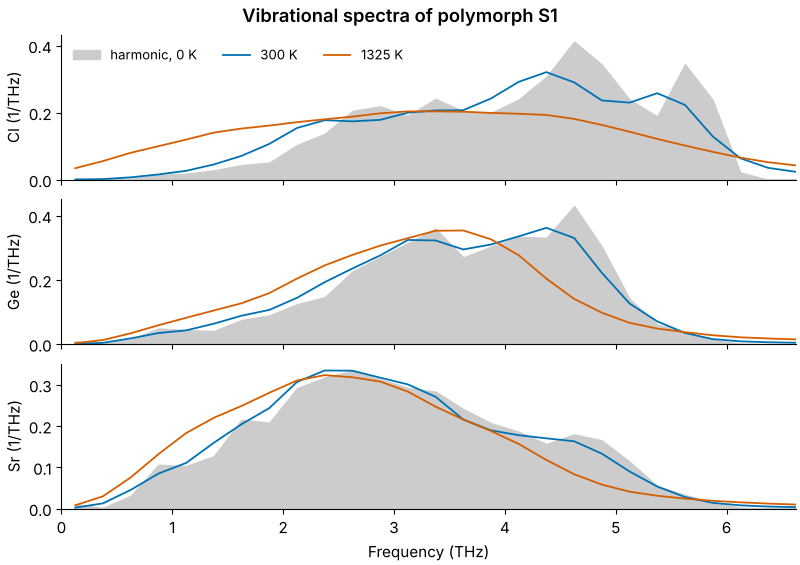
Each element's vibrational spectrum in polymorph S1, from its velocities at 300 and 1325 K, over the harmonic spectrum of the same box at 0 K (grey). Each curve has an area of 1.

Each element's mean frequency is the first moment of its spectrum before smoothing, from 0.2 THz to a quarter above the highest harmonic mode. Broad tails count in it, so it can rise while the peaks fall. The table has it in THz, with the error from the scatter between parts of the run, and its change from the harmonic one.

| Element | Harmonic | 300 K | 550 K | 800 K | 1075 K | 1325 K |
| --- | --- | --- | --- | --- | --- | --- |
| Cl | 4.12 | 4.01 ± 0.04 (−2.7%) | 3.81 ± 0.04 (−7.5%) | 3.58 ± 0.02 (−13.1%) | 3.52 ± 0.03 (−14.6%) | 3.43 ± 0.02 (−16.8%) |
| Ge | 3.61 | 3.55 ± 0.03 (−1.6%) | 3.52 ± 0.01 (−2.5%) | 3.51 ± 0.02 (−2.7%) | 3.35 ± 0.03 (−7.2%) | 3.25 ± 0.01 (−9.8%) |
| Sr | 3.02 | 2.98 ± 0.01 (−1.6%) | 2.94 ± 0.01 (−2.9%) | 2.89 ± 0.03 (−4.3%) | 2.78 ± 0.02 (−8.0%) | 2.73 ± 0.01 (−9.7%) |

## Core-level photoemission of Sr5Ge2Cl2, polymorph S1

A core electron's binding energy is the cost of taking it out, and has two parts. The first is the depth of its level in the ground state, which follows the electrostatic potential at the atom. The second is the energy that the other electrons gain as they screen the hole. The second's change between crystals can outweigh the first's, so both are calculated. What the hole adds to the depth is E(hole) − E(ground) + the level in that supercell + the images' correction, or in a metal less the Fermi level in place of that correction. Softer PAW files move the zero of all levels, so a supercell's level differs from that in the crystal's own cell.

The depths come from the crystal's own cell, in r²SCAN at a cutoff of 500 eV, on the structure that r²SCAN+rVV10 relaxed. They are repeated in LAK, a meta-GGA of another design, for an error bar. A level includes exchange and correlation, and feels the potential over its own shell, so its shifts differ from shell to shell, and from those of the electrostatic potential at the core. The holes are made one at a time in supercells, in the same functional at 450 eV with the atoms held, and with softer PAW files for the atoms that only screen. They are made on sites that are picked to differ in depth and in neighbours, and each other site takes the screening of the one that is most like it in both.

Every energy with a hole holds a constant of that atom's PAW file, so the sums below aren't binding energies, and only their differences between crystals or sites have meaning. Each crystal's energies are counted from its own valence top, or from its Fermi level if it has no gap. A spectrometer counts from the Fermi level, whose place in a gap depends on the sample, so a measurement would shift all of one insulator's lines together, and their spacings are the safer test. Spin–orbit partners, multiplets and satellites aren't calculated.

Polymorph S1, in its structure S3, has the space group P21/c and 36 atoms in its cell. Within 0.1 Å S3 has the symmetry Pcca, so small splittings between sites which that makes alike may be left over from the relaxation.

For reference, Sr2Ge and SrCl2 are relaxed in the same way and put through the same calculation. They made up the lowest mixture of competing phases at 0 K in the learned potential of the structure search. DFT may favour another mixture, so a sample that split could hold other phases, with other spectra.

### Sr5Ge2Cl2, polymorph S1, ordering S3

Within 0.02 Å its space group is P21/c, and its cell of 36 atoms has these vectors in Å, which fix x, y and z: a₁ = (7.5604, 0.0000, 0.1763); a₂ = (0.0000, 9.0829, 0.0000); a₃ = (-0.4067, 0.0000, 16.2185). Each atom's number in VASP's tables for this cell (a supercell has its own), its site and its fractional coordinates are:

```
  1 Cl1   0.29244 0.32888 0.20409
  2 Cl2   0.29090 0.82858 0.79600
  3 Cl1   0.70756 0.67112 0.79591
  4 Cl2   0.70910 0.17142 0.20400
  5 Cl2   0.70910 0.32858 0.70400
  6 Cl1   0.70756 0.82888 0.29591
  7 Cl2   0.29090 0.67142 0.29600
  8 Cl1   0.29244 0.17112 0.70409
  9 Ge1   0.23354 0.44504 0.93315
 10 Ge2   0.23367 0.94482 0.06664
 11 Ge2   0.23367 0.55518 0.56664
 12 Ge1   0.23354 0.05496 0.43315
 13 Ge2   0.76633 0.44482 0.43336
 14 Ge1   0.76646 0.94504 0.56685
 15 Ge1   0.76646 0.55496 0.06685
 16 Ge2   0.76633 0.05518 0.93336
 17 Sr1   0.80124 0.11357 0.38329
 18 Sr2   0.79966 0.61326 0.61656
 19 Sr1   0.19876 0.88643 0.61671
 20 Sr2   0.20034 0.38674 0.38344
 21 Sr3   0.99938 0.75016 0.92492
 22 Sr4   0.50053 0.25089 0.04288
 23 Sr3   0.00062 0.24984 0.07508
 24 Sr4   0.49947 0.74911 0.95712
 25 Sr5   0.34464 0.50012 0.74999
 26 Sr5   0.34464 0.99988 0.24999
 27 Sr2   0.20034 0.11326 0.88344
 28 Sr1   0.19876 0.61357 0.11671
 29 Sr2   0.79966 0.88674 0.11656
 30 Sr1   0.80124 0.38643 0.88329
 31 Sr4   0.49947 0.75089 0.45712
 32 Sr3   0.00062 0.25016 0.57508
 33 Sr4   0.50053 0.24911 0.54288
 34 Sr3   0.99938 0.74984 0.42492
 35 Sr5   0.65536 0.49988 0.25001
 36 Sr5   0.65536 0.00012 0.75001
```

| Site | Atoms in the cell | Neighbours (within 1.2 times either atom's nearest, as they are or scaled by covalent radii, with no atom but hydrogen between; a cation among anions lists only those) |
| --- | --- | --- |
| Cl1 | 4 | 6 Sr at 3.03–3.24 Å; 2 Cl at 3.45–3.46 Å |
| Cl2 | 4 | 6 Sr at 3.03–3.25 Å; 2 Cl at 3.45–3.46 Å |
| Ge1 | 4 | 8 Sr at 3.13–3.44 Å |
| Ge2 | 4 | 8 Sr at 3.13–3.46 Å |
| Sr1 | 4 | 2 Cl at 3.03 Å; 3 Ge at 3.13–3.41 Å |
| Sr2 | 4 | 2 Cl at 3.03–3.04 Å; 3 Ge at 3.13–3.42 Å |
| Sr3 | 4 | 2 Cl at 3.12 Å; 4 Ge at 3.29–3.40 Å |
| Sr4 | 4 | 2 Cl at 3.13 Å; 4 Ge at 3.22–3.46 Å |
| Sr5 | 4 | 4 Cl at 3.10–3.25 Å; 2 Ge at 3.13 Å |

The ground state in r²SCAN, on a 3×3×2 mesh, where the highest filled level is at 4.2620 and the lowest empty one at 4.6945 eV. Its core levels, by atom, are:

```
       N       E                     dE             d eps       ncg     rms          rms(c)
DAV:   9    -0.604535679228E+03    0.22537E-05   -0.19515E-05  2320   0.128E-02
   1 F= -.60453568E+03 E0= -.60453568E+03  d E =-.440043E-18

the core state eigenenergies are
   1-  1s  -2776.6002  2s   -254.6582  2p   -193.5454
   2-  1s  -2776.5951  2s   -254.6533  2p   -193.5404
   3-  1s  -2776.6002  2s   -254.6582  2p   -193.5454
   4-  1s  -2776.5951  2s   -254.6533  2p   -193.5404
   5-  1s  -2776.5951  2s   -254.6533  2p   -193.5404
   6-  1s  -2776.6002  2s   -254.6582  2p   -193.5454
   7-  1s  -2776.5951  2s   -254.6533  2p   -193.5404
   8-  1s  -2776.6002  2s   -254.6582  2p   -193.5454
   9-  1s -11018.9374  2s  -1384.3346  2p  -1212.6075  3s   -167.6340  3p   -113.9679
       3d    -25.5592
  10-  1s -11018.9406  2s  -1384.3374  2p  -1212.6103  3s   -167.6359  3p   -113.9698
       3d    -25.5608
  11-  1s -11018.9406  2s  -1384.3374  2p  -1212.6103  3s   -167.6359  3p   -113.9698
       3d    -25.5608
  12-  1s -11018.9374  2s  -1384.3346  2p  -1212.6075  3s   -167.6340  3p   -113.9679
       3d    -25.5592
  13-  1s -11018.9406  2s  -1384.3374  2p  -1212.6103  3s   -167.6359  3p   -113.9698
       3d    -25.5608
  14-  1s -11018.9374  2s  -1384.3346  2p  -1212.6075  3s   -167.6340  3p   -113.9679
       3d    -25.5592
  15-  1s -11018.9374  2s  -1384.3346  2p  -1212.6075  3s   -167.6340  3p   -113.9679
       3d    -25.5592
  16-  1s -11018.9406  2s  -1384.3374  2p  -1212.6103  3s   -167.6359  3p   -113.9698
       3d    -25.5608
  17-  1s -16011.5993  2s  -2178.4620  2p  -1939.6611  3s   -337.9238  3p   -259.5750
       3d   -129.8304
  18-  1s -16011.6036  2s  -2178.4663  2p  -1939.6655  3s   -337.9280  3p   -259.5792
       3d   -129.8346
  19-  1s -16011.5993  2s  -2178.4620  2p  -1939.6611  3s   -337.9238  3p   -259.5750
       3d   -129.8304
  20-  1s -16011.6036  2s  -2178.4663  2p  -1939.6655  3s   -337.9280  3p   -259.5792
       3d   -129.8346
  21-  1s -16011.4759  2s  -2178.3404  2p  -1939.5392  3s   -337.8072  3p   -259.4585
       3d   -129.7138
  22-  1s -16011.2967  2s  -2178.1593  2p  -1939.3584  3s   -337.6209  3p   -259.2721
       3d   -129.5275
  23-  1s -16011.4759  2s  -2178.3404  2p  -1939.5392  3s   -337.8072  3p   -259.4585
       3d   -129.7138
  24-  1s -16011.2967  2s  -2178.1593  2p  -1939.3584  3s   -337.6209  3p   -259.2721
       3d   -129.5275
  25-  1s -16011.9677  2s  -2178.8300  2p  -1940.0296  3s   -338.2780  3p   -259.9290
       3d   -130.1849
  26-  1s -16011.9677  2s  -2178.8300  2p  -1940.0296  3s   -338.2780  3p   -259.9290
       3d   -130.1849
  27-  1s -16011.6036  2s  -2178.4663  2p  -1939.6655  3s   -337.9280  3p   -259.5792
       3d   -129.8346
  28-  1s -16011.5993  2s  -2178.4620  2p  -1939.6611  3s   -337.9238  3p   -259.5750
       3d   -129.8304
  29-  1s -16011.6036  2s  -2178.4663  2p  -1939.6655  3s   -337.9280  3p   -259.5792
       3d   -129.8346
  30-  1s -16011.5993  2s  -2178.4620  2p  -1939.6611  3s   -337.9238  3p   -259.5750
       3d   -129.8304
  31-  1s -16011.2967  2s  -2178.1593  2p  -1939.3584  3s   -337.6209  3p   -259.2721
       3d   -129.5275
  32-  1s -16011.4759  2s  -2178.3404  2p  -1939.5392  3s   -337.8072  3p   -259.4585
       3d   -129.7138
  33-  1s -16011.2967  2s  -2178.1593  2p  -1939.3584  3s   -337.6209  3p   -259.2721
       3d   -129.5275
  34-  1s -16011.4759  2s  -2178.3404  2p  -1939.5392  3s   -337.8072  3p   -259.4585
       3d   -129.7138
  35-  1s -16011.9677  2s  -2178.8300  2p  -1940.0296  3s   -338.2780  3p   -259.9290
       3d   -130.1849
  36-  1s -16011.9677  2s  -2178.8300  2p  -1940.0296  3s   -338.2780  3p   -259.9290
       3d   -130.1849
```

The ground state in LAK, on a 3×3×2 mesh, where the highest filled level is at 4.3677 and the lowest empty one at 4.9361 eV. Its core levels, by atom, are:

```
       N       E                     dE             d eps       ncg     rms          rms(c)
DAV:  21     0.360344697459E+03    0.28685E-05   -0.76478E-06  1704   0.129E-02
   1 F= 0.36034470E+03 E0= 0.36034470E+03  d E =-.183880E-13

the core state eigenenergies are
   1-  1s  -2781.3801  2s   -257.2771  2p   -196.0152
   2-  1s  -2781.3748  2s   -257.2719  2p   -196.0100
   3-  1s  -2781.3801  2s   -257.2771  2p   -196.0152
   4-  1s  -2781.3748  2s   -257.2719  2p   -196.0100
   5-  1s  -2781.3748  2s   -257.2719  2p   -196.0100
   6-  1s  -2781.3801  2s   -257.2771  2p   -196.0152
   7-  1s  -2781.3748  2s   -257.2719  2p   -196.0100
   8-  1s  -2781.3801  2s   -257.2771  2p   -196.0152
   9-  1s -11031.9652  2s  -1390.7916  2p  -1219.8297  3s   -170.7660  3p   -116.7639
       3d    -27.4531
  10-  1s -11031.9685  2s  -1390.7945  2p  -1219.8327  3s   -170.7682  3p   -116.7661
       3d    -27.4551
  11-  1s -11031.9685  2s  -1390.7945  2p  -1219.8327  3s   -170.7682  3p   -116.7661
       3d    -27.4551
  12-  1s -11031.9652  2s  -1390.7916  2p  -1219.8297  3s   -170.7660  3p   -116.7639
       3d    -27.4531
  13-  1s -11031.9685  2s  -1390.7945  2p  -1219.8327  3s   -170.7682  3p   -116.7661
       3d    -27.4551
  14-  1s -11031.9652  2s  -1390.7916  2p  -1219.8297  3s   -170.7660  3p   -116.7639
       3d    -27.4531
  15-  1s -11031.9652  2s  -1390.7916  2p  -1219.8297  3s   -170.7660  3p   -116.7639
       3d    -27.4531
  16-  1s -11031.9685  2s  -1390.7945  2p  -1219.8327  3s   -170.7682  3p   -116.7661
       3d    -27.4551
  17-  1s -16027.9507  2s  -2186.9447  2p  -1949.0532  3s   -341.7978  3p   -263.2354
       3d   -133.0033
  18-  1s -16027.9540  2s  -2186.9481  2p  -1949.0566  3s   -341.8010  3p   -263.2386
       3d   -133.0065
  19-  1s -16027.9507  2s  -2186.9447  2p  -1949.0532  3s   -341.7978  3p   -263.2354
       3d   -133.0033
  20-  1s -16027.9540  2s  -2186.9481  2p  -1949.0566  3s   -341.8010  3p   -263.2386
       3d   -133.0065
  21-  1s -16027.8362  2s  -2186.8315  2p  -1948.9397  3s   -341.6885  3p   -263.1262
       3d   -132.8940
  22-  1s -16027.6693  2s  -2186.6623  2p  -1948.7709  3s   -341.5139  3p   -262.9515
       3d   -132.7193
  23-  1s -16027.8362  2s  -2186.8315  2p  -1948.9397  3s   -341.6885  3p   -263.1262
       3d   -132.8940
  24-  1s -16027.6693  2s  -2186.6623  2p  -1948.7709  3s   -341.5139  3p   -262.9515
       3d   -132.7193
  25-  1s -16028.3078  2s  -2187.3025  2p  -1949.4116  3s   -342.1451  3p   -263.5827
       3d   -133.3511
  26-  1s -16028.3078  2s  -2187.3025  2p  -1949.4116  3s   -342.1451  3p   -263.5827
       3d   -133.3511
  27-  1s -16027.9540  2s  -2186.9481  2p  -1949.0566  3s   -341.8010  3p   -263.2386
       3d   -133.0065
  28-  1s -16027.9507  2s  -2186.9447  2p  -1949.0532  3s   -341.7978  3p   -263.2354
       3d   -133.0033
  29-  1s -16027.9540  2s  -2186.9481  2p  -1949.0566  3s   -341.8010  3p   -263.2386
       3d   -133.0065
  30-  1s -16027.9507  2s  -2186.9447  2p  -1949.0532  3s   -341.7978  3p   -263.2354
       3d   -133.0033
  31-  1s -16027.6693  2s  -2186.6623  2p  -1948.7709  3s   -341.5139  3p   -262.9515
       3d   -132.7193
  32-  1s -16027.8362  2s  -2186.8315  2p  -1948.9397  3s   -341.6885  3p   -263.1262
       3d   -132.8940
  33-  1s -16027.6693  2s  -2186.6623  2p  -1948.7709  3s   -341.5139  3p   -262.9515
       3d   -132.7193
  34-  1s -16027.8362  2s  -2186.8315  2p  -1948.9397  3s   -341.6885  3p   -263.1262
       3d   -132.8940
  35-  1s -16028.3078  2s  -2187.3025  2p  -1949.4116  3s   -342.1451  3p   -263.5827
       3d   -133.3511
  36-  1s -16028.3078  2s  -2187.3025  2p  -1949.4116  3s   -342.1451  3p   -263.5827
       3d   -133.3511
```

A level's depth is the highest filled level less its own energy:

| Site | Shell | Depth in r²SCAN (eV) | Depth in LAK (eV) |
| --- | --- | --- | --- |
| Cl1 | 2p | 197.807 | 200.383 |
| Cl2 | 2p | 197.802 | 200.378 |
| Ge1 | 3d | 29.821 | 31.821 |
| Ge2 | 3d | 29.823 | 31.823 |
| Sr1 | 3d | 134.092 | 137.371 |
| Sr2 | 3d | 134.097 | 137.374 |
| Sr3 | 3d | 133.976 | 137.262 |
| Sr4 | 3d | 133.790 | 137.087 |
| Sr5 | 3d | 134.447 | 137.719 |

Its holes are made in a supercell of 72 atoms, in which a hole's images lie at least 11.8 Å away. The electron leaves the cell, whose charge a uniform background cancels.

The charge's images are screened by the electrons' permittivity, which r²SCAN gives, for independent particles and at zero frequency, as:

```
  frequency dependent      REAL DIELECTRIC FUNCTION (independent particle, no local field effects) density-density
     E(ev)        X           Y           Z          XY          YZ          ZX
  --------------------------------------------------------------------------------------------------------------
    0.000000   13.453888   10.844424   10.054976    0.000000    0.000000    0.085671
```

With it, Ewald's sum for a point charge in this supercell gives 0.129 eV, which the images have taken off the hole's energy and is added back.

A hole in Cl2's 2p shell, on a 2×2×2 mesh. The settings with the hole are below, and then the last cycles without it and with it.

```
ENCUT = 450
LREAL = Auto
NBANDS = 299
ISMEAR = 0
SIGMA = 0.03
METAGGA = R2SCAN
ICORELEVEL = 2
CLNT = 1
CLN = 2
CLL = 1
CLZ = 1
NELECT = 576.0

       N       E                     dE             d eps       ncg     rms          rms(c)
DAV:   6    -0.102028612749E+04   -0.17844E-03   -0.71665E-04  4352   0.486E-02    0.521E-02
DAV:   7    -0.102028614355E+04   -0.16062E-04   -0.12070E-04  2944   0.177E-02
   1 F= -.10202861E+04 E0= -.10202861E+04  d E =-.588292E-13
the core state eigenenergies are
   1-  1s  -2777.4843  2s   -255.5432  2p   -194.4303

       N       E                     dE             d eps       ncg     rms          rms(c)
DAV:  11    -0.110654573903E+04   -0.95807E-04   -0.79401E-04  4328   0.416E-02    0.897E-02
DAV:  12    -0.110654574811E+04   -0.90813E-05   -0.21896E-04  3344   0.224E-02
   1 F= -.11065457E+04 E0= -.11065457E+04  d E =-.489911E-12
```

VASP's list of core levels for the supercell without the hole has it at -194.4303 eV. So the hole adds (-1106.546) − (-1020.286) + (-194.430) + 0.129 = -280.560 eV to the level's depth.

A hole in Ge2's 3d shell, on a 2×2×2 mesh. The settings with the hole are below, and then the last cycles without it and with it.

```
ENCUT = 450
LREAL = Auto
NBANDS = 299
ISMEAR = 0
SIGMA = 0.03
METAGGA = R2SCAN
ICORELEVEL = 2
CLNT = 2
CLN = 3
CLL = 2
CLZ = 1
NELECT = 576.0

       N       E                     dE             d eps       ncg     rms          rms(c)
DAV:   6    -0.102028505247E+04   -0.19324E-03   -0.72908E-04  4680   0.493E-02    0.487E-02
DAV:   7    -0.102028506526E+04   -0.12795E-04   -0.10249E-04  2864   0.168E-02
   1 F= -.10202851E+04 E0= -.10202851E+04  d E =-.201841E-20
the core state eigenenergies are
  17-  1s -11019.8265  2s  -1385.2236  2p  -1213.4964  3s   -168.5225  3p   -114.8564
       3d    -26.4475

       N       E                     dE             d eps       ncg     rms          rms(c)
DAV:  12    -0.103767206631E+04   -0.56834E-04   -0.99257E-04  3984   0.385E-02    0.773E-02
DAV:  13    -0.103767205007E+04    0.16243E-04   -0.97033E-05  2888   0.215E-02
   1 F= -.10376721E+04 E0= -.10376721E+04  d E =-.823516E-18
```

VASP's list of core levels for the supercell without the hole has it at -26.4475 eV. So the hole adds (-1037.672) − (-1020.285) + (-26.448) + 0.129 = -43.705 eV to the level's depth.

A hole in Sr2's 3d shell, on a 2×2×2 mesh. The settings with the hole are below, and then the last cycles without it and with it.

```
ENCUT = 450
LREAL = Auto
NBANDS = 299
ISMEAR = 0
SIGMA = 0.03
METAGGA = R2SCAN
ICORELEVEL = 2
CLNT = 3
CLN = 3
CLL = 2
CLZ = 1
NELECT = 576.0

       N       E                     dE             d eps       ncg     rms          rms(c)
DAV:   6    -0.102499993329E+04   -0.15294E-03   -0.70913E-04  4288   0.493E-02    0.440E-02
DAV:   7    -0.102499995528E+04   -0.21992E-04   -0.66059E-05  2688   0.151E-02
   1 F= -.10250000E+04 E0= -.10250000E+04  d E =-.408278E-21
the core state eigenenergies are
  33-  1s -16012.4724  2s  -2179.3339  2p  -1940.5332  3s   -338.7939  3p   -260.4451
       3d   -130.7004

       N       E                     dE             d eps       ncg     rms          rms(c)
DAV:  15    -0.114951814402E+04    0.13700E-04   -0.17803E-03  5264   0.604E-02    0.166E-01
DAV:  16    -0.114951815623E+04   -0.12214E-04   -0.29129E-04  3616   0.229E-02
   1 F= -.11495182E+04 E0= -.11495182E+04  d E =-.728276E-14
```

VASP's list of core levels for the supercell without the hole has it at -130.7004 eV. So the hole adds (-1149.518) − (-1025.000) + (-130.700) + 0.129 = -255.089 eV to the level's depth.

A hole in Sr3's 3d shell, on a 2×2×2 mesh. The settings with the hole are below, and then the last cycles without it and with it.

```
ENCUT = 450
LREAL = Auto
NBANDS = 299
ISMEAR = 0
SIGMA = 0.03
METAGGA = R2SCAN
ICORELEVEL = 2
CLNT = 3
CLN = 3
CLL = 2
CLZ = 1
NELECT = 576.0

       N       E                     dE             d eps       ncg     rms          rms(c)
DAV:   6    -0.102500093383E+04   -0.14287E-03   -0.70560E-04  4264   0.491E-02    0.569E-02
DAV:   7    -0.102500096174E+04   -0.27905E-04   -0.74865E-05  2712   0.163E-02
   1 F= -.10250010E+04 E0= -.10250010E+04  d E =-.481389E-23
the core state eigenenergies are
  33-  1s -16012.3448  2s  -2179.2086  2p  -1940.4075  3s   -338.6739  3p   -260.3252
       3d   -130.5805

       N       E                     dE             d eps       ncg     rms          rms(c)
DAV:  14    -0.114962308218E+04    0.16998E-03   -0.50464E-04  4056   0.549E-02    0.970E-02
DAV:  15    -0.114962309116E+04   -0.89830E-05   -0.26984E-04  3472   0.234E-02
   1 F= -.11496231E+04 E0= -.11496231E+04  d E =-.925068E-11
```

VASP's list of core levels for the supercell without the hole has it at -130.5805 eV. So the hole adds (-1149.623) − (-1025.001) + (-130.581) + 0.129 = -255.073 eV to the level's depth.

A hole in Sr4's 3d shell, on a 2×2×2 mesh. The settings with the hole are below, and then the last cycles without it and with it.

```
ENCUT = 450
LREAL = Auto
NBANDS = 299
ISMEAR = 0
SIGMA = 0.03
METAGGA = R2SCAN
ICORELEVEL = 2
CLNT = 3
CLN = 3
CLL = 2
CLZ = 1
NELECT = 576.0

       N       E                     dE             d eps       ncg     rms          rms(c)
DAV:   6    -0.102499918985E+04   -0.14872E-03   -0.63435E-04  4136   0.482E-02    0.528E-02
DAV:   7    -0.102499921440E+04   -0.24547E-04   -0.62289E-05  2688   0.162E-02
   1 F= -.10249992E+04 E0= -.10249992E+04  d E =-.154259E-21
the core state eigenenergies are
  33-  1s -16012.1652  2s  -2179.0267  2p  -1940.2259  3s   -338.4867  3p   -260.1378
       3d   -130.3931

       N       E                     dE             d eps       ncg     rms          rms(c)
DAV:  15    -0.114978862792E+04    0.14738E-03   -0.44289E-04  3880   0.524E-02    0.506E-02
DAV:  16    -0.114978864026E+04   -0.12335E-04   -0.38999E-04  3656   0.278E-02
   1 F= -.11497886E+04 E0= -.11497886E+04  d E =-.380144E-16
```

VASP's list of core levels for the supercell without the hole has it at -130.3931 eV. So the hole adds (-1149.789) − (-1024.999) + (-130.393) + 0.129 = -255.053 eV to the level's depth.

A hole in Sr5's 3d shell, on a 2×2×2 mesh. The settings with the hole are below, and then the last cycles without it and with it.

```
ENCUT = 450
LREAL = Auto
NBANDS = 299
ISMEAR = 0
SIGMA = 0.03
METAGGA = R2SCAN
ICORELEVEL = 2
CLNT = 3
CLN = 3
CLL = 2
CLZ = 1
NELECT = 576.0

       N       E                     dE             d eps       ncg     rms          rms(c)
DAV:   6    -0.102499901411E+04   -0.16076E-03   -0.73926E-04  4368   0.494E-02    0.463E-02
DAV:   7    -0.102499903572E+04   -0.21607E-04   -0.88579E-05  2784   0.154E-02
   1 F= -.10249990E+04 E0= -.10249990E+04  d E =-.253703E-18
the core state eigenenergies are
  33-  1s -16012.8398  2s  -2179.7009  2p  -1940.9007  3s   -339.1471  3p   -260.7981
       3d   -131.0540

       N       E                     dE             d eps       ncg     rms          rms(c)
DAV:  12    -0.114901044433E+04   -0.77213E-04   -0.23218E-03  5552   0.659E-02    0.123E-01
DAV:  13    -0.114901045903E+04   -0.14697E-04   -0.25498E-04  3824   0.229E-02
   1 F= -.11490105E+04 E0= -.11490105E+04  d E =-.395891E-13
```

VASP's list of core levels for the supercell without the hole has it at -131.0540 eV. So the hole adds (-1149.010) − (-1024.999) + (-131.054) + 0.129 = -254.936 eV to the level's depth.

| Site | Depth (eV) | Hole taken from | What it adds (eV) | Sum (eV) |
| --- | --- | --- | --- | --- |
| Cl1 | 197.807 | Cl2 | -280.560 | -82.753 |
| Cl2 | 197.802 | Cl2 | -280.560 | -82.758 |
| Ge1 | 29.821 | Ge2 | -43.705 | -13.884 |
| Ge2 | 29.823 | Ge2 | -43.705 | -13.882 |
| Sr1 | 134.092 | Sr2 | -255.089 | -120.997 |
| Sr2 | 134.097 | Sr2 | -255.089 | -120.993 |
| Sr3 | 133.976 | Sr3 | -255.073 | -121.097 |
| Sr4 | 133.790 | Sr4 | -255.053 | -121.264 |
| Sr5 | 134.447 | Sr5 | -254.936 | -120.489 |

### Sr2Ge, a competing phase

Within 0.02 Å its space group is Pnma, and its cell of 12 atoms has these vectors in Å, which fix x, y and z: a₁ = (0.0000, -5.1439, 0.0000); a₂ = (-8.0987, 0.0000, 0.0000); a₃ = (0.0000, 0.0000, -9.5446). Each atom's number in VASP's tables for this cell (a supercell has its own), its site and its fractional coordinates are:

```
  1 Ge1   0.75000 0.24702 0.89922
  2 Ge1   0.25000 0.75298 0.10078
  3 Ge1   0.75000 0.74702 0.60078
  4 Ge1   0.25000 0.25298 0.39922
  5 Sr1   0.25000 0.65071 0.42083
  6 Sr1   0.75000 0.34929 0.57917
  7 Sr1   0.25000 0.15071 0.07917
  8 Sr1   0.75000 0.84929 0.92083
  9 Sr2   0.75000 0.98217 0.32570
 10 Sr2   0.25000 0.01783 0.67430
 11 Sr2   0.75000 0.48217 0.17430
 12 Sr2   0.25000 0.51783 0.82570
```

| Site | Atoms in the cell | Neighbours (within 1.2 times either atom's nearest, as they are or scaled by covalent radii, with no atom but hydrogen between; a cation among anions lists only those) |
| --- | --- | --- |
| Ge1 | 4 | 7 Sr at 3.17–3.45 Å; 2 Sr at 3.83 Å |
| Sr1 | 4 | 4 Ge at 3.17–3.23 Å |
| Sr2 | 4 | 3 Ge at 3.24–3.45 Å; 2 Ge at 3.83 Å |

The ground state in r²SCAN, on a 5×3×3 mesh, where the highest filled level is at 3.4644 and the lowest empty one at 4.1195 eV. Its core levels, by atom, are:

```
       N       E                     dE             d eps       ncg     rms          rms(c)
DAV:   8    -0.221741327829E+03   -0.16322E-05   -0.21796E-06  1036   0.732E-03
   1 F= -.22174133E+03 E0= -.22174133E+03  d E =-.507038E-21

the core state eigenenergies are
   1-  1s -11019.5660  2s  -1384.9612  2p  -1213.2344  3s   -168.2547  3p   -114.5884
       3d    -26.1789
   2-  1s -11019.5660  2s  -1384.9612  2p  -1213.2344  3s   -168.2547  3p   -114.5884
       3d    -26.1789
   3-  1s -11019.5660  2s  -1384.9612  2p  -1213.2344  3s   -168.2547  3p   -114.5884
       3d    -26.1789
   4-  1s -11019.5660  2s  -1384.9612  2p  -1213.2344  3s   -168.2547  3p   -114.5884
       3d    -26.1789
   5-  1s -16011.4990  2s  -2178.3680  2p  -1939.5659  3s   -337.8497  3p   -259.5013
       3d   -129.7564
   6-  1s -16011.4990  2s  -2178.3680  2p  -1939.5659  3s   -337.8497  3p   -259.5013
       3d   -129.7564
   7-  1s -16011.4990  2s  -2178.3680  2p  -1939.5659  3s   -337.8497  3p   -259.5013
       3d   -129.7564
   8-  1s -16011.4990  2s  -2178.3680  2p  -1939.5659  3s   -337.8497  3p   -259.5013
       3d   -129.7564
   9-  1s -16012.1003  2s  -2178.9641  2p  -1940.1635  3s   -338.4185  3p   -260.0697
       3d   -130.3255
  10-  1s -16012.1003  2s  -2178.9641  2p  -1940.1635  3s   -338.4185  3p   -260.0697
       3d   -130.3255
  11-  1s -16012.1003  2s  -2178.9641  2p  -1940.1635  3s   -338.4185  3p   -260.0697
       3d   -130.3255
  12-  1s -16012.1003  2s  -2178.9641  2p  -1940.1635  3s   -338.4185  3p   -260.0697
       3d   -130.3255
```

The ground state in LAK, on a 5×3×3 mesh, where the highest filled level is at 3.5716 and the lowest empty one at 4.2570 eV. Its core levels, by atom, are:

```
       N       E                     dE             d eps       ncg     rms          rms(c)
DAV:  17     0.164457881970E+03   -0.17987E-06   -0.77813E-07   836   0.584E-03
   1 F= 0.16445788E+03 E0= 0.16445788E+03  d E =-.554783E-25

the core state eigenenergies are
   1-  1s -11032.6047  2s  -1391.4296  2p  -1220.4681  3s   -171.3991  3p   -117.3970
       3d    -28.0858
   2-  1s -11032.6047  2s  -1391.4296  2p  -1220.4681  3s   -171.3991  3p   -117.3970
       3d    -28.0858
   3-  1s -11032.6047  2s  -1391.4296  2p  -1220.4681  3s   -171.3991  3p   -117.3970
       3d    -28.0858
   4-  1s -11032.6047  2s  -1391.4296  2p  -1220.4681  3s   -171.3991  3p   -117.3970
       3d    -28.0858
   5-  1s -16027.9007  2s  -2186.8992  2p  -1949.0067  3s   -341.7686  3p   -263.2065
       3d   -132.9741
   6-  1s -16027.9007  2s  -2186.8992  2p  -1949.0067  3s   -341.7686  3p   -263.2065
       3d   -132.9741
   7-  1s -16027.9007  2s  -2186.8992  2p  -1949.0067  3s   -341.7686  3p   -263.2065
       3d   -132.9741
   8-  1s -16027.9007  2s  -2186.8992  2p  -1949.0067  3s   -341.7686  3p   -263.2065
       3d   -132.9741
   9-  1s -16028.3997  2s  -2187.3952  2p  -1949.5040  3s   -342.2429  3p   -263.6806
       3d   -133.4489
  10-  1s -16028.3997  2s  -2187.3952  2p  -1949.5040  3s   -342.2429  3p   -263.6806
       3d   -133.4489
  11-  1s -16028.3997  2s  -2187.3952  2p  -1949.5040  3s   -342.2429  3p   -263.6806
       3d   -133.4489
  12-  1s -16028.3997  2s  -2187.3952  2p  -1949.5040  3s   -342.2429  3p   -263.6806
       3d   -133.4489
```

A level's depth is the highest filled level less its own energy:

| Site | Shell | Depth in r²SCAN (eV) | Depth in LAK (eV) |
| --- | --- | --- | --- |
| Ge1 | 3d | 29.643 | 31.657 |
| Sr1 | 3d | 133.221 | 136.546 |
| Sr2 | 3d | 133.790 | 137.020 |

Its holes are made in a supercell of 48 atoms, in which a hole's images lie at least 12.5 Å away. The electron leaves the cell, whose charge a uniform background cancels.

The charge's images are screened by the electrons' permittivity, which r²SCAN gives, for independent particles and at zero frequency, as:

```
  frequency dependent      REAL DIELECTRIC FUNCTION (independent particle, no local field effects) density-density
     E(ev)        X           Y           Z          XY          YZ          ZX
  --------------------------------------------------------------------------------------------------------------
    0.000000   14.068663   14.568976   13.395561    0.000000    0.000000    0.000000
```

With it, Ewald's sum for a point charge in this supercell gives 0.127 eV, which the images have taken off the hole's energy and is added back.

A hole in Ge1's 3d shell, on a 2×2×2 mesh. The settings with the hole are below, and then the last cycles without it and with it.

```
ENCUT = 450
LREAL = Auto
NBANDS = 200
ISMEAR = 0
SIGMA = 0.03
METAGGA = R2SCAN
ICORELEVEL = 2
CLNT = 1
CLN = 3
CLL = 2
CLZ = 1
NELECT = 384.0

       N       E                     dE             d eps       ncg     rms          rms(c)
DAV:   6    -0.736035645329E+03   -0.16064E-03   -0.47923E-04  1984   0.493E-02    0.568E-02
DAV:   7    -0.736035631874E+03    0.13455E-04   -0.17024E-04  1736   0.183E-02
   1 F= -.73603563E+03 E0= -.73603563E+03  d E =-.132627E-27
the core state eigenenergies are
   1-  1s -11020.6236  2s  -1386.0192  2p  -1214.2923  3s   -169.3134  3p   -115.6471
       3d    -27.2377

       N       E                     dE             d eps       ncg     rms          rms(c)
DAV:  10    -0.752721644274E+03   -0.19555E-03   -0.57659E-04  2168   0.406E-02    0.877E-02
DAV:  11    -0.752721686963E+03   -0.42689E-04   -0.10332E-04  1712   0.212E-02
   1 F= -.75272169E+03 E0= -.75272169E+03  d E =-.644249E-26
```

VASP's list of core levels for the supercell without the hole has it at -27.2377 eV. So the hole adds (-752.722) − (-736.036) + (-27.238) + 0.127 = -43.797 eV to the level's depth.

A hole in Sr1's 3d shell, on a 2×2×2 mesh. The settings with the hole are below, and then the last cycles without it and with it.

```
ENCUT = 450
LREAL = Auto
NBANDS = 200
ISMEAR = 0
SIGMA = 0.03
METAGGA = R2SCAN
ICORELEVEL = 2
CLNT = 2
CLN = 3
CLL = 2
CLZ = 1
NELECT = 384.0

       N       E                     dE             d eps       ncg     rms          rms(c)
DAV:   6    -0.740752031165E+03   -0.11667E-03   -0.54197E-04  2008   0.552E-02    0.472E-02
DAV:   7    -0.740752038069E+03   -0.69048E-05   -0.99923E-05  1616   0.164E-02
   1 F= -.74075204E+03 E0= -.74075204E+03  d E =-.187743E-27
the core state eigenenergies are
  17-  1s -16012.5267  2s  -2179.3948  2p  -1940.5928  3s   -338.8750  3p   -260.5265
       3d   -130.7815

       N       E                     dE             d eps       ncg     rms          rms(c)
DAV:  12    -0.865301003661E+03    0.86258E-05   -0.52083E-04  2048   0.363E-02    0.835E-02
DAV:  13    -0.865301023637E+03   -0.19976E-04   -0.11032E-04  1696   0.168E-02
   1 F= -.86530102E+03 E0= -.86530102E+03  d E =-.557726E-14
```

VASP's list of core levels for the supercell without the hole has it at -130.7815 eV. So the hole adds (-865.301) − (-740.752) + (-130.781) + 0.127 = -255.203 eV to the level's depth.

A hole in Sr2's 3d shell, on a 2×2×2 mesh. The settings with the hole are below, and then the last cycles without it and with it.

```
ENCUT = 450
LREAL = Auto
NBANDS = 200
ISMEAR = 0
SIGMA = 0.03
METAGGA = R2SCAN
ICORELEVEL = 2
CLNT = 2
CLN = 3
CLL = 2
CLZ = 1
NELECT = 384.0

       N       E                     dE             d eps       ncg     rms          rms(c)
DAV:   6    -0.740747209521E+03   -0.12541E-03   -0.83871E-04  2192   0.593E-02    0.654E-02
DAV:   7    -0.740747204191E+03    0.53299E-05   -0.14984E-04  1688   0.194E-02
   1 F= -.74074720E+03 E0= -.74074720E+03  d E =-.549260E-27
the core state eigenenergies are
  17-  1s -16013.1257  2s  -2179.9887  2p  -1941.1882  3s   -339.4418  3p   -261.0930
       3d   -131.3487

       N       E                     dE             d eps       ncg     rms          rms(c)
DAV:  12    -0.864674273306E+03    0.45223E-04   -0.12119E-03  2112   0.674E-02    0.821E-02
DAV:  13    -0.864674302152E+03   -0.28846E-04   -0.18891E-04  1744   0.232E-02
   1 F= -.86467430E+03 E0= -.86467430E+03  d E =-.172619E-16
```

VASP's list of core levels for the supercell without the hole has it at -131.3487 eV. So the hole adds (-864.674) − (-740.747) + (-131.349) + 0.127 = -255.149 eV to the level's depth.

| Site | Depth (eV) | Hole taken from | What it adds (eV) | Sum (eV) |
| --- | --- | --- | --- | --- |
| Ge1 | 29.643 | Ge1 | -43.797 | -14.153 |
| Sr1 | 133.221 | Sr1 | -255.203 | -121.982 |
| Sr2 | 133.790 | Sr2 | -255.149 | -121.359 |

### SrCl2, a competing phase

Within 0.02 Å its space group is Fm-3m, and its cell of 3 atoms has these vectors in Å, which fix x, y and z: a₁ = (0.0000, 3.4758, 3.4758); a₂ = (3.4758, 0.0000, 3.4758); a₃ = (3.4758, 3.4758, 0.0000). Each atom's number in VASP's tables for this cell (a supercell has its own), its site and its fractional coordinates are:

```
  1 Cl1   0.25000 0.25000 0.25000
  2 Cl1   0.75000 0.75000 0.75000
  3 Sr1   0.50000 0.50000 0.50000
```

| Site | Atoms in the cell | Neighbours (within 1.2 times either atom's nearest, as they are or scaled by covalent radii, with no atom but hydrogen between; a cation among anions lists only those) |
| --- | --- | --- |
| Cl1 | 2 | 4 Sr at 3.01 Å; 6 Cl at 3.48 Å |
| Sr1 | 1 | 8 Cl at 3.01 Å |

The ground state in r²SCAN, on a 6×6×6 mesh, where the highest filled level is at 0.2894 and the lowest empty one at 6.2791 eV. Its core levels, by atom, are:

```
       N       E                     dE             d eps       ncg     rms          rms(c)
DAV:   8    -0.404185928639E+02    0.86584E-09   -0.20040E-08   784   0.786E-04
   1 F= -.40418593E+02 E0= -.40418593E+02  d E =-.343749E-12

the core state eigenenergies are
   1-  1s  -2775.3670  2s   -253.4448  2p   -192.3302
   2-  1s  -2775.3670  2s   -253.4448  2p   -192.3302
   3-  1s -16012.1502  2s  -2179.0160  2p  -1940.2162  3s   -338.4422  3p   -260.0929
       3d   -130.3499
```

The ground state in LAK, on a 6×6×6 mesh, where the highest filled level is at 0.2302 and the lowest empty one at 6.1841 eV. Its core levels, by atom, are:

```
       N       E                     dE             d eps       ncg     rms          rms(c)
DAV:  10     0.769286576443E+01   -0.93095E-07   -0.13830E-07   896   0.242E-03
   1 F= 0.76928658E+01 E0= 0.76928658E+01  d E =-.439714E-11

the core state eigenenergies are
   1-  1s  -2780.2257  2s   -256.1379  2p   -194.8749
   2-  1s  -2780.2257  2s   -256.1379  2p   -194.8749
   3-  1s -16028.5264  2s  -2187.5238  2p  -1949.6339  3s   -342.3444  3p   -263.7818
       3d   -133.5511
```

A level's depth is the highest filled level less its own energy:

| Site | Shell | Depth in r²SCAN (eV) | Depth in LAK (eV) |
| --- | --- | --- | --- |
| Cl1 | 2p | 192.620 | 195.105 |
| Sr1 | 3d | 130.639 | 133.781 |

Its holes are made in a supercell of 24 atoms, in which a hole's images lie at least 9.8 Å away. The electron leaves the cell, whose charge a uniform background cancels.

The charge's images are screened by the electrons' permittivity, which r²SCAN gives, for independent particles and at zero frequency, as:

```
  frequency dependent      REAL DIELECTRIC FUNCTION (independent particle, no local field effects) density-density
     E(ev)        X           Y           Z          XY          YZ          ZX
  --------------------------------------------------------------------------------------------------------------
    0.000000    3.015938    3.015938    3.015938    0.000000    0.000000    0.000000
```

With it, Ewald's sum for a point charge in this supercell gives 0.787 eV, which the images have taken off the hole's energy and is added back.

A hole in Cl1's 2p shell, on a 2×2×2 mesh. The settings with the hole are below, and then the last cycles without it and with it.

```
ENCUT = 450
LREAL = Auto
NBANDS = 104
ISMEAR = 0
SIGMA = 0.03
METAGGA = R2SCAN
ICORELEVEL = 2
CLNT = 1
CLN = 2
CLL = 1
CLZ = 1
NELECT = 192.0

       N       E                     dE             d eps       ncg     rms          rms(c)
DAV:   6    -0.285504287244E+03   -0.62015E-04   -0.28319E-04   632   0.575E-02    0.345E-02
DAV:   7    -0.285504294458E+03   -0.72137E-05   -0.17165E-05   384   0.135E-02
   1 F= -.28550429E+03 E0= -.28550429E+03  d E =-.730124E-18
the core state eigenenergies are
   1-  1s  -2775.8212  2s   -253.9000  2p   -192.7853

       N       E                     dE             d eps       ncg     rms          rms(c)
DAV:  11    -0.373222051775E+03   -0.42711E-03   -0.97347E-04   752   0.842E-02    0.702E-02
DAV:  12    -0.373222040535E+03    0.11241E-04   -0.13370E-04   552   0.318E-02
   1 F= -.37322204E+03 E0= -.37322204E+03  d E =-.602834E-30
```

VASP's list of core levels for the supercell without the hole has it at -192.7853 eV. So the hole adds (-373.222) − (-285.504) + (-192.785) + 0.787 = -279.716 eV to the level's depth.

A hole in Sr1's 3d shell, on a 2×2×2 mesh. The settings with the hole are below, and then the last cycles without it and with it.

```
ENCUT = 450
LREAL = Auto
NBANDS = 104
ISMEAR = 0
SIGMA = 0.03
METAGGA = R2SCAN
ICORELEVEL = 2
CLNT = 2
CLN = 3
CLL = 2
CLZ = 1
NELECT = 192.0

       N       E                     dE             d eps       ncg     rms          rms(c)
DAV:   6    -0.290225750997E+03   -0.38709E-04   -0.10817E-04   616   0.378E-02    0.407E-02
DAV:   7    -0.290225764390E+03   -0.13393E-04   -0.11287E-05   376   0.127E-02
   1 F= -.29022576E+03 E0= -.29022576E+03  d E =-.321600E-18
the core state eigenenergies are
  17-  1s -16012.5266  2s  -2179.3909  2p  -1940.5912  3s   -338.8146  3p   -260.4653
       3d   -130.7222

       N       E                     dE             d eps       ncg     rms          rms(c)
DAV:  21    -0.413751413798E+03   -0.27781E-04   -0.17518E-04   568   0.364E-02    0.195E-01
DAV:  22    -0.413751405959E+03    0.78388E-05   -0.11999E-05   368   0.105E-02
   1 F= -.41375141E+03 E0= -.41375141E+03  d E =-.614884E-39
```

VASP's list of core levels for the supercell without the hole has it at -130.7222 eV. So the hole adds (-413.751) − (-290.226) + (-130.722) + 0.787 = -253.461 eV to the level's depth.

| Site | Depth (eV) | Hole taken from | What it adds (eV) | Sum (eV) |
| --- | --- | --- | --- | --- |
| Cl1 | 192.620 | Cl1 | -279.716 | -87.096 |
| Sr1 | 130.639 | Sr1 | -253.461 | -122.821 |

### Shifts

The mean of Cl's sums in SrCl2, weighted by atoms, is -87.096 eV. So Cl1's line lies at -82.753 − (-87.096) = +4.34 eV from it. The column without the hole is the same difference of the depths alone, and the error bar is how much that changes in LAK.

| Element | Reference | Mean of its sums (eV) |
| --- | --- | --- |
| Cl | SrCl2 | -87.096 |
| Ge | Sr2Ge | -14.153 |
| Sr | Sr2Ge | -121.671 |

| Line | Phase | Site | Atoms | Reference | Shift (eV) | That shell's level, without the hole (eV) | Own hole |
| --- | --- | --- | --- | --- | --- | --- | --- |
| Cl 2p | S3 | Cl1 | 4 | SrCl2 | +4.34 ± 0.09 | +5.19 | no |
| Cl 2p | S3 | Cl2 | 4 | SrCl2 | +4.34 ± 0.09 | +5.18 | yes |
| Ge 3d | S3 | Ge1 | 4 | Sr2Ge | +0.27 ± 0.01 | +0.18 | no |
| Ge 3d | S3 | Ge2 | 4 | Sr2Ge | +0.27 ± 0.01 | +0.18 | yes |
| Sr 3d | S3 | Sr1 | 4 | Sr2Ge | +0.67 ± <0.01 | +0.59 | no |
| Sr 3d | S3 | Sr2 | 4 | Sr2Ge | +0.68 ± <0.01 | +0.59 | yes |
| Sr 3d | S3 | Sr3 | 4 | Sr2Ge | +0.57 ± 0.01 | +0.47 | yes |
| Sr 3d | S3 | Sr4 | 4 | Sr2Ge | +0.41 ± 0.02 | +0.28 | yes |
| Sr 3d | S3 | Sr5 | 4 | Sr2Ge | +1.18 ± 0.01 | +0.94 | yes |
| Sr 3d | Sr2Ge | Sr1 | 4 | Sr2Ge | -0.31 ± 0.05 | -0.28 | yes |
| Sr 3d | Sr2Ge | Sr2 | 4 | Sr2Ge | +0.31 ± 0.05 | +0.28 | yes |
| Sr 3d | SrCl2 | Sr1 | 1 | Sr2Ge | -1.15 ± 0.14 | -2.87 | yes |

The spacing of two elements' lines needs no valence top, and no correction for images while both holes stay compact, so its change from a competing phase is the surer mark. Its error bar is how much the same change, taken from the depths alone, differs in LAK.

| Lines | Phase | Competing phase | Difference of the mean sums (eV) | The same in the competing phase (eV) | Change (eV) |
| --- | --- | --- | --- | --- | --- |
| Sr 3d − Cl 2p | S3 | SrCl2 | -38.212 | -35.725 | -2.49 ± 0.05 |
| Sr 3d − Ge 3d | S3 | Sr2Ge | -107.085 | -107.517 | +0.43 ± 0.02 |

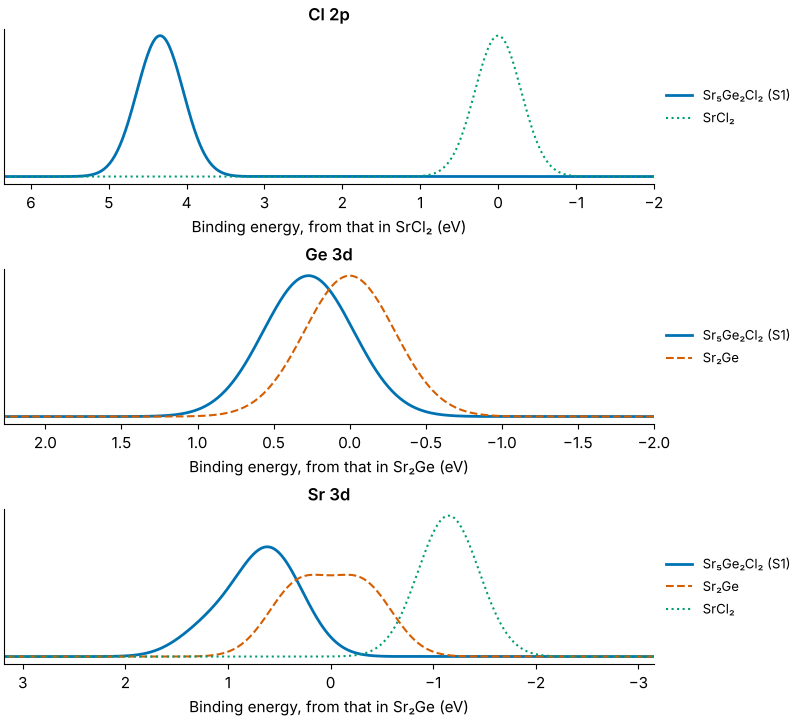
The core-level photoemission lines of Sr5Ge2Cl2 (S1) and of its competing phases, with a core hole, in r²SCAN. Each crystal's energies are counted from its own valence top, or Fermi level if it has no gap, so unless both are metals, an offset between two crystals' lines includes the difference between those zeros. Each panel's zero is the mean line of the phase that its axis names. Lines are drawn 0.7 eV wide, without spin–orbit partners or satellites.

Each is the whole time from the start to the converged result. Like runs can differ several times over from one machine to another.

```
```

## X-ray absorption at the K edges of Sr5Ge2Cl2, polymorph S1

At a K edge an X-ray lifts a 1s electron into the empty states that have p character at the same atom. The edge's place follows the atom's charge, and its shape the neighbours' arrangement, so it is a fingerprint of the site that needs no long-range order. An electron-loss spectrum at small angles has the same shape.

The hole pulls those states down, so it is put in. For each absorbing site a supercell is converged in r²SCAN at a cutoff of 450 eV, with the atoms held and one electron taken from that atom's 1s shell. With that density held, many more bands are found on a mesh at least as fine, and VASP sums the dipole transitions into the imaginary permittivity ε₂. It prints that multiplied by the factor CH_AMPLIFICATION, and the cross-section is σ = ωε₂V/c, with V the supercell's volume.

A transition's energy is the cost of making the hole, plus the empty level's own energy, which in a metal is counted from the Fermi level. That holds a constant of the absorber's PAW file, so only differences between crystals have meaning. The absorbing atom can have a fuller PAW file than the others, with its hole or without, so one supercell's energy and count of electrons can differ from one absorbing element to the next. The holes are made on sites that are picked to differ in the ground state's core levels and in neighbours, and each stands for the sites that are most like it in both. Quadrupole transitions, spin–orbit coupling, vibrations, multiplets and the hole's lifetime are left out.

Polymorph S1, in its structure S3, has the space group P21/c and 36 atoms in its cell. Within 0.1 Å S3 has the symmetry Pcca, so small splittings between sites which that makes alike may be left over from the relaxation.

For reference, Sr2Ge and SrCl2 are relaxed in the same way and put through the same calculation. They made up the lowest mixture of competing phases at 0 K in the learned potential of the structure search. DFT may favour another mixture, so a sample that split could hold other phases, with other spectra.

### Sr5Ge2Cl2, polymorph S1, ordering S3

Within 0.02 Å its space group is P21/c, and its cell of 36 atoms has these vectors in Å, which fix x, y and z: a₁ = (7.5604, 0.0000, 0.1763); a₂ = (0.0000, 9.0829, 0.0000); a₃ = (-0.4067, 0.0000, 16.2185). Each atom's number in VASP's tables for this cell (a supercell has its own), its site and its fractional coordinates are:

(This output is printed above, under “Core-level photoemission of Sr5Ge2Cl2, polymorph S1”.)

(This table is printed above, under “Core-level photoemission of Sr5Ge2Cl2, polymorph S1”.)

Its holes are made in a supercell of 72 atoms, in which a hole's images lie at least 11.8 Å away. The electron leaves the cell, whose charge a uniform background cancels.

With this electronic permittivity, from r²SCAN for independent particles, the images' energy is 0.129 eV.

(This output is printed above, under “Core-level photoemission of Sr5Ge2Cl2, polymorph S1”.)

A hole in Cl2's 1s shell, on a 2×2×2 mesh. The settings with the hole are below, and then the last cycles without it and with it.

```
ENCUT = 450
LREAL = Auto
NBANDS = 299
ISMEAR = 0
SIGMA = 0.03
METAGGA = R2SCAN
ICORELEVEL = 2
CLNT = 1
CLN = 1
CLL = 0
CLZ = 1
NELECT = 576.0

       N       E                     dE             d eps       ncg     rms          rms(c)
DAV:   6    -0.102028612742E+04   -0.19116E-03   -0.63187E-04  4695   0.478E-02    0.497E-02
DAV:   7    -0.102028614550E+04   -0.18086E-04   -0.87245E-05  2760   0.163E-02
   1 F= -.10202861E+04 E0= -.10202861E+04  d E =-.117860E-22
the core state eigenenergies are
   1-  1s  -2777.4837  2s   -255.5428  2p   -194.4299

       N       E                     dE             d eps       ncg     rms          rms(c)
DAV:  10    -0.993680248680E+03   -0.14016E-03   -0.14941E-03  4875   0.629E-02    0.958E-02
DAV:  11    -0.993680233832E+03    0.14848E-04   -0.53218E-04  4200   0.361E-02
   1 F= -.99368023E+03 E0= -.99368023E+03  d E =-.336134E-14
```

The transitions use 1560 bands on a 3×3×2 mesh, and are amplified 300000 times. These are VASP's rows round the strongest, with the energy in eV on its own scale and ε₂ along xx, yy and zz, cut of the off-diagonal columns, which aren't used:

```
   2758.282917018849      0.179456213315      0.164051662071      0.210139487120
   2758.306861645985      0.183299762041      0.177166534755      0.206318863288
   2758.330806273121      0.190753934409      0.186357569718      0.210547998856
   2758.354750900256      0.201062545959      0.188982720051      0.226923270088
   2758.378695527393      0.203445562435      0.192494803850      0.248905386070
   2758.402640154528      0.193812032368      0.206310113276      0.265246968276
   2758.426584781665      0.179669182737      0.223708743687      0.267506742084
   2758.450529408800      0.165970199298      0.221654754316      0.250214119593
   2758.474474035937      0.149955886228      0.192484940203      0.215404944333
   2758.498418663072      0.138489297793      0.163165762292      0.182274594008
   2758.522363290208      0.144832837438      0.159980929921      0.168335407086
   2758.546307917344      0.164608648247      0.175107974591      0.167234954798
   2758.570252544480      0.175177438608      0.186348699901      0.163863426047
```

In the strongest row the mean of xx, yy and zz is 0.224, so before any further broadening σ = 2758.4 eV × (0.224/300000) × 2229 Å³/(ħc = 1973.3 eV Å) = 0.232 Mb, as 1 Å² is 100 Mb. The table's scale differs from the bands' by a constant, and on theirs that row is at 7.21 eV.

With the PAW file's arbitrary constant, the hole changes the energy by (-993.680) − (-1020.286) = 26.606 eV, and the lowest empty level is at 3.711 eV. So on the scale with that constant, which isn't the photon's energy, the transitions begin at 30.317 eV. This site stands for Cl1, Cl2.

A hole in Ge2's 1s shell, on a 2×2×2 mesh. The settings with the hole are below, and then the last cycles without it and with it.

```
ENCUT = 450
LREAL = Auto
NBANDS = 299
ISMEAR = 0
SIGMA = 0.03
METAGGA = R2SCAN
ICORELEVEL = 2
CLNT = 2
CLN = 1
CLL = 0
CLZ = 1
NELECT = 576.0

       N       E                     dE             d eps       ncg     rms          rms(c)
DAV:   6    -0.102028504889E+04   -0.19319E-03   -0.59086E-04  4860   0.476E-02    0.460E-02
DAV:   7    -0.102028506840E+04   -0.19509E-04   -0.70167E-05  2760   0.156E-02
   1 F= -.10202851E+04 E0= -.10202851E+04  d E =-.149461E-20
the core state eigenenergies are
  17-  1s -11019.8261  2s  -1385.2232  2p  -1213.4961  3s   -168.5222  3p   -114.8561
       3d    -26.4473

       N       E                     dE             d eps       ncg     rms          rms(c)
DAV:  11    -0.698855596128E+03   -0.29769E-04   -0.79417E-04  4755   0.389E-02    0.728E-02
DAV:  12    -0.698855553992E+03    0.42136E-04   -0.11485E-04  3195   0.238E-02
   1 F= -.69885555E+03 E0= -.69885555E+03  d E =-.908304E-13
```

The transitions use 1560 bands on a 3×3×2 mesh, and are amplified 5e+06 times. These are VASP's rows round the strongest, with the energy in eV on its own scale and ε₂ along xx, yy and zz, cut of the off-diagonal columns, which aren't used:

```
  10969.653886675696      0.183982232752      0.156179916326      0.174238100612
  10969.678488177857      0.188707770144      0.168511276748      0.177997296224
  10969.703089680017      0.188354907230      0.193529161383      0.204515245549
  10969.727691182175      0.181232104781      0.239630371724      0.253026363783
  10969.752292684336      0.180217195874      0.307362669090      0.312929849422
  10969.776894186496      0.187359515716      0.359845409798      0.350951438707
  10969.801495688655      0.199942949749      0.360819445475      0.354509770655
  10969.826097190815      0.214003331300      0.324157294677      0.354283069781
  10969.850698692975      0.212312593541      0.291164198405      0.372053824304
  10969.875300195135      0.188834854378      0.285443729131      0.397274252097
  10969.899901697294      0.164395169962      0.305768732345      0.407493829701
  10969.924503199454      0.154534414668      0.327073661983      0.382766950666
  10969.949104701614      0.156068505059      0.315916585475      0.326182525319
```

In the strongest row the mean of xx, yy and zz is 0.305, so before any further broadening σ = 10969.8 eV × (0.305/5e+06) × 2229 Å³/(ħc = 1973.3 eV Å) = 0.0756 Mb, as 1 Å² is 100 Mb. The table's scale differs from the bands' by a constant, and on theirs that row is at 9.90 eV.

With the PAW file's arbitrary constant, the hole changes the energy by (-698.856) − (-1020.285) = 321.430 eV, and the lowest empty level is at 3.771 eV. So on the scale with that constant, which isn't the photon's energy, the transitions begin at 325.201 eV. This site stands for Ge1, Ge2.

A hole in Sr2's 1s shell, on a 2×2×2 mesh. The settings with the hole are below, and then the last cycles without it and with it.

```
ENCUT = 450
LREAL = Auto
NBANDS = 299
ISMEAR = 0
SIGMA = 0.03
METAGGA = R2SCAN
ICORELEVEL = 2
CLNT = 3
CLN = 1
CLL = 0
CLZ = 1
NELECT = 576.0

       N       E                     dE             d eps       ncg     rms          rms(c)
DAV:   6    -0.102499992825E+04   -0.15251E-03   -0.74516E-04  4620   0.512E-02    0.550E-02
DAV:   7    -0.102499995480E+04   -0.26550E-04   -0.59031E-05  2760   0.157E-02
   1 F= -.10250000E+04 E0= -.10250000E+04  d E =-.443794E-20
the core state eigenenergies are
  33-  1s -16012.4730  2s  -2179.3345  2p  -1940.5338  3s   -338.7943  3p   -260.4455
       3d   -130.7008

       N       E                     dE             d eps       ncg     rms          rms(c)
DAV:  25    -0.768865286302E+03   -0.35097E-03   -0.54229E-04  4950   0.359E-02    0.112E-01
DAV:  26    -0.768865316673E+03   -0.30371E-04   -0.18702E-05  2760   0.761E-03
   1 F= -.76886532E+03 E0= -.76886532E+03  d E =-.751314E-11
```

The transitions use 1560 bands on a 3×3×2 mesh, and are amplified 1e+07 times. These are VASP's rows round the strongest, with the energy in eV on its own scale and ε₂ along xx, yy and zz, cut of the off-diagonal columns, which aren't used:

```
  15945.980923491163      0.087031377340      0.083846723436      0.091260675627
  15946.005759372109      0.086296426478      0.088689343005      0.098889250123
  15946.030595253056      0.081398829251      0.103129535657      0.108227432493
  15946.055431134002      0.080716167632      0.126451133033      0.121315622629
  15946.080267014950      0.091005878767      0.148598233029      0.136963888763
  15946.105102895897      0.108836731397      0.152804429314      0.153455508709
  15946.129938776843      0.118809210365      0.135239416711      0.162938924549
  15946.154774657791      0.111210832447      0.114502344583      0.151954187437
  15946.179610538738      0.094434186104      0.106789191934      0.126949513332
  15946.204446419684      0.080129614468      0.110063896207      0.113332722344
  15946.229282300632      0.071053739910      0.114529210056      0.119766807771
  15946.254118181578      0.068935839240      0.110982386171      0.134693576201
  15946.278954062525      0.075606977466      0.098342615259      0.146730148480
```

In the strongest row the mean of xx, yy and zz is 0.139, so before any further broadening σ = 15946.1 eV × (0.139/1e+07) × 2229 Å³/(ħc = 1973.3 eV Å) = 0.025 Mb, as 1 Å² is 100 Mb. The table's scale differs from the bands' by a constant, and on theirs that row is at 12.06 eV.

With the PAW file's arbitrary constant, the hole changes the energy by (-768.865) − (-1025.000) = 256.135 eV, and the lowest empty level is at 3.757 eV. So on the scale with that constant, which isn't the photon's energy, the transitions begin at 259.892 eV. This site stands for Sr1, Sr2.

A hole in Sr3's 1s shell, on a 2×2×2 mesh. The settings with the hole are below, and then the last cycles without it and with it.

```
ENCUT = 450
LREAL = Auto
NBANDS = 299
ISMEAR = 0
SIGMA = 0.03
METAGGA = R2SCAN
ICORELEVEL = 2
CLNT = 3
CLN = 1
CLL = 0
CLZ = 1
NELECT = 576.0

       N       E                     dE             d eps       ncg     rms          rms(c)
DAV:   6    -0.102500093107E+04   -0.15404E-03   -0.67561E-04  4725   0.487E-02    0.637E-02
DAV:   7    -0.102500096040E+04   -0.29332E-04   -0.53321E-05  2760   0.158E-02
   1 F= -.10250010E+04 E0= -.10250010E+04  d E =-.100925E-17
the core state eigenenergies are
  33-  1s -16012.3449  2s  -2179.2086  2p  -1940.4075  3s   -338.6740  3p   -260.3252
       3d   -130.5805

       N       E                     dE             d eps       ncg     rms          rms(c)
DAV:  28    -0.768985166900E+03    0.20040E-03   -0.17052E-04  3480   0.230E-02    0.714E-01
DAV:  29    -0.768985131926E+03    0.34974E-04   -0.22990E-04  3705   0.260E-02
   1 F= -.76898513E+03 E0= -.76898513E+03  d E =-.834260E-17
```

The transitions use 1560 bands on a 3×3×2 mesh, and are amplified 1e+07 times. These are VASP's rows round the strongest, with the energy in eV on its own scale and ε₂ along xx, yy and zz, cut of the off-diagonal columns, which aren't used:

```
  15946.004597614716      0.124537017223      0.071573530808      0.079631457814
  15946.029432709252      0.138434943290      0.078158479797      0.069119981141
  15946.054267803791      0.163444189817      0.102720178892      0.061540223018
  15946.079102898328      0.181906667643      0.130005556957      0.064279168974
  15946.103937992864      0.190271007118      0.157457780948      0.079173223862
  15946.128773087403      0.195142789610      0.188752450122      0.100286165633
  15946.153608181939      0.189424354967      0.203697973082      0.115120977669
  15946.178443276476      0.168583415803      0.185045854891      0.116345113190
  15946.203278371015      0.146323506113      0.159814795326      0.112571357612
  15946.228113465551      0.130959068891      0.160982878660      0.113181694964
  15946.252948560090      0.124268009948      0.172916304136      0.111670888173
  15946.277783654627      0.136113563022      0.160470125048      0.101931129501
  15946.302618749163      0.163009958758      0.125397181041      0.094100237131
```

In the strongest row the mean of xx, yy and zz is 0.169, so before any further broadening σ = 15946.2 eV × (0.169/1e+07) × 2229 Å³/(ħc = 1973.3 eV Å) = 0.0305 Mb, as 1 Å² is 100 Mb. The table's scale differs from the bands' by a constant, and on theirs that row is at 12.08 eV.

With the PAW file's arbitrary constant, the hole changes the energy by (-768.985) − (-1025.001) = 256.016 eV, and the lowest empty level is at 3.790 eV. So on the scale with that constant, which isn't the photon's energy, the transitions begin at 259.806 eV. This site stands for Sr3.

A hole in Sr4's 1s shell, on a 2×2×2 mesh. The settings with the hole are below, and then the last cycles without it and with it.

```
ENCUT = 450
LREAL = Auto
NBANDS = 299
ISMEAR = 0
SIGMA = 0.03
METAGGA = R2SCAN
ICORELEVEL = 2
CLNT = 3
CLN = 1
CLL = 0
CLZ = 1
NELECT = 576.0

       N       E                     dE             d eps       ncg     rms          rms(c)
DAV:   6    -0.102499918652E+04   -0.17258E-03   -0.53200E-04  4320   0.459E-02    0.524E-02
DAV:   7    -0.102499921632E+04   -0.29797E-04   -0.47912E-05  2760   0.158E-02
   1 F= -.10249992E+04 E0= -.10249992E+04  d E =-.162129E-21
the core state eigenenergies are
  33-  1s -16012.1656  2s  -2179.0270  2p  -1940.2263  3s   -338.4869  3p   -260.1380
       3d   -130.3934

       N       E                     dE             d eps       ncg     rms          rms(c)
DAV:  26    -0.769138781804E+03    0.11134E-02   -0.17589E-03  4980   0.688E-02    0.101E+00
DAV:  27    -0.769138778949E+03    0.28546E-05   -0.63421E-04  4620   0.341E-02
   1 F= -.76913878E+03 E0= -.76913878E+03  d E =-.556857E-16
```

The transitions use 1560 bands on a 3×3×2 mesh, and are amplified 1e+07 times. These are VASP's rows round the strongest, with the energy in eV on its own scale and ε₂ along xx, yy and zz, cut of the off-diagonal columns, which aren't used:

```
  15947.170616831685      0.170086026718      0.031248194182      0.158419116695
  15947.195448836170      0.156646381075      0.029759264951      0.133285450566
  15947.220280840655      0.156032646668      0.031258882231      0.115974157695
  15947.245112845138      0.169485598882      0.034454266854      0.112203514426
  15947.269944849622      0.191099697082      0.040342083813      0.117203134068
  15947.294776854107      0.220940348638      0.049945447546      0.129175796699
  15947.319608858592      0.247196823304      0.058919291850      0.141368289198
  15947.344440863075      0.246353882112      0.061309264363      0.139172673838
  15947.369272867560      0.221959800610      0.057879096570      0.122536436742
  15947.394104872044      0.198914331723      0.055426098172      0.109761076143
  15947.418936876527      0.184775804939      0.057414154687      0.110966438605
  15947.443768881012      0.172540793741      0.060904996251      0.116716262385
  15947.468600885497      0.165139696088      0.062015963931      0.116669486213
```

In the strongest row the mean of xx, yy and zz is 0.149, so before any further broadening σ = 15947.3 eV × (0.149/1e+07) × 2229 Å³/(ħc = 1973.3 eV Å) = 0.0269 Mb, as 1 Å² is 100 Mb. The table's scale differs from the bands' by a constant, and on theirs that row is at 13.25 eV.

With the PAW file's arbitrary constant, the hole changes the energy by (-769.139) − (-1024.999) = 255.860 eV, and the lowest empty level is at 3.820 eV. So on the scale with that constant, which isn't the photon's energy, the transitions begin at 259.681 eV. This site stands for Sr4.

A hole in Sr5's 1s shell, on a 2×2×2 mesh. The settings with the hole are below, and then the last cycles without it and with it.

```
ENCUT = 450
LREAL = Auto
NBANDS = 299
ISMEAR = 0
SIGMA = 0.03
METAGGA = R2SCAN
ICORELEVEL = 2
CLNT = 3
CLN = 1
CLL = 0
CLZ = 1
NELECT = 576.0

       N       E                     dE             d eps       ncg     rms          rms(c)
DAV:   6    -0.102499901003E+04   -0.17456E-03   -0.55306E-04  4485   0.459E-02    0.495E-02
DAV:   7    -0.102499903711E+04   -0.27087E-04   -0.50481E-05  2760   0.148E-02
   1 F= -.10249990E+04 E0= -.10249990E+04  d E =-.153371E-24
the core state eigenenergies are
  33-  1s -16012.8400  2s  -2179.7011  2p  -1940.9009  3s   -339.1472  3p   -260.7982
       3d   -131.0540

       N       E                     dE             d eps       ncg     rms          rms(c)
DAV:   4    -0.768334040391E+03    0.64954E-04   -0.41858E-04  3480   0.436E-02    0.122E-01
DAV:   5    -0.768334043688E+03   -0.32962E-05   -0.59653E-05  2880   0.109E-02
   1 F= -.76833404E+03 E0= -.76833404E+03  d E =-.150441E-12
```

The transitions use 1560 bands on a 3×3×2 mesh, and are amplified 1e+07 times. These are VASP's rows round the strongest, with the energy in eV on its own scale and ε₂ along xx, yy and zz, cut of the off-diagonal columns, which aren't used:

```
  15944.175685296679      0.187334116215      0.300662746836      0.041870741546
  15944.200530148766      0.165663173600      0.326338386305      0.042274773991
  15944.225375000853      0.150041704234      0.321194260723      0.049910689944
  15944.250219852942      0.145585520417      0.295167171317      0.061921665711
  15944.275064705029      0.149808092958      0.280012088523      0.072959566457
  15944.299909557116      0.154913850765      0.294553639111      0.078476361255
  15944.324754409203      0.150844060239      0.318017108252      0.074406647158
  15944.349599261292      0.135076998864      0.311616776034      0.060653524121
  15944.374444113379      0.120797314464      0.273705307533      0.045476160942
  15944.399288965466      0.117494376193      0.231588660979      0.035650393454
  15944.424133817553      0.122028584214      0.198589682473      0.030166739090
  15944.448978669641      0.132163845396      0.171365711889      0.028078614499
  15944.473823521728      0.146649668589      0.156525359252      0.030966943028
```

In the strongest row the mean of xx, yy and zz is 0.181, so before any further broadening σ = 15944.3 eV × (0.181/1e+07) × 2229 Å³/(ħc = 1973.3 eV Å) = 0.0326 Mb, as 1 Å² is 100 Mb. The table's scale differs from the bands' by a constant, and on theirs that row is at 10.25 eV.

With the PAW file's arbitrary constant, the hole changes the energy by (-768.334) − (-1024.999) = 256.665 eV, and the lowest empty level is at 3.686 eV. So on the scale with that constant, which isn't the photon's energy, the transitions begin at 260.351 eV. This site stands for Sr5.

### Sr2Ge, a competing phase

Within 0.02 Å its space group is Pnma, and its cell of 12 atoms has these vectors in Å, which fix x, y and z: a₁ = (0.0000, -5.1439, 0.0000); a₂ = (-8.0987, 0.0000, 0.0000); a₃ = (0.0000, 0.0000, -9.5446). Each atom's number in VASP's tables for this cell (a supercell has its own), its site and its fractional coordinates are:

(This output is printed above, under “Core-level photoemission of Sr5Ge2Cl2, polymorph S1”.)

(This table is printed above, under “Core-level photoemission of Sr5Ge2Cl2, polymorph S1”.)

Its holes are made in a supercell of 48 atoms, in which a hole's images lie at least 12.5 Å away. The electron leaves the cell, whose charge a uniform background cancels.

With this electronic permittivity, from r²SCAN for independent particles, the images' energy is 0.127 eV.

(This output is printed above, under “Core-level photoemission of Sr5Ge2Cl2, polymorph S1”.)

A hole in Ge1's 1s shell, on a 2×2×2 mesh. The settings with the hole are below, and then the last cycles without it and with it.

```
ENCUT = 450
LREAL = Auto
NBANDS = 200
ISMEAR = 0
SIGMA = 0.03
METAGGA = R2SCAN
ICORELEVEL = 2
CLNT = 1
CLN = 1
CLL = 0
CLZ = 1
NELECT = 384.0

       N       E                     dE             d eps       ncg     rms          rms(c)
DAV:   6    -0.736035631996E+03   -0.15287E-03   -0.23764E-04  2190   0.384E-02    0.402E-02
DAV:   7    -0.736035634242E+03   -0.22459E-05   -0.56212E-05  1770   0.142E-02
   1 F= -.73603563E+03 E0= -.73603563E+03  d E =-.130246E-11
the core state eigenenergies are
   1-  1s -11020.6233  2s  -1386.0190  2p  -1214.2921  3s   -169.3132  3p   -115.6470
       3d    -27.2376

       N       E                     dE             d eps       ncg     rms          rms(c)
DAV:  10    -0.413894432571E+03   -0.23450E-04   -0.52381E-04  2175   0.384E-02    0.665E-02
DAV:  11    -0.413894446431E+03   -0.13859E-04   -0.18081E-04  2280   0.228E-02
   1 F= -.41389445E+03 E0= -.41389445E+03  d E =-.422519E-21
```

The transitions use 1140 bands on a 3×3×3 mesh, and are amplified 5e+06 times. These are VASP's rows round the strongest, with the energy in eV on its own scale and ε₂ along xx, yy and zz, cut of the off-diagonal columns, which aren't used:

```
  10969.065518527390      0.248316463944      0.246558180713      0.396129251195
  10969.090144195823      0.239132870852      0.201788468714      0.398036382573
  10969.114769864256      0.278856264207      0.195688135910      0.403943263020
  10969.139395532689      0.345268847273      0.241151808535      0.419326513234
  10969.164021201123      0.407356242189      0.334846350134      0.469106745767
  10969.188646869554      0.443749535816      0.429662581290      0.541613557050
  10969.213272537987      0.430775714603      0.452762832560      0.571227915110
  10969.237898206420      0.371723134916      0.397541407836      0.536765448012
  10969.262523874853      0.310220601774      0.320293557848      0.482726901243
  10969.287149543286      0.283157667531      0.267456327386      0.451297688873
  10969.311775211718      0.289005434163      0.260007042395      0.471549950206
  10969.336400880151      0.301917911231      0.285184104021      0.542110194719
  10969.361026548584      0.293261684236      0.317981748050      0.580870818347
```

In the strongest row the mean of xx, yy and zz is 0.485, so before any further broadening σ = 10969.2 eV × (0.485/5e+06) × 1590 Å³/(ħc = 1973.3 eV Å) = 0.0857 Mb, as 1 Å² is 100 Mb. The table's scale differs from the bands' by a constant, and on theirs that row is at 9.31 eV.

With the PAW file's arbitrary constant, the hole changes the energy by (-413.894) − (-736.036) = 322.141 eV, and the lowest empty level is at 3.063 eV. So on the scale with that constant, which isn't the photon's energy, the transitions begin at 325.204 eV. This site stands for Ge1.

A hole in Sr1's 1s shell, on a 2×2×2 mesh. The settings with the hole are below, and then the last cycles without it and with it.

```
ENCUT = 450
LREAL = Auto
NBANDS = 200
ISMEAR = 0
SIGMA = 0.03
METAGGA = R2SCAN
ICORELEVEL = 2
CLNT = 2
CLN = 1
CLL = 0
CLZ = 1
NELECT = 384.0

       N       E                     dE             d eps       ncg     rms          rms(c)
DAV:   6    -0.740752014641E+03   -0.11777E-03   -0.25900E-04  2415   0.401E-02    0.583E-02
DAV:   7    -0.740752036207E+03   -0.21566E-04   -0.39579E-05  1770   0.145E-02
   1 F= -.74075204E+03 E0= -.74075204E+03  d E =-.102762E-12
the core state eigenenergies are
  17-  1s -16012.5271  2s  -2179.3951  2p  -1940.5932  3s   -338.8752  3p   -260.5267
       3d   -130.7817

       N       E                     dE             d eps       ncg     rms          rms(c)
DAV:   4    -0.484695137989E+03    0.19668E-04   -0.87631E-06  1635   0.527E-03    0.418E-02
DAV:   5    -0.484695142060E+03   -0.40709E-05   -0.28269E-06  1605   0.304E-03
   1 F= -.48469514E+03 E0= -.48469514E+03  d E =-.934867E-31
```

The transitions use 1140 bands on a 3×3×3 mesh, and are amplified 1e+07 times. These are VASP's rows round the strongest, with the energy in eV on its own scale and ε₂ along xx, yy and zz, cut of the off-diagonal columns, which aren't used:

```
  15947.013557104636      0.157992962185      0.074730418901      0.203456254020
  15947.038407423634      0.145465566165      0.070331809069      0.179995301506
  15947.063257742633      0.128384645850      0.067189286900      0.156832044968
  15947.088108061631      0.143346405169      0.079109143050      0.163162916607
  15947.112958380629      0.192467889865      0.121316318786      0.192296782160
  15947.137808699628      0.248452585351      0.187139729693      0.211350609911
  15947.162659018626      0.278161771887      0.232687405915      0.195803445408
  15947.187509337624      0.266263712746      0.222247695835      0.154271270526
  15947.212359656623      0.226016828116      0.169507030776      0.118684945042
  15947.237209975621      0.177113733941      0.110606572041      0.107770729145
  15947.262060294621      0.138598647366      0.082751224689      0.117371155785
  15947.286910613619      0.134401983209      0.112748725350      0.142668532624
  15947.311760932616      0.158850116107      0.180971467462      0.170679333042
```

In the strongest row the mean of xx, yy and zz is 0.236, so before any further broadening σ = 15947.2 eV × (0.236/1e+07) × 1590 Å³/(ħc = 1973.3 eV Å) = 0.0303 Mb, as 1 Å² is 100 Mb. The table's scale differs from the bands' by a constant, and on theirs that row is at 13.09 eV.

With the PAW file's arbitrary constant, the hole changes the energy by (-484.695) − (-740.752) = 256.057 eV, and the lowest empty level is at 3.046 eV. So on the scale with that constant, which isn't the photon's energy, the transitions begin at 259.103 eV. This site stands for Sr1.

A hole in Sr2's 1s shell, on a 2×2×2 mesh. The settings with the hole are below, and then the last cycles without it and with it.

```
ENCUT = 450
LREAL = Auto
NBANDS = 200
ISMEAR = 0
SIGMA = 0.03
METAGGA = R2SCAN
ICORELEVEL = 2
CLNT = 2
CLN = 1
CLL = 0
CLZ = 1
NELECT = 384.0

       N       E                     dE             d eps       ncg     rms          rms(c)
DAV:   6    -0.740747196855E+03   -0.13473E-03   -0.51337E-04  2730   0.482E-02    0.468E-02
DAV:   7    -0.740747205022E+03   -0.81666E-05   -0.69025E-05  1815   0.142E-02
   1 F= -.74074721E+03 E0= -.74074721E+03  d E =-.118670E-10
the core state eigenenergies are
  17-  1s -16013.1264  2s  -2179.9893  2p  -1941.1888  3s   -339.4423  3p   -261.0934
       3d   -131.3492

       N       E                     dE             d eps       ncg     rms          rms(c)
DAV:   4    -0.484034151014E+03    0.15936E-04   -0.22993E-05  1695   0.116E-02    0.735E-02
DAV:   5    -0.484034152236E+03   -0.12215E-05   -0.61888E-06  1530   0.450E-03
   1 F= -.48403415E+03 E0= -.48403415E+03  d E =-.925513E-34
```

The transitions use 1140 bands on a 3×3×3 mesh, and are amplified 1e+07 times. These are VASP's rows round the strongest, with the energy in eV on its own scale and ε₂ along xx, yy and zz, cut of the off-diagonal columns, which aren't used:

```
  15937.462777968603      0.036333896363      0.071959487396      0.217406792138
  15937.487637831153      0.037902928217      0.072983564635      0.207740578889
  15937.512497693700      0.052481103832      0.063936037611      0.216141673646
  15937.537357556250      0.081395580173      0.045854850068      0.259887322608
  15937.562217418799      0.117688573467      0.026959039071      0.358126536147
  15937.587077281349      0.150086142020      0.014032937040      0.514347843707
  15937.611937143896      0.162828648436      0.007001598296      0.630971752611
  15937.636797006446      0.143322699377      0.003405421016      0.595031693668
  15937.661656868995      0.099831383141      0.002342826904      0.427878650343
  15937.686516731545      0.060261398805      0.004450380780      0.242833148870
  15937.711376594092      0.043144954334      0.010102877810      0.120487932021
  15937.736236456642      0.045654833672      0.017437939546      0.068234939163
  15937.761096319191      0.058524306384      0.024447591908      0.059321887607
```

In the strongest row the mean of xx, yy and zz is 0.267, so before any further broadening σ = 15937.6 eV × (0.267/1e+07) × 1590 Å³/(ħc = 1973.3 eV Å) = 0.0343 Mb, as 1 Å² is 100 Mb. The table's scale differs from the bands' by a constant, and on theirs that row is at 3.54 eV.

With the PAW file's arbitrary constant, the hole changes the energy by (-484.034) − (-740.747) = 256.713 eV, and the lowest empty level is at 2.999 eV. So on the scale with that constant, which isn't the photon's energy, the transitions begin at 259.712 eV. This site stands for Sr2.

### SrCl2, a competing phase

Within 0.02 Å its space group is Fm-3m, and its cell of 3 atoms has these vectors in Å, which fix x, y and z: a₁ = (0.0000, 3.4758, 3.4758); a₂ = (3.4758, 0.0000, 3.4758); a₃ = (3.4758, 3.4758, 0.0000). Each atom's number in VASP's tables for this cell (a supercell has its own), its site and its fractional coordinates are:

```
  1 Cl1   0.25000 0.25000 0.25000
  2 Cl1   0.75000 0.75000 0.75000
  3 Sr1   0.50000 0.50000 0.50000
```

| Site | Atoms in the cell | Neighbours (within 1.2 times either atom's nearest, as they are or scaled by covalent radii, with no atom but hydrogen between; a cation among anions lists only those) |
| --- | --- | --- |
| Cl1 | 2 | 4 Sr at 3.01 Å; 6 Cl at 3.48 Å |
| Sr1 | 1 | 8 Cl at 3.01 Å |

Its holes are made in a supercell of 24 atoms, in which a hole's images lie at least 9.8 Å away. The electron leaves the cell, whose charge a uniform background cancels.

With this electronic permittivity, from r²SCAN for independent particles, the images' energy is 0.787 eV.

(This output is printed above, under “Core-level photoemission of Sr5Ge2Cl2, polymorph S1”.)

A hole in Cl1's 1s shell, on a 2×2×2 mesh. The settings with the hole are below, and then the last cycles without it and with it.

```
ENCUT = 450
LREAL = Auto
NBANDS = 104
ISMEAR = 0
SIGMA = 0.03
METAGGA = R2SCAN
ICORELEVEL = 2
CLNT = 1
CLN = 1
CLL = 0
CLZ = 1
NELECT = 192.0

       N       E                     dE             d eps       ncg     rms          rms(c)
DAV:   6    -0.285504287244E+03   -0.62015E-04   -0.28319E-04   632   0.575E-02    0.345E-02
DAV:   7    -0.285504294458E+03   -0.72139E-05   -0.17165E-05   384   0.135E-02
   1 F= -.28550429E+03 E0= -.28550429E+03  d E =-.730124E-18
the core state eigenenergies are
   1-  1s  -2775.8212  2s   -253.9000  2p   -192.7853

       N       E                     dE             d eps       ncg     rms          rms(c)
DAV:  12    -0.260376609102E+03    0.54422E-04   -0.28669E-04   624   0.459E-02    0.118E-01
DAV:  13    -0.260376621583E+03   -0.12481E-04   -0.18455E-04   616   0.390E-02
   1 F= -.26037662E+03 E0= -.26037662E+03  d E =-.103717E-11
```

The transitions use 480 bands on a 3×3×3 mesh, and are amplified 300000 times. These are VASP's rows round the strongest, with the energy in eV on its own scale and ε₂ along xx, yy and zz, cut of the off-diagonal columns, which aren't used:

```
   2759.161586117455      0.874484476608      0.874484476608      0.874484476608
   2759.185586973814      0.522683248293      0.522683248293      0.522683248293
   2759.209587830173      0.410733929448      0.410733929448      0.410733929448
   2759.233588686532      0.845351094121      0.845351094121      0.845351094121
   2759.257589542890      2.034105618402      2.034105618402      2.034105618402
   2759.281590399249      3.615244102352      3.615244102352      3.615244102352
   2759.305591255608      4.566347945655      4.566347945655      4.566347945655
   2759.329592111967      4.229077330511      4.229077330511      4.229077330511
   2759.353592968326      3.131584487913      3.131584487913      3.131584487913
   2759.377593824684      2.215716852714      2.215716852714      2.215716852714
   2759.401594681043      1.714525637314      1.714525637314      1.714525637314
   2759.425595537402      1.340672977735      1.340672977735      1.340672977735
   2759.449596393761      0.974065266570      0.974065266570      0.974065266570
```

In the strongest row the mean of xx, yy and zz is 4.57, so before any further broadening σ = 2759.3 eV × (4.57/300000) × 672 Å³/(ħc = 1973.3 eV Å) = 1.43 Mb, as 1 Å² is 100 Mb. The table's scale differs from the bands' by a constant, and on theirs that row is at 8.09 eV.

With the PAW file's arbitrary constant, the hole changes the energy by (-260.377) − (-285.504) = 25.128 eV, and the lowest empty level is at 5.653 eV. So on the scale with that constant, which isn't the photon's energy, the transitions begin at 30.781 eV. This site stands for Cl1.

A hole in Sr1's 1s shell, on a 2×2×2 mesh. The settings with the hole are below, and then the last cycles without it and with it.

```
ENCUT = 450
LREAL = Auto
NBANDS = 104
ISMEAR = 0
SIGMA = 0.03
METAGGA = R2SCAN
ICORELEVEL = 2
CLNT = 2
CLN = 1
CLL = 0
CLZ = 1
NELECT = 192.0

       N       E                     dE             d eps       ncg     rms          rms(c)
DAV:   6    -0.290225750997E+03   -0.38709E-04   -0.10817E-04   616   0.378E-02    0.407E-02
DAV:   7    -0.290225764390E+03   -0.13393E-04   -0.11287E-05   376   0.127E-02
   1 F= -.29022576E+03 E0= -.29022576E+03  d E =-.321600E-18
the core state eigenenergies are
  17-  1s -16012.5266  2s  -2179.3909  2p  -1940.5912  3s   -338.8146  3p   -260.4653
       3d   -130.7222

       N       E                     dE             d eps       ncg     rms          rms(c)
DAV:  23    -0.330128694116E+02    0.47827E-04   -0.34463E-05   440   0.152E-02    0.143E-01
DAV:  24    -0.330128523074E+02    0.17104E-04   -0.61568E-06   360   0.680E-03
   1 F= -.33012852E+02 E0= -.33012852E+02  d E =-.180620E-11
```

The transitions use 480 bands on a 3×3×3 mesh, and are amplified 1e+07 times. These are VASP's rows round the strongest, with the energy in eV on its own scale and ε₂ along xx, yy and zz, cut of the off-diagonal columns, which aren't used:

```
  15944.341756479915      0.883838724935      0.883838724935      0.883838724935
  15944.366643235911      0.662746879699      0.662746879699      0.662746879699
  15944.391529991910      0.461739962060      0.461739962060      0.461739962060
  15944.416416747908      0.690126150431      0.690126150431      0.690126150431
  15944.441303503905      1.338502578735      1.338502578735      1.338502578735
  15944.466190259904      1.987308375072      1.987308375072      1.987308375072
  15944.491077015902      2.286799637189      2.286799637189      2.286799637189
  15944.515963771901      2.133224834943      2.133224834943      2.133224834943
  15944.540850527897      1.546575028509      1.546575028509      1.546575028509
  15944.565737283896      0.844926992239      0.844926992239      0.844926992239
  15944.590624039894      0.416450549461      0.416450549461      0.416450549461
  15944.615510795891      0.322320877743      0.322320877743      0.322320877743
  15944.640397551890      0.365123967992      0.365123967992      0.365123967992
```

In the strongest row the mean of xx, yy and zz is 2.29, so before any further broadening σ = 15944.5 eV × (2.29/1e+07) × 672 Å³/(ħc = 1973.3 eV Å) = 0.124 Mb, as 1 Å² is 100 Mb. The table's scale differs from the bands' by a constant, and on theirs that row is at 10.42 eV.

With the PAW file's arbitrary constant, the hole changes the energy by (-33.013) − (-290.226) = 257.213 eV, and the lowest empty level is at 3.843 eV. So on the scale with that constant, which isn't the photon's energy, the transitions begin at 261.056 eV. This site stands for Sr1.

### The spectra

Each is the mean over directions and sites, broadened by a Gaussian of 0.7 eV and a Lorentzian of 0.4 eV. Energies are counted from where the reference's curve first reaches half its greatest height. Two crystals' maxima need not be the same features. So the reference's whole curve is moved, in steps of 0.01 eV up to 4 either way, and scaled, until it fits the other best by least squares, leaving out the last 4 eV. The misfit is the root mean square of what is left, as a share of the curve's own, and the shift is given only where that is under 15%. Transitions are kept up to 20 eV above the lowest empty level, or until bands run out, so an edge with weak low states ends soon after its main peak. A charged cell's images would raise a tightly bound final state by their energy and lower a free one by as much, so they aren't corrected for. The error bar is the largest of the difference between two crystals' image energies, the fit's own uncertainty, taken as half the range of shifts whose misfit is within a tenth of the best, and the spectra's step of 0.05 eV. In S3 these sites' edges stand in for their element's other sites: Cl2 (of 2 sites); Ge2 (of 2 sites); Sr2, Sr3, Sr4 and Sr5 (of 5 sites).

#### Cl

The curves' zero, the half height of SrCl2's, lies at 32.53 eV on the scale with the file's constant. The cross-sections are in Mb per atom.

| Energy (eV) | Sr5Ge2Cl2 (S1) | SrCl2 |
| --- | --- | --- |
| -5.20 | 0.001 | 0.000884 |
| -4.95 | 0.00121 | 0.00114 |
| -4.70 | 0.00147 | 0.00134 |
| -4.45 | 0.00176 | 0.00155 |
| -4.20 | 0.00212 | 0.0018 |
| -3.95 | 0.00255 | 0.00213 |
| -3.70 | 0.00311 | 0.00251 |
| -3.45 | 0.00387 | 0.00299 |
| -3.20 | 0.00499 | 0.00358 |
| -2.95 | 0.0068 | 0.00443 |
| -2.70 | 0.0101 | 0.00568 |
| -2.45 | 0.0165 | 0.00777 |
| -2.20 | 0.0279 | 0.012 |
| -1.95 | 0.0436 | 0.0214 |
| -1.70 | 0.0608 | 0.039 |
| -1.45 | 0.0773 | 0.061 |
| -1.20 | 0.0909 | 0.0737 |
| -0.95 | 0.101 | 0.0715 |
| -0.70 | 0.11 | 0.0667 |
| -0.45 | 0.12 | 0.0744 |
| -0.20 | 0.132 | 0.103 |
| +0.05 | 0.142 | 0.157 |
| +0.30 | 0.149 | 0.228 |
| +0.55 | 0.154 | 0.279 |
| +0.80 | 0.16 | 0.268 |
| +1.05 | 0.166 | 0.208 |
| +1.30 | 0.167 | 0.151 |
| +1.55 | 0.161 | 0.124 |
| +1.80 | 0.152 | 0.116 |
| +2.05 | 0.142 | 0.107 |
| +2.30 | 0.132 | 0.0957 |
| +2.55 | 0.122 | 0.0865 |
| +2.80 | 0.114 | 0.0813 |
| +3.05 | 0.106 | 0.078 |
| +3.30 | 0.0984 | 0.0761 |
| +3.55 | 0.0913 | 0.0794 |
| +3.80 | 0.0869 | 0.0893 |
| +4.05 | 0.0861 | 0.102 |
| +4.30 | 0.0881 | 0.108 |
| +4.55 | 0.09 | 0.105 |
| +4.80 | 0.0888 | 0.102 |
| +5.05 | 0.0846 | 0.104 |
| +5.30 | 0.0796 | 0.104 |
| +5.55 | 0.0745 | 0.1 |
| +5.80 | 0.0695 | 0.0952 |
| +6.05 | 0.0648 | 0.0914 |
| +6.30 | 0.0607 | 0.0872 |
| +6.55 | 0.0579 | 0.0827 |
| +6.80 | 0.0575 | 0.0787 |
| +7.05 | 0.059 | 0.0752 |
| +7.30 | 0.0606 | 0.0708 |
| +7.55 | 0.0612 | 0.0655 |
| +7.80 | 0.0607 | 0.06 |
| +8.05 | 0.0598 | 0.0547 |
| +8.30 | 0.0588 | 0.0511 |
| +8.55 | 0.0579 | 0.0506 |
| +8.80 | 0.0579 | 0.0547 |
| +9.05 | 0.0597 | 0.0634 |
| +9.30 | 0.0636 | 0.0717 |
| +9.55 | 0.0683 | 0.0753 |
| +9.80 | 0.0733 | 0.0752 |
| +10.05 | 0.0779 | 0.0712 |
| +10.30 | 0.082 | 0.0646 |
| +10.55 | 0.0859 | 0.0628 |
| +10.80 | 0.0895 | 0.0698 |
| +11.05 | 0.0928 | 0.0804 |
| +11.30 | 0.0953 | 0.0891 |
| +11.55 | 0.0973 | 0.0956 |
| +11.80 | 0.0987 | 0.097 |
| +12.05 | 0.0989 | 0.0883 |
| +12.30 | 0.0977 | 0.0747 |
| +12.55 | 0.0952 | 0.0687 |
| +12.80 | 0.093 | 0.0756 |
| +13.05 | 0.0921 | 0.0907 |
| +13.30 | 0.0935 | 0.107 |
| +13.55 | 0.0974 | 0.12 |
| +13.80 | 0.103 | 0.13 |
| +14.05 | 0.107 | 0.13 |
| +14.30 | 0.108 | 0.123 |
| +14.55 | 0.11 | 0.117 |
| +14.80 | 0.111 | 0.11 |
| +15.05 | 0.113 | 0.101 |
| +15.30 | 0.116 | 0.0913 |
| +15.55 | 0.118 | 0.0901 |
| +15.80 | 0.119 | 0.103 |
| +16.05 | 0.12 | 0.129 |
| +16.30 | 0.121 | 0.155 |
| +16.55 | 0.122 | 0.165 |
| +16.80 |  | 0.158 |
| +17.05 |  | 0.142 |

#### Ge

The curves' zero, the half height of Sr2Ge's, lies at 327.40 eV on the scale with the file's constant. The cross-sections are in Mb per atom.

| Energy (eV) | Sr5Ge2Cl2 (S1) | Sr2Ge |
| --- | --- | --- |
| -5.20 | 0.000216 | 0.000209 |
| -4.95 | 0.000259 | 0.000255 |
| -4.70 | 0.000307 | 0.000311 |
| -4.45 | 0.000368 | 0.000372 |
| -4.20 | 0.000443 | 0.000449 |
| -3.95 | 0.000538 | 0.000552 |
| -3.70 | 0.00066 | 0.000704 |
| -3.45 | 0.000828 | 0.000945 |
| -3.20 | 0.00108 | 0.00129 |
| -2.95 | 0.00148 | 0.00168 |
| -2.70 | 0.00218 | 0.00211 |
| -2.45 | 0.00355 | 0.00295 |
| -2.20 | 0.00607 | 0.00492 |
| -1.95 | 0.00969 | 0.00874 |
| -1.70 | 0.0135 | 0.0141 |
| -1.45 | 0.0167 | 0.0188 |
| -1.20 | 0.0196 | 0.0209 |
| -0.95 | 0.0222 | 0.0208 |
| -0.70 | 0.0245 | 0.0208 |
| -0.45 | 0.0268 | 0.0225 |
| -0.20 | 0.0287 | 0.0258 |
| +0.05 | 0.0302 | 0.0294 |
| +0.30 | 0.0312 | 0.0327 |
| +0.55 | 0.0318 | 0.035 |
| +0.80 | 0.0318 | 0.0362 |
| +1.05 | 0.0321 | 0.0361 |
| +1.30 | 0.0334 | 0.035 |
| +1.55 | 0.0355 | 0.0343 |
| +1.80 | 0.0378 | 0.0351 |
| +2.05 | 0.0404 | 0.0378 |
| +2.30 | 0.0436 | 0.0422 |
| +2.55 | 0.0473 | 0.0471 |
| +2.80 | 0.0508 | 0.0507 |
| +3.05 | 0.0532 | 0.0525 |
| +3.30 | 0.0545 | 0.0536 |
| +3.55 | 0.0558 | 0.0551 |
| +3.80 | 0.0572 | 0.0567 |
| +4.05 | 0.0575 | 0.057 |
| +4.30 | 0.056 | 0.0553 |
| +4.55 | 0.0527 | 0.0517 |
| +4.80 | 0.0487 | 0.0464 |
| +5.05 | 0.0451 | 0.0414 |
| +5.30 | 0.0419 | 0.0382 |
| +5.55 | 0.0384 | 0.0362 |
| +5.80 | 0.0347 | 0.0345 |
| +6.05 | 0.0319 | 0.0327 |
| +6.30 | 0.0305 | 0.0307 |
| +6.55 | 0.0302 | 0.0288 |
| +6.80 | 0.0301 | 0.0276 |
| +7.05 | 0.0296 | 0.0274 |
| +7.30 | 0.0289 | 0.0273 |
| +7.55 | 0.0282 | 0.0269 |
| +7.80 | 0.0273 | 0.026 |
| +8.05 | 0.0262 | 0.025 |
| +8.30 | 0.0248 | 0.0247 |
| +8.55 | 0.0237 | 0.0255 |
| +8.80 | 0.0234 | 0.027 |
| +9.05 | 0.024 | 0.0281 |
| +9.30 | 0.025 | 0.0285 |
| +9.55 | 0.0256 | 0.0279 |
| +9.80 | 0.0259 | 0.0268 |
| +10.05 | 0.0258 | 0.0259 |
| +10.30 | 0.0254 | 0.0256 |
| +10.55 | 0.0249 | 0.0258 |
| +10.80 | 0.0242 | 0.0261 |
| +11.05 | 0.0236 | 0.0264 |
| +11.30 | 0.0232 | 0.0263 |
| +11.55 | 0.0229 | 0.0258 |
| +11.80 | 0.0226 | 0.0251 |
| +12.05 | 0.0224 | 0.0246 |
| +12.30 | 0.0225 | 0.0243 |
| +12.55 | 0.0228 | 0.0239 |
| +12.80 | 0.0231 | 0.0234 |
| +13.05 | 0.0235 | 0.0235 |
| +13.30 | 0.024 | 0.0245 |
| +13.55 | 0.0245 | 0.0262 |
| +13.80 | 0.025 | 0.0273 |
| +14.05 | 0.0254 | 0.0273 |
| +14.30 | 0.0256 | 0.0265 |
| +14.55 | 0.0257 | 0.0255 |
| +14.80 | 0.0255 | 0.0248 |
| +15.05 | 0.0253 | 0.0247 |
| +15.30 | 0.0253 | 0.0251 |
| +15.55 | 0.0253 | 0.0258 |
| +15.80 | 0.0254 | 0.0267 |
| +16.05 | 0.0259 | 0.0275 |
| +16.30 | 0.0263 | 0.0278 |
| +16.55 | 0.0266 | 0.0276 |

#### Sr

The curves' zero, the half height of Sr2Ge's, lies at 260.03 eV on the scale with the file's constant. The cross-sections are in Mb per atom.

| Energy (eV) | Sr5Ge2Cl2 (S1) | Sr2Ge | SrCl2 |
| --- | --- | --- | --- |
| -3.95 | 0.0000429 | 0.0000898 | 0 |
| -3.70 | 0.0000532 | 0.000106 | 0 |
| -3.45 | 0.0000657 | 0.000126 | 0 |
| -3.20 | 0.0000793 | 0.00015 | 0 |
| -2.95 | 0.000095 | 0.000179 | 0 |
| -2.70 | 0.000113 | 0.000216 | 0 |
| -2.45 | 0.000135 | 0.000266 | 0 |
| -2.20 | 0.000162 | 0.000337 | 0 |
| -1.95 | 0.000195 | 0.000443 | 0 |
| -1.70 | 0.000239 | 0.000604 | 0 |
| -1.45 | 0.000297 | 0.000878 | 0 |
| -1.20 | 0.000383 | 0.00144 | 0 |
| -0.95 | 0.000524 | 0.00263 | 0 |
| -0.70 | 0.000788 | 0.0046 | 0.0000458 |
| -0.45 | 0.00131 | 0.00694 | 0.0000593 |
| -0.20 | 0.00224 | 0.00888 | 0.0000697 |
| +0.05 | 0.00352 | 0.01 | 0.0000844 |
| +0.30 | 0.00496 | 0.0102 | 0.000105 |
| +0.55 | 0.00636 | 0.00972 | 0.000131 |
| +0.80 | 0.00752 | 0.00924 | 0.000157 |
| +1.05 | 0.00836 | 0.0089 | 0.000187 |
| +1.30 | 0.00895 | 0.00863 | 0.000234 |
| +1.55 | 0.00946 | 0.00857 | 0.000289 |
| +1.80 | 0.01 | 0.00876 | 0.000371 |
| +2.05 | 0.0106 | 0.00894 | 0.000453 |
| +2.30 | 0.011 | 0.00897 | 0.00057 |
| +2.55 | 0.0111 | 0.00874 | 0.000762 |
| +2.80 | 0.011 | 0.00822 | 0.00107 |
| +3.05 | 0.0109 | 0.00758 | 0.00154 |
| +3.30 | 0.011 | 0.00714 | 0.00223 |
| +3.55 | 0.011 | 0.00699 | 0.00343 |
| +3.80 | 0.0111 | 0.00706 | 0.00545 |
| +4.05 | 0.0112 | 0.00728 | 0.00811 |
| +4.30 | 0.0111 | 0.00763 | 0.0108 |
| +4.55 | 0.0111 | 0.00801 | 0.0131 |
| +4.80 | 0.0111 | 0.0083 | 0.0148 |
| +5.05 | 0.0113 | 0.00841 | 0.0156 |
| +5.30 | 0.0117 | 0.00843 | 0.0153 |
| +5.55 | 0.0123 | 0.00852 | 0.0148 |
| +5.80 | 0.0132 | 0.00885 | 0.0158 |
| +6.05 | 0.0143 | 0.00954 | 0.0183 |
| +6.30 | 0.0155 | 0.0107 | 0.0207 |
| +6.55 | 0.0167 | 0.0123 | 0.0223 |
| +6.80 | 0.0177 | 0.0143 | 0.0245 |
| +7.05 | 0.0184 | 0.0163 | 0.0284 |
| +7.30 | 0.0188 | 0.0179 | 0.0328 |
| +7.55 | 0.019 | 0.0189 | 0.0347 |
| +7.80 | 0.019 | 0.0191 | 0.0336 |
| +8.05 | 0.0189 | 0.019 | 0.0323 |
| +8.30 | 0.0187 | 0.019 | 0.032 |
| +8.55 | 0.0185 | 0.0192 | 0.0317 |
| +8.80 | 0.0181 | 0.0195 | 0.0291 |
| +9.05 | 0.0176 | 0.0193 | 0.0233 |
| +9.30 | 0.0168 | 0.0187 | 0.0172 |
| +9.55 | 0.0159 | 0.0179 | 0.0145 |
| +9.80 | 0.0149 | 0.0176 | 0.015 |
| +10.05 | 0.0139 | 0.0177 | 0.0168 |
| +10.30 | 0.013 | 0.0178 | 0.0195 |
| +10.55 | 0.0124 | 0.0176 | 0.0217 |
| +10.80 | 0.0122 | 0.0171 | 0.0211 |
| +11.05 | 0.0124 | 0.0165 | 0.0183 |
| +11.30 | 0.0126 | 0.0159 | 0.0157 |
| +11.55 | 0.0127 | 0.0157 | 0.0138 |
| +11.80 | 0.0128 | 0.0157 | 0.0123 |
| +12.05 | 0.0129 | 0.0157 | 0.011 |
| +12.30 | 0.013 | 0.0155 | 0.00959 |
| +12.55 | 0.0131 | 0.0153 | 0.00812 |
| +12.80 | 0.0132 | 0.0148 | 0.00712 |
| +13.05 | 0.0133 | 0.0143 | 0.00688 |
| +13.30 | 0.0134 | 0.0137 | 0.0073 |
| +13.55 | 0.0135 | 0.0132 | 0.00811 |
| +13.80 | 0.0136 | 0.0126 | 0.00883 |
| +14.05 | 0.0137 | 0.012 | 0.00929 |
| +14.30 | 0.0139 | 0.0114 | 0.00992 |
| +14.55 | 0.0139 | 0.0108 | 0.0105 |
| +14.80 | 0.0139 | 0.0103 | 0.01 |
| +15.05 | 0.0138 | 0.0101 | 0.009 |
| +15.30 | 0.0138 | 0.0102 | 0.00891 |
| +15.55 | 0.0137 | 0.0106 | 0.00988 |
| +15.80 | 0.0136 | 0.0111 | 0.0115 |
| +16.05 | 0.0135 | 0.0115 | 0.0135 |
| +16.30 | 0.0133 | 0.0116 | 0.0149 |
| +16.55 | 0.0129 | 0.0114 | 0.0144 |
| +16.80 | 0.0126 | 0.0112 | 0.0125 |
| +17.05 | 0.0124 | 0.0112 | 0.0105 |
| +17.30 | 0.0123 | 0.0112 | 0.0096 |
| +17.55 | 0.0123 | 0.0113 | 0.0095 |
| +17.80 | 0.0123 | 0.0115 | 0.00927 |
| +18.05 | 0.0123 |  | 0.0089 |
| +18.30 | 0.0123 |  | 0.00886 |
| +18.55 | 0.0122 |  | 0.009 |
| +18.80 |  |  | 0.00915 |
| +19.05 |  |  | 0.00929 |
| +19.30 |  |  | 0.00945 |
| +19.55 |  |  | 0.00959 |
| +19.80 |  |  | 0.00945 |

| Element | Phase | Fitted shift (eV) | The fit's uncertainty (eV) | Difference of image energies (eV) |
| --- | --- | --- | --- | --- |
| Ge | Sr5Ge2Cl2 (S1) | +0.02 | 0.12 | 0.00 |

| Element | Phase | Reference | Up to five most prominent maxima, in eV (height in Mb) | Misfit to the reference (%) | Shift that aligns them (eV) |
| --- | --- | --- | --- | --- | --- |
| Cl | Sr5Ge2Cl2 (S1) | SrCl2 | +1.2 (0.167), +11.9 (0.099) | 30.4 | shapes differ |
| Cl | SrCl2 | SrCl2 | +0.6 (0.283), +4.3 (0.108), +11.7 (0.0975), +13.9 (0.131), +16.5 (0.165) | the reference |  |
| Ge | Sr5Ge2Cl2 (S1) | Sr2Ge | +4.0 (0.0576), +9.8 (0.0259) | 6.4 | +0.02 ± 0.12 |
| Ge | Sr2Ge | Sr2Ge | +0.9 (0.0363), +3.9 (0.0571), +9.2 (0.0285), +13.9 (0.0275) | the reference |  |
| Sr | Sr5Ge2Cl2 (S1) | Sr2Ge | +7.6 (0.019), +14.6 (0.014) | 23.9 | shapes differ |
| Sr | Sr2Ge | Sr2Ge | +0.2 (0.0102), +8.8 (0.0195) | the reference |  |
| Sr | SrCl2 | Sr2Ge | +7.5 (0.0347), +10.6 (0.0219), +14.6 (0.0105), +16.3 (0.0149) | 44.5 | shapes differ |

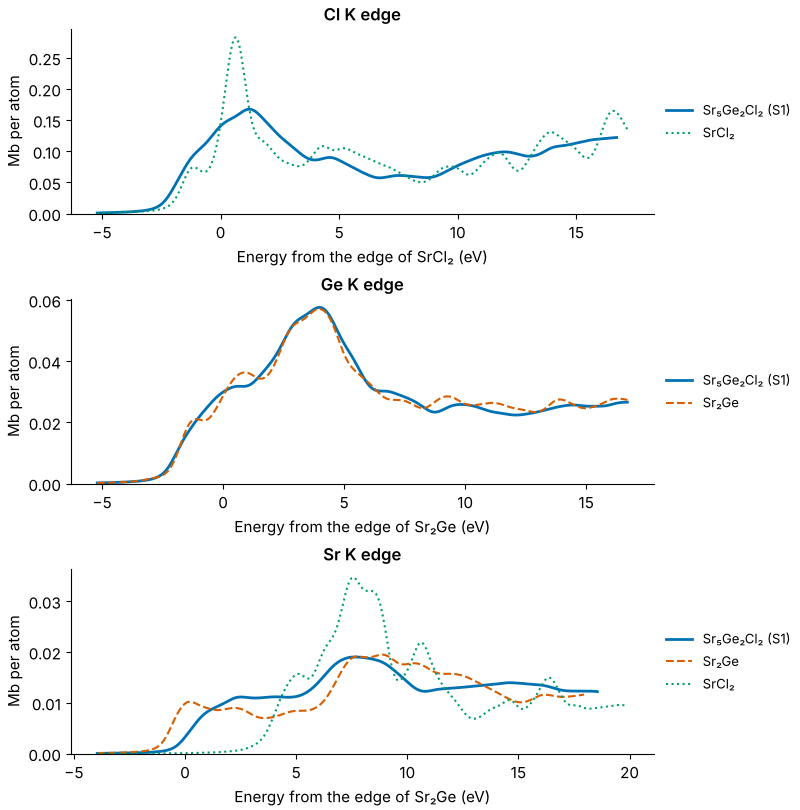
The K edges of a powder of Sr5Ge2Cl2 (S1) and of its competing phases, with a whole core hole, in r²SCAN. Lines are broadened by a Gaussian of 0.7 eV and a Lorentzian of 0.4 eV. The hole's lifetime isn't included, and would blur a heavy element's edge much more.

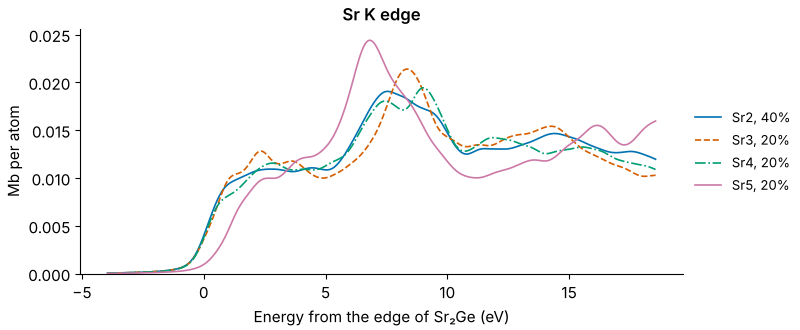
The K edges of single sites of Sr5Ge2Cl2 (S3), each with the share of the element's atoms that it stands for.

Each is the whole time from the start to the converged result. Like runs can differ several times over from one machine to another.

```
```

## Surface energies, cleavage and equilibrium shape of Sr₅Ge₂Cl₂, polymorph S1

### Set-up

The slabs are cut from polymorph S1, in its state S3, as DFT relaxed it. Miller indices refer to the conventional P2_1/c cell with a = 7.562, b = 9.083 and c = 16.224 Å, α = 90.0°, β = 90.1° and γ = 90.0°.

A face's energy γ is what it costs to make a unit of its area, found from a slab with two faces: γ = (E_slab − N e_crystal)/2A, where the slab has N atoms and A is the area of one side. It sets which faces a crystal shows, where it cleaves, and how much small particles or thin films pay for their surface.

The many faces and cuts are ranked first in PET-MAD, an open machine-learned potential trained on r²SCAN, with the D3 dispersion correction added. The faces tried are the lattice's densest planes and those whose planes of atoms lie furthest apart. Each is cut between every two planes of atoms, through a plane whose atoms can be shared between the two sides, and along the path that breaks the weakest bonds, which needn't be flat. Every slab has the crystal's own composition. The lowest cuts are relaxed with their middle held, first in their own symmetry and then after a random shake of 0.1 Å.

### The ranking in PET-MAD

| Face | Spacing of lattice planes (Å) | Widest empty space between planes of atoms (Å) | Faces of its kind, with their opposites |
| --- | --- | --- | --- |
| (001) | 16.22 | 1.42 | 2 |
| (010) | 9.08 | 0.71 | 2 |
| (011) | 7.92 | 0.71 | 4 |
| (100) | 7.56 | 1.50 | 2 |
| (1 0 −1) | 6.86 | 0.69 | 2 |
| (101) | 6.85 | 0.69 | 2 |
| (012) | 6.05 | 0.66 | 4 |
| (110) | 5.81 | 0.44 | 4 |
| (1 0 −2) | 5.54 | 0.81 | 2 |
| (102) | 5.53 | 0.80 | 2 |
| (1 1 −1) | 5.47 | 1.03 | 4 |
| (111) | 5.47 | 1.03 | 4 |
| (120) | 3.89 | 0.86 | 4 |

For the cuts that were relaxed the program returned the following, with energies in J/m². Each relaxation has at most 90 steps, and a shake is kept only if it gains over 0.02 J/m² and 4%. A result is rejected if an atom moves over 3 Å, atoms come too close, the slab swells by 2.4 Å or its surface energy falls below −0.03 J/m², which may also drop a real reconstruction. Broken bonds are counted for one surface cell, whose area is given. A bond's cutoff is put in the widest gap among that pair's distances in the crystal, between 1.15 and 1.4 times the shortest, which gives 3.99 Å for Sr–Ge and 3.86 Å for Sr–Cl.

| Face | Atoms | Area (Å²) | Like sides | Broken bonds | Largest move (Å) | As cut | Relaxed | Shaken |
| --- | --- | --- | --- | --- | --- | --- | --- | --- |
| (001) | 36 | 68.7 | no | 8 Sr–Cl, 2 Sr–Ge | 1.05 | 0.641 | 0.559 | 0.559 |
| (001) | 72 | 137.4 | no | 16 Sr–Cl, 4 Sr–Ge | 0.90 | 0.703 | 0.585 | 0.585 |
| (100) | 72 | 147.4 | yes | 8 Sr–Ge, 12 Sr–Cl | 0.39 | 0.693 | 0.597 | 0.596 |
| (100) | 72 | 147.4 | yes | 8 Sr–Ge, 12 Sr–Cl | 0.39 | 0.696 | 0.598 | 0.597 |
| (001) | 72 | 137.4 | no | 16 Sr–Cl, 4 Sr–Ge | 0.48 | 0.709 | 0.599 | 0.599 |
| (001) | 36 | 68.7 | yes | 2 Sr–Ge, 8 Sr–Cl | 0.42 | 0.734 | 0.601 | 0.601 |
| (100) | 72 | 147.4 | yes | 12 Sr–Cl, 8 Sr–Ge | 0.39 | 0.698 | 0.603 | 0.603 |
| (001) | 72 | 137.4 | no | 16 Sr–Cl, 4 Sr–Ge | 0.64 | 0.717 | 0.614 | 0.615 |
| (111) | 72 | 203.8 | yes | 14 Sr–Ge, 16 Sr–Cl | 0.61 | 0.751 | 0.627 | 0.627 |
| (1 1 −1) | 72 | 203.6 | yes | 14 Sr–Ge, 16 Sr–Cl | 0.61 | 0.751 | 0.627 | 0.627 |
| (100) | 72 | 147.4 | yes | 12 Sr–Cl, 8 Sr–Ge | 0.35 | 0.758 | 0.639 | 0.639 |
| (101) | 72 | 162.7 | yes | 16 Sr–Ge, 8 Sr–Cl | 0.70 | 0.857 | 0.661 | 0.661 |
| (101) | 72 | 162.7 | no | 13 Sr–Ge, 10 Sr–Cl | 1.00 | 0.838 | 0.663 | 0.663 |
| (1 0 −1) | 72 | 162.5 | yes | 16 Sr–Ge, 8 Sr–Cl | 0.70 | 0.858 | 0.664 | 0.664 |
| (1 0 −1) | 72 | 162.5 | no | 13 Sr–Ge, 10 Sr–Cl | 1.02 | 0.838 | 0.665 | 0.665 |
| (101) | 72 | 162.7 | yes | 10 Sr–Ge, 12 Sr–Cl | 1.04 | 0.829 | 0.669 | 0.669 |
| (1 0 −1) | 72 | 162.5 | yes | 10 Sr–Ge, 12 Sr–Cl | 1.06 | 0.830 | 0.670 | 0.670 |
| (110) | 144 | 383.5 | no | 28 Sr–Cl, 30 Sr–Ge | 2.46 | 0.819 | 0.680 | 0.679 |
| (110) | 144 | 383.5 | no | 28 Sr–Cl, 30 Sr–Ge | 2.42 | 0.820 | 0.680 | 0.680 |
| (110) | 72 | 191.7 | no | 14 Sr–Cl, 15 Sr–Ge | 0.70 | 0.814 | 0.680 | 0.680 |
| (110) | 72 | 191.7 | no | 14 Sr–Cl, 15 Sr–Ge | 0.75 | 0.815 | 0.681 | 0.681 |
| (100) | 72 | 147.4 | yes | 16 Sr–Ge, 4 Sr–Cl | 0.91 | 0.817 | 0.688 | 0.688 |
| (111) | 72 | 203.8 | no | 16 Sr–Cl, 15 Sr–Ge | 0.98 | 0.818 | 0.690 | 0.690 |
| (102) | 72 | 201.6 | no | 18 Sr–Ge, 12 Sr–Cl | 0.97 | 0.883 | 0.691 | 0.691 |
| (1 0 −2) | 72 | 201.3 | no | 18 Sr–Ge, 12 Sr–Cl | 0.94 | 0.884 | 0.691 | 0.691 |
| (100) | 72 | 147.4 | yes | 16 Sr–Ge, 4 Sr–Cl | 0.59 | 0.821 | 0.692 | 0.692 |
| (1 1 −1) | 72 | 203.6 | no | 16 Sr–Cl, 15 Sr–Ge | 0.99 | 0.821 | 0.692 | 0.692 |
| (010) | 72 | 122.7 | yes | 12 Sr–Ge, 8 Sr–Cl | 1.72 | 0.894 | 0.692 | 0.692 |
| (111) | 72 | 203.8 | no | 16 Sr–Cl, 16 Sr–Ge | 0.85 | 0.836 | 0.694 | 0.694 |
| (1 1 −1) | 72 | 203.6 | no | 16 Sr–Cl, 16 Sr–Ge | 0.86 | 0.838 | 0.695 | 0.695 |
| (010) | 72 | 122.7 | yes | 12 Sr–Ge, 8 Sr–Cl | 1.81 | 0.902 | 0.696 | 0.696 |
| (102) | 72 | 201.6 | no | 12 Sr–Cl, 18 Sr–Ge | 1.06 | 0.889 | 0.700 | 0.701 |
| (1 0 −2) | 72 | 201.3 | no | 12 Sr–Cl, 18 Sr–Ge | 1.04 | 0.890 | 0.701 | 0.701 |
| (010) | 72 | 122.7 | no | 12 Sr–Ge, 8 Sr–Cl | 1.06 | 0.898 | 0.707 | 0.707 |
| (102) | 72 | 201.6 | yes | 12 Sr–Ge, 12 Sr–Cl | 0.36 | 0.794 | 0.708 | 0.708 |
| (110) | 72 | 191.7 | yes | 12 Sr–Cl, 16 Sr–Ge | 0.84 | 0.830 | 0.709 | 0.709 |
| (1 0 −2) | 72 | 201.3 | yes | 12 Sr–Ge, 12 Sr–Cl | 0.36 | 0.797 | 0.710 | 0.710 |
| (012) | 72 | 184.2 | no | 20 Sr–Cl, 14 Sr–Ge | 0.45 | 0.865 | 0.711 | 0.711 |
| (1 0 −1) | 72 | 162.5 | yes | 10 Sr–Ge, 12 Sr–Cl | 0.37 | 0.806 | 0.712 | 0.712 |
| (101) | 72 | 162.7 | yes | 8 Sr–Cl, 14 Sr–Ge | 0.68 | 0.849 | 0.725 | 0.725 |
| (1 0 −1) | 72 | 162.5 | yes | 8 Sr–Cl, 14 Sr–Ge | 0.66 | 0.853 | 0.727 | 0.727 |
| (012) | 72 | 184.2 | yes | 20 Sr–Cl, 14 Sr–Ge | 0.45 | 0.859 | 0.729 | 0.729 |
| (111) | 72 | 203.8 | no | 18 Sr–Cl, 18 Sr–Ge | 1.20 | 0.950 | 0.735 | 0.735 |
| (102) | 72 | 201.6 | no | 15 Sr–Ge, 10 Sr–Cl | 1.54 | 0.878 | 0.737 (cut to 15 steps, as more were rejected) | rejected |
| (1 1 −1) | 72 | 203.6 | no | 18 Sr–Cl, 18 Sr–Ge | 1.23 | 0.952 | 0.738 | 0.738 |
| (1 0 −2) | 72 | 201.3 | no | 10 Sr–Cl, 15 Sr–Ge | 1.53 | 0.881 | 0.738 (cut to 15 steps, as more were rejected) | rejected |
| (120) | 108 | 286.2 | yes | 24 Sr–Ge, 20 Sr–Cl | 1.54 | 0.906 | 0.743 | 0.743 |
| (120) | 108 | 286.2 | yes | 24 Sr–Ge, 20 Sr–Cl | 1.73 | 0.907 | 0.743 | 0.743 |
| (120) | 108 | 286.2 | yes | 24 Sr–Ge, 20 Sr–Cl | 1.33 | 0.908 | 0.745 | 0.745 |
| (011) | 144 | 281.2 | no | 20 Sr–Cl, 26 Sr–Ge | 1.13 | 0.916 | 0.754 | 0.754 |
| (011) | 72 | 140.6 | no | 13 Sr–Ge, 10 Sr–Cl | 0.64 | 0.903 | 0.762 | 0.762 |
| (011) | 72 | 140.6 | no | 13 Sr–Ge, 10 Sr–Cl | 0.66 | 0.904 | 0.764 | 0.764 |
| (012) | 72 | 184.2 | no | 16 Sr–Ge, 18 Sr–Cl | 0.68 | 0.913 | 0.770 | 0.770 |
| (012) | 72 | 184.2 | no | 16 Sr–Ge, 18 Sr–Cl | 0.67 | 0.913 | 0.771 | 0.771 |
| (101) | 72 | 162.7 | yes | 12 Sr–Cl, 14 Sr–Ge | 1.74 | 0.959 | 0.772 | 0.772 |
| (011) | 144 | 281.2 | no | 20 Sr–Cl, 26 Sr–Ge | 0.69 | 0.916 | 0.774 | 0.773 |
| (100) | 72 | 147.4 | no | 4 Sr–Cl, 16 Sr–Ge | 0.54 | 0.876 | 0.780 | 0.780 |
| (012) | 72 | 184.2 | yes | 14 Sr–Ge, 24 Sr–Cl | 2.15 | 0.998 | 0.780 | 0.780 |
| (011) | 72 | 140.6 | no | 10 Sr–Cl, 13 Sr–Ge | 0.68 | 0.929 | 0.793 | 0.793 |
| (010) | 72 | 122.7 | yes | 12 Sr–Ge, 8 Sr–Cl | 0.95 | 0.969 | 0.809 | 0.809 |
| (010) | 72 | 122.7 | yes | 12 Sr–Ge, 8 Sr–Cl | 0.93 | 0.971 | 0.810 | 0.810 |
| (120) | 108 | 286.2 | no | 16 Sr–Cl, 30 Sr–Ge | 1.12 | 0.975 | 0.836 | 0.836 |
| (011) | 72 | 140.6 | yes | 8 Sr–Cl, 16 Sr–Ge | 0.57 | 0.978 | 0.839 | 0.839 |
| (010) | 72 | 122.7 | yes | 8 Sr–Cl, 12 Sr–Ge | 1.30 | 0.999 | 0.845 | 0.845 |
| (1 0 −2) | 72 | 201.3 | yes | 4 Sr–Cl, 24 Sr–Ge | 1.39 | 1.133 | 0.854 (cut to 15 steps, as more were rejected) | rejected |
| (120) | 108 | 286.2 | yes | 30 Sr–Ge, 16 Sr–Cl | 0.83 | 1.001 | 0.856 | 0.856 |
| (1 1 −1) | 72 | 203.6 | yes | 8 Sr–Cl, 20 Sr–Ge | 0.57 | 0.991 | 0.857 | 0.856 |
| (001) | 36 | 68.7 | yes | 12 Sr–Ge | 2.18 | 1.137 | 0.950 | 0.857 |
| (111) | 72 | 203.8 | yes | 8 Sr–Cl, 20 Sr–Ge | 0.56 | 0.992 | 0.859 | 0.859 |
| (102) | 72 | 201.6 | yes | 4 Sr–Cl, 24 Sr–Ge | 1.35 | 1.133 | 0.859 (cut to 15 steps, as more were rejected) | rejected |
| (012) | 72 | 184.2 | no | 12 Sr–Cl, 16 Sr–Ge | 0.86 | 0.998 | 0.867 | 0.867 |
| (011) | 72 | 140.6 | yes | 16 Sr–Ge, 8 Sr–Cl | 1.14 | 1.073 | 0.885 | 0.885 |
| (1 0 −2) | 72 | 201.3 | yes | 24 Sr–Ge, 12 Sr–Cl | 1.30 | 1.114 | 0.886 | 0.885 |
| (102) | 72 | 201.6 | yes | 24 Sr–Ge, 12 Sr–Cl | 1.31 | 1.118 | 0.886 | 0.886 |
| (111) | 72 | 203.8 | yes | 24 Sr–Ge, 8 Sr–Cl | 1.30 | 1.050 | 0.892 | 0.892 |
| (1 1 −1) | 72 | 203.6 | yes | 24 Sr–Ge, 8 Sr–Cl | 1.31 | 1.051 | 0.893 | 0.893 |
| (010) | 72 | 122.7 | yes | 14 Sr–Ge, 8 Sr–Cl | 0.43 | 1.024 | 0.902 | 0.902 |
| (012) | 72 | 184.2 | no | 8 Sr–Cl, 23 Sr–Ge | 2.74 | 1.230 | 1.038 | 1.038 |

A face's best cut is its lowest, though a tie within 5% goes to one with like sides, and then to the one with fewest atoms.

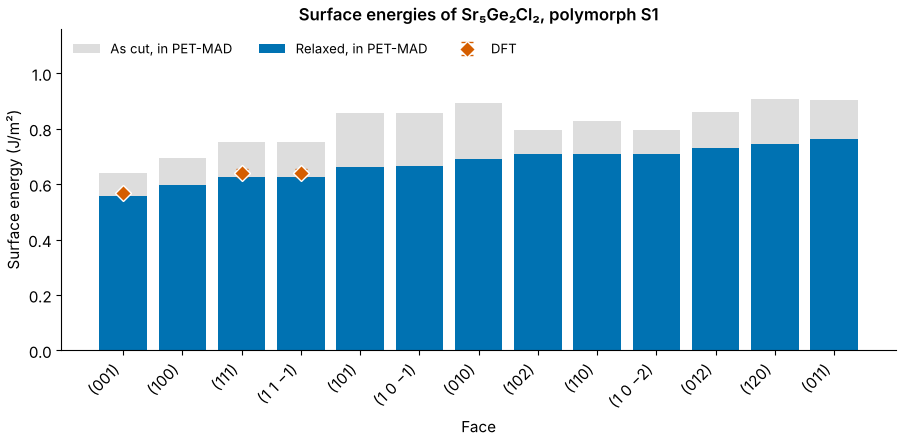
The energy of each face's best cut, before and after relaxing in PET-MAD, and in DFT for the faces that were run there, with their numerical errors where those are larger than the markers.

### The equilibrium shape

By Wulff's construction, the shape of least surface energy for its volume has each face at a distance from the centre in proportion to its γ. A face whose plane lies outside the others' doesn't appear. Where a slab's sides differ, both get their mean energy.

| Face | γ (J/m²) | Share of the area |
| --- | --- | --- |
| (001) | 0.559 | 23% |
| (100) | 0.597 | 9% |
| (111) | 0.627 | 22% |
| (1 1 −1) | 0.627 | 22% |
| (101) | 0.661 | 3% |
| (1 0 −1) | 0.664 | 3% |
| (010) | 0.692 | 9% |
| (102) | 0.708 | 1% |
| (110) | 0.709 | none |
| (1 0 −2) | 0.710 | 1% |
| (012) | 0.729 | 6% |
| (120) | 0.743 | none |
| (011) | 0.762 | 1% |

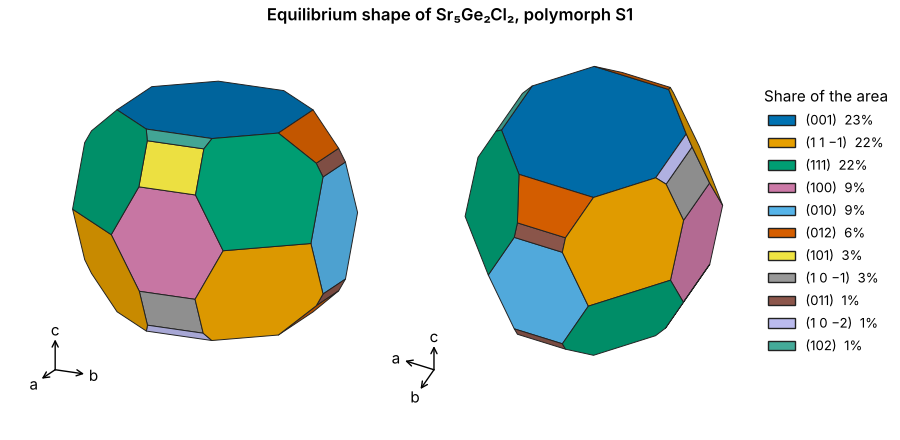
The equilibrium shape by Wulff's construction from PET-MAD's surface energies, seen from two directions. Faces that symmetry makes equal share a colour with their opposites, and the arrows are the cell's edges.

The mean over the area is Σ share × γ = 0.625 J/m², and the faces' spread about it is 8% of that. With the distances in units of γ, the shape has an area of 6.148 and a volume of 1.282, so its shape factor A/V^(2/3) is 5.21, against (36π)^(1/3) = 4.84 for a sphere. The crystal has 30.96 Å³ an atom, so a particle whose volume is that of a cube of side L has a surface energy per atom of 39.04 meV/Å² × 5.21 × 30.96 Å³/L, which is 126 meV for 5 nm, 31 meV for 20 nm and 6 meV for 100 nm.

### Slabs in DFT

The faces (001), (1 1 −1) and (111) are calculated in r²SCAN+rVV10, in VASP with a 600 eV cutoff. Each run starts from PET-MAD's slab. After each DFT point, the next geometry is the least of PET-MAD's energy with its slope corrected to DFT's forces, within 0.2 Å.

#### The (001) face

The slab has 36 atoms in 1 repeat of the crystal, and as cut is 14.8 Å thick between its outermost atoms, with 15.4 Å of vacuum. Its surface cell is 7.562 by 9.083 Å at 90.0°, with an area of 68.69 Å², and its k-mesh is 3×3×1. The cut breaks 8 Sr–Cl bonds and 2 Sr–Ge bonds in each surface cell. Its two sides differ, so a dipole correction is applied, and the energy is the mean of the two. The 12 atoms nearest the middle are held.

The crystal itself is calculated first, in a cell with the same surface vectors and a 3×3×2 mesh, so that errors of the mesh cancel. VASP printed:

```
  FREE ENERGIE OF THE ION-ELECTRON SYSTEM (eV)
  ---------------------------------------------------
  free  energy   TOTEN  =      -594.85846491 eV

  energy  without entropy=     -594.85846491  energy(sigma->0) =     -594.85846491

 POSITION                                       TOTAL-FORCE (eV/Angst)
 -----------------------------------------------------------------------------------
      2.17710      2.98716      8.82126        -0.019149      0.007927     -0.002347
      2.17713      7.52592      2.20060        -0.013850      0.008570      0.000969
      5.32811      6.09577      2.19920         0.019149     -0.007927      0.002347
      5.32808      1.55700      8.81987         0.013850     -0.008570     -0.000969
      5.34239      2.98446      0.70806         0.013850      0.008570     -0.000969
      5.31380      7.52862     10.31101         0.019149      0.007927      0.002347
      2.16282      6.09846     10.31241        -0.013850     -0.008570      0.000969
      2.19140      1.55431      0.70945        -0.019149     -0.007927     -0.002347
      1.73944      4.04229      4.42567        -0.017424      0.022267      0.038256
      1.73662      8.58174      6.59142        -0.002942      0.025956     -0.033142
      1.72231      5.04265     14.70323        -0.002942     -0.025956     -0.033142
      1.72513      0.49917     12.53748        -0.017424     -0.022267      0.038256
      5.75427      4.04027     12.54085         0.002942      0.025956      0.033142
      5.75146      8.58375     14.70661         0.017424      0.022267     -0.038256
      5.76577      5.04063      6.59480         0.017424     -0.022267     -0.038256
      5.76858      0.50119      4.42904         0.002942     -0.025956      0.033142
      6.01973      1.03156     11.72852        -0.032606     -0.024185     -0.002916
      6.00111      5.57024     15.51299        -0.027293     -0.021785      0.003340
      1.45686      8.05137     15.51557         0.032606      0.024185      0.002916
      1.47548      3.51268     11.73110         0.027293      0.021785     -0.003340
      7.53125      6.81365      4.29213         0.004834      0.004771      0.003257
      3.75539      2.27881      6.20593        -0.000121     -0.007942      0.019597
      7.53639      2.26927      6.72833        -0.004834     -0.004771     -0.003257
      3.74981      6.80412      4.81453         0.000121      0.007942     -0.019597
      2.58483      4.54254      1.45418         0.021009     -0.004895     -0.001934
      2.57052      9.08184      9.56599         0.021009      0.004895     -0.001934
      1.48979      1.02878      3.61929         0.027293     -0.021785     -0.003340
      1.47117      5.57302      7.40376         0.032606     -0.024185      0.002916
      6.01542      8.05414      7.40118        -0.027293      0.021785      0.003340
      6.03404      3.50990      3.61671        -0.032606      0.024185     -0.002916
      3.73551      6.82027     12.92634         0.000121     -0.007942     -0.019597
      7.52208      2.27219     14.84015        -0.004834      0.004771     -0.003257
      3.74108      2.26266     14.31774        -0.000121      0.007942      0.019597
      7.51694      6.81073     12.40394         0.004834     -0.004771      0.003257
      4.92038      4.54038      9.56628        -0.021009      0.004895      0.001934
      4.93469      0.00108      1.45447        -0.021009     -0.004895      0.001934
 -----------------------------------------------------------------------------------
    total drift:                               -0.004110     -0.000037     -0.000897
```

Its 36 atoms have −594.8585 eV, or −16.52385 eV each, and its largest force is 0.048 eV/Å. Those leftover forces are taken off the slab's, and the work that they do is added back to its energy, so that only the face moves the atoms.

The slab's point 1:

```
       N       E                     dE             d eps       ncg     rms          rms(c)
DAV:   1    -0.591741094579E+03   -0.59174E+03   -0.20358E+01  2928   0.145E+01    0.589E+01
DAV:   2    -0.590539450745E+03    0.12016E+01   -0.53416E+00  3592   0.677E+00    0.463E+01
DAV:   3    -0.589970223562E+03    0.56923E+00   -0.35614E+00  3072   0.637E+00    0.102E+01
DAV:   4    -0.590031049810E+03   -0.60826E-01   -0.86673E-01  3408   0.200E+00    0.271E+00
DAV:   5    -0.589977739927E+03    0.53310E-01   -0.93409E-02  3080   0.130E+00    0.250E+00
DAV:   6    -0.589963144867E+03    0.14595E-01   -0.23859E-02  3384   0.624E-01    0.103E+00
DAV:   7    -0.589952263738E+03    0.10881E-01   -0.48092E-02  2992   0.649E-01    0.856E-01
DAV:   8    -0.589952569375E+03   -0.30564E-03   -0.97905E-03  3720   0.290E-01    0.297E-01
DAV:   9    -0.589952554339E+03    0.15036E-04   -0.57043E-04  3064   0.601E-02    0.263E-01
DAV:  10    -0.589952586224E+03   -0.31885E-04   -0.41373E-05  2200   0.185E-02    0.270E-01
DAV:  11    -0.589952841148E+03   -0.25492E-03   -0.25939E-05  1776   0.169E-02    0.286E-01
DAV:  12    -0.589956031163E+03   -0.31900E-02   -0.26761E-03  2504   0.119E-01    0.585E-01
DAV:  13    -0.589955876077E+03    0.15509E-03   -0.85544E-04  3232   0.782E-02    0.931E-01
DAV:  14    -0.589955857298E+03    0.18780E-04   -0.80994E-05  2200   0.305E-02    0.796E-01
DAV:  15    -0.589956295499E+03   -0.43820E-03   -0.93413E-04  2704   0.864E-02    0.191E-01
DAV:  16    -0.589957389193E+03   -0.10937E-02   -0.19998E-03  2904   0.114E-01    0.638E-01
DAV:  17    -0.589958333566E+03   -0.94437E-03   -0.88399E-04  3096   0.686E-02    0.107E+00
DAV:  18    -0.589958472275E+03   -0.13871E-03   -0.10464E-04  2216   0.274E-02    0.108E+00
DAV:  19    -0.589958830310E+03   -0.35803E-03   -0.39350E-04  2320   0.518E-02    0.743E-01
DAV:  20    -0.589958912118E+03   -0.81809E-04   -0.79634E-04  3136   0.716E-02    0.215E-01
DAV:  21    -0.589958943293E+03   -0.31175E-04   -0.97980E-05  2248   0.288E-02    0.325E-01
DAV:  22    -0.589958960454E+03   -0.17161E-04   -0.19971E-05  1784   0.208E-02    0.195E-01
DAV:  23    -0.589959287327E+03   -0.32687E-03   -0.67365E-04  2536   0.707E-02    0.288E-01
DAV:  24    -0.589959350591E+03   -0.63264E-04   -0.19840E-04  2736   0.460E-02    0.139E-01
DAV:  25    -0.589959419767E+03   -0.69177E-04   -0.29133E-04  2392   0.362E-02    0.295E-02
DAV:  26    -0.589959420416E+03   -0.64863E-06   -0.37679E-05  2248   0.181E-02
   1 F= -.58995942E+03 E0= -.58995942E+03  d E =-.920216E-08

  FREE ENERGIE OF THE ION-ELECTRON SYSTEM (eV)
  ---------------------------------------------------
  free  energy   TOTEN  =      -589.95942042 eV

  energy  without entropy=     -589.95942041  energy(sigma->0) =     -589.95942041

 dipolmoment           0.000000      0.000000      0.108018 electrons x Angstroem

 POSITION                                       TOTAL-FORCE (eV/Angst)
 -----------------------------------------------------------------------------------
      5.38536      2.87509      7.89071        -0.035593      0.037695     -0.046698
      2.14714      1.66554      7.89175         0.031240     -0.029204     -0.048076
      5.36246      6.19384      9.17504        -0.046829     -0.035183      0.002029
      2.14312      7.43190      9.17348         0.054998      0.033744      0.004522
      5.32808      1.55700     15.81181         0.023123     -0.004494      0.001304
      2.17710      2.98716     15.81321         0.036674     -0.017968      0.024555
      5.31380      7.52862     17.30296         0.068513     -0.028534     -0.034498
      2.16282      6.09846     17.30435        -0.108218     -0.021485     -0.086591
      1.73523      4.03181     11.48067        -0.004564      0.014862      0.047448
      5.76967      0.51441     11.48651         0.009593     -0.026822      0.028003
      1.73662      8.58174     13.58337        -0.031299      0.023473      0.013407
      5.76577      5.04063     13.58674         0.042439     -0.004044     -0.008548
      1.64033      0.46283     19.56033        -0.139265      0.013016      0.061443
      5.44694      3.97122     19.58975        -0.197625     -0.007076      0.126091
      1.83654      4.99147     21.67306         0.154493     -0.057729      0.027274
      5.70371      8.53565     21.64764         0.071215      0.056173      0.036625
      2.84945      4.35890      8.69998        -0.004697      0.018040     -0.114077
      4.67576      0.18637      8.69834        -0.012843     -0.030122     -0.106012
      6.11186      3.54829     10.61675         0.034394      0.022423      0.003116
      1.40640      0.99094     10.61444        -0.032437     -0.009107      0.009141
      7.53141      6.81437     11.26737         0.005493      0.002255      0.006460
      3.75011      6.80863     11.81411        -0.001069      0.002050     -0.009704
      3.75539      2.27881     13.19788        -0.006190     -0.003886      0.027108
      7.53639      2.26927     13.72028        -0.005767     -0.003540      0.116378
      6.01542      8.05414     14.39312        -0.005943      0.002210      0.072686
      1.47117      5.57302     14.39570         0.010310     -0.014826      0.093502
      2.57052      9.08184     16.55794        -0.083951      0.000823     -0.057175
      4.92038      4.54038     16.55823         0.120987      0.079556     -0.158687
      6.12338      1.01584     18.70091         0.003113      0.000680      0.004569
      2.03287      3.48335     18.81867        -0.041471     -0.028565      0.004678
      7.35390      6.50050     19.54896         0.058087      0.044219      0.013607
      3.57820      7.06965     19.79736         0.042398     -0.042607     -0.030406
      3.72675      1.87773     21.49502        -0.056513      0.017290     -0.051371
      7.46813      2.52236     21.66581        -0.038467     -0.037716     -0.019494
      4.95758      5.62563     22.56702         0.026572      0.006477      0.010023
      1.09013      7.85069     22.57583         0.059098      0.027923      0.037368
 -----------------------------------------------------------------------------------
    total drift:                               -0.002737     -0.001758      0.005666
```

The slab's point 2, which is its lowest:

```
       N       E                     dE             d eps       ncg     rms          rms(c)
DAV:   1    -0.588515017225E+03   -0.58852E+03   -0.34370E+02  2820   0.480E+01    0.797E+00
DAV:   2    -0.589951732863E+03   -0.14367E+01   -0.91240E+00  3056   0.105E+01    0.147E+00
DAV:   3    -0.589998287156E+03   -0.46554E-01   -0.51727E-01  3688   0.190E+00    0.168E+00
DAV:   4    -0.589998304531E+03   -0.17375E-04   -0.23352E-02  3696   0.330E-01    0.157E+00
DAV:   5    -0.589996663857E+03    0.16407E-02   -0.29860E-03  2920   0.138E-01    0.119E+00
DAV:   6    -0.589995748598E+03    0.91526E-03   -0.78656E-03  2896   0.224E-01    0.497E-01
DAV:   7    -0.589996988480E+03   -0.12399E-02   -0.34976E-03  3280   0.135E-01    0.246E-01
DAV:   8    -0.589997414226E+03   -0.42575E-03   -0.55837E-04  3048   0.642E-02    0.157E-01
DAV:   9    -0.589997483831E+03   -0.69604E-04   -0.96401E-05  2904   0.306E-02    0.157E-01
DAV:  10    -0.589997516677E+03   -0.32846E-04   -0.14170E-05  1696   0.151E-02    0.131E-01
DAV:  11    -0.589997657793E+03   -0.14112E-03   -0.19859E-04  2440   0.393E-02    0.257E-02
DAV:  12    -0.589997663440E+03   -0.56476E-05   -0.38069E-05  2272   0.206E-02
   1 F= -.58999766E+03 E0= -.58999766E+03  d E =-.533518E-09

  FREE ENERGIE OF THE ION-ELECTRON SYSTEM (eV)
  ---------------------------------------------------
  free  energy   TOTEN  =      -589.99766344 eV

  energy  without entropy=     -589.99766344  energy(sigma->0) =     -589.99766344

 dipolmoment           0.000000      0.000000      0.099294 electrons x Angstroem

 POSITION                                       TOTAL-FORCE (eV/Angst)
 -----------------------------------------------------------------------------------
      5.36183      2.89467      7.84495         0.010826      0.009183      0.004240
      2.16145      1.64854      7.84713        -0.015545     -0.009438      0.003599
      5.33973      6.17698      9.16533         0.013396     -0.013882      0.003990
      2.16920      7.44779      9.16567        -0.010779      0.015071      0.003605
      5.32808      1.55700     15.81181         0.021486      0.000394      0.005346
      2.17710      2.98716     15.81321         0.032532     -0.021361      0.019655
      5.31380      7.52862     17.30296         0.072881     -0.015386      0.003463
      2.16282      6.09846     17.30435        -0.112180     -0.023177     -0.053209
      1.74215      4.03252     11.45524        -0.008501      0.020268      0.029913
      5.76960      0.51341     11.45707        -0.002930     -0.025958      0.023534
      1.73662      8.58174     13.58337        -0.028455      0.030536     -0.007760
      5.76577      5.04063     13.58674         0.046716     -0.015435     -0.028951
      1.59378      0.45111     19.56775        -0.018753     -0.030944      0.048726
      5.38263      3.98584     19.62991        -0.003453      0.039555      0.016906
      1.88116      4.96332     21.71534         0.022080     -0.029994     -0.038906
      5.71290      8.55913     21.70671         0.041657      0.030367     -0.022958
      2.83688      4.35976      8.64806         0.011197      0.004398     -0.010022
      4.68071      0.18456      8.64768        -0.012159     -0.009951     -0.005872
      6.12000      3.54424     10.59056        -0.034469      0.023428      0.002524
      1.40182      0.99649     10.59315         0.027353     -0.022533      0.001374
      7.53183      6.81450     11.25781         0.005669      0.004283      0.005915
      3.75065      6.80485     11.80137        -0.000949      0.009726     -0.016073
      3.75539      2.27881     13.19788         0.003698     -0.007978     -0.041951
      7.53639      2.26927     13.72028        -0.006282     -0.002984      0.053940
      6.01542      8.05414     14.39312        -0.008805     -0.006846      0.039003
      1.47117      5.57302     14.39570         0.015110     -0.001729      0.065111
      2.57052      9.08184     16.55794        -0.106891     -0.027034     -0.025749
      4.92038      4.54038     16.55823         0.106490      0.088830     -0.082187
      6.09857      1.02949     18.71075        -0.022317     -0.023579      0.002447
      1.97088      3.47297     18.81222        -0.003936      0.015896      0.006953
      7.37025      6.52460     19.60052        -0.007425     -0.010647     -0.014456
      3.60077      7.04325     19.81073        -0.005915     -0.001360     -0.015718
      3.68360      1.89656     21.48247        -0.002603      0.006024      0.017907
      7.43355      2.49900     21.68614        -0.008645      0.010591      0.002092
      4.99140      5.64296     22.62209         0.000892     -0.012781      0.000550
      1.15015      7.84543     22.62091        -0.010990      0.004450      0.003017
 -----------------------------------------------------------------------------------
    total drift:                                0.004154     -0.000762      0.006117
```

For each point the relaxation's driver returned the following. Its force is the largest on a free atom, after the crystal's are taken off.

| Point | Energy (eV) | Work added back (eV) | Largest force (eV/Å) | Surface energy (J/m²) | Expected further fall (J/m²) | Electronic cycles |
| --- | --- | --- | --- | --- | --- | --- |
| 1 | −589.9594 | 0.0111 | 0.224 | 0.5726 | 0.0045 | 26 |
| 2 | −589.9977 | 0.0097 | 0.030 | 0.5680 | 0.0001 | 12 |

At the lowest point, γ = (E_slab + W − N e_crystal)/2A = (−589.9977 + (0.0097) − 36 × (−16.52385))/(2 × 68.69) = 0.03545 eV/Å², or 0.568 J/m². PET-MAD gave 0.559. The largest force on a held atom is 0.16 eV/Å. The relaxation ends here, since the forces on free atoms are under 0.04 eV/Å.

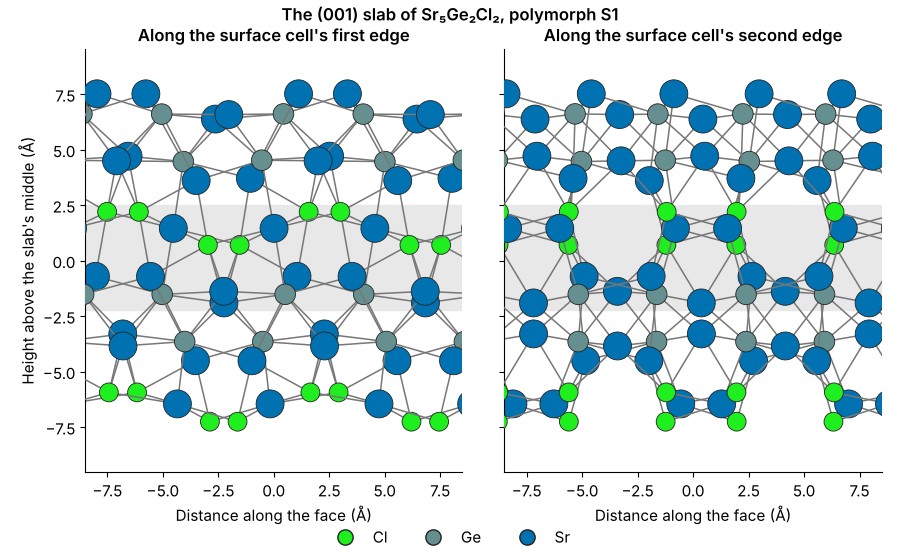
The (001) slab at its lowest point in DFT, seen edge on from two directions, with vacuum above and below. The grey band spans the atoms that were held where the crystal has them.

To test the thickness, the same cut is relaxed in PET-MAD with more repeats and a deeper skin of free atoms, in the cut's own symmetry. It returned:

| Atoms | Thickness (Å) | Energy (eV) | Crystal's energy per atom (eV) | γ (J/m²) |
| --- | --- | --- | --- | --- |
| 36 | 14.81 | −140.1328 | −4.025728 | 0.5590 |
| 72 | 31.03 | −285.0854 | −4.025728 | 0.5560 |
| 108 | 47.25 | −430.0250 | −4.025728 | 0.5544 |

To test the mesh, the first point is run again on 4×4×1, with the crystal on 4×4×2. The crystal's energy and then the slab's:

```
  FREE ENERGIE OF THE ION-ELECTRON SYSTEM (eV)
  ---------------------------------------------------
  free  energy   TOTEN  =      -594.88781863 eV

  energy  without entropy=     -594.88781863  energy(sigma->0) =     -594.88781863

  FREE ENERGIE OF THE ION-ELECTRON SYSTEM (eV)
  ---------------------------------------------------
  free  energy   TOTEN  =      -589.99339203 eV

  energy  without entropy=     -589.99339203  energy(sigma->0) =     -589.99339203
```

With 0.0119 eV of work added back, they give 0.5722 J/m² against 0.5726, a change of −0.0004.

Once relaxed it has Sr outermost on top and Cl below. The atom that moved most is Sr 35, by 1.02 Å. The atoms are numbered in the order of VASP's output. In the table x and y lie in the face and z is the height above the slab's middle, all in Å. The move is from the atom's place in the crystal, and a positive outward move is away from the middle. Neighbours are counted out to the bonds' cutoffs.

| Atom | x | y | z | Move | Outward | Neighbours in the crystal, as cut and relaxed |
| --- | --- | --- | --- | --- | --- | --- |
| Cl 1 | 5.362 | 2.895 | −7.259 | 0.172 | −0.145 | 6, 3, 3 |
| Cl 2 | 2.161 | 1.649 | −7.257 | 0.176 | −0.146 | 6, 3, 3 |
| Cl 3 | 5.340 | 6.177 | −5.938 | 0.086 | +0.026 | 6, 5, 5 |
| Cl 4 | 2.169 | 7.448 | −5.938 | 0.083 | +0.027 | 6, 5, 5 |
| Cl 5 | 5.328 | 1.557 | 0.708 | held |  | 6, 6, 6 |
| Cl 6 | 2.177 | 2.987 | 0.709 | held |  | 6, 6, 6 |
| Cl 7 | 5.314 | 7.529 | 2.199 | held |  | 6, 6, 6 |
| Cl 8 | 2.163 | 6.098 | 2.201 | held |  | 6, 6, 6 |
| Ge 9 | 1.742 | 4.033 | −3.649 | 0.039 | −0.038 | 8, 8, 8 |
| Ge 10 | 5.770 | 0.513 | −3.647 | 0.038 | −0.036 | 8, 8, 8 |
| Ge 11 | 1.737 | 8.582 | −1.520 | held |  | 8, 8, 8 |
| Ge 12 | 5.766 | 5.041 | −1.517 | held |  | 8, 8, 8 |
| Ge 13 | 1.594 | 0.451 | 4.464 | 0.145 | +0.038 | 8, 8, 8 |
| Ge 14 | 5.383 | 3.986 | 4.526 | 0.388 | +0.097 | 8, 8, 8 |
| Ge 15 | 1.881 | 4.963 | 6.612 | 0.179 | +0.020 | 8, 7, 7 |
| Ge 16 | 5.713 | 8.559 | 6.603 | 0.046 | +0.008 | 8, 7, 7 |
| Sr 17 | 2.837 | 4.360 | −6.456 | 0.371 | −0.202 | 6, 5, 5 |
| Sr 18 | 4.681 | 0.185 | −6.456 | 0.372 | −0.201 | 6, 5, 5 |
| Sr 19 | 6.120 | 3.544 | −4.513 | 0.094 | +0.018 | 5, 5, 5 |
| Sr 20 | 1.402 | 0.996 | −4.511 | 0.095 | +0.018 | 5, 5, 5 |
| Sr 21 | 7.532 | 6.814 | −3.846 | 0.026 | +0.026 | 6, 6, 6 |
| Sr 22 | 3.751 | 6.805 | −3.302 | 0.005 | +0.005 | 6, 6, 6 |
| Sr 23 | 3.755 | 2.279 | −1.906 | held |  | 6, 6, 6 |
| Sr 24 | 7.536 | 2.269 | −1.383 | held |  | 6, 6, 6 |
| Sr 25 | 6.015 | 8.054 | −0.711 | held |  | 5, 5, 5 |
| Sr 26 | 1.471 | 5.573 | −0.708 | held |  | 5, 5, 5 |
| Sr 27 | 2.571 | 9.082 | 1.454 | held |  | 6, 6, 6 |
| Sr 28 | 4.920 | 4.540 | 1.454 | held |  | 6, 6, 6 |
| Sr 29 | 6.099 | 1.029 | 3.607 | 0.079 | −0.010 | 5, 5, 5 |
| Sr 30 | 1.971 | 3.473 | 3.708 | 0.505 | +0.089 | 5, 5, 5 |
| Sr 31 | 7.370 | 6.525 | 4.497 | 0.381 | +0.205 | 6, 6, 6 |
| Sr 32 | 3.601 | 7.043 | 4.707 | 0.282 | −0.108 | 6, 6, 6 |
| Sr 33 | 3.684 | 1.897 | 6.379 | 0.409 | +0.173 | 6, 4, 4 |
| Sr 34 | 7.434 | 2.499 | 6.582 | 0.284 | −0.146 | 6, 4, 4 |
| Sr 35 | 4.991 | 5.643 | 7.518 | 1.019 | +0.117 | 5, 3, 3 |
| Sr 36 | 1.150 | 7.845 | 7.517 | 0.386 | +0.113 | 5, 3, 3 |

These are the cut slab's bonds that have an atom within 2 Å of the outermost ones, with the same pairs of atoms after relaxing.

| Bond | Count | Mean and range as cut (Å) | Relaxed (Å) |
| --- | --- | --- | --- |
| Sr–Ge | 22 | 3.305 (3.13 to 3.46) | 3.341 (3.03 to 4.59) |
| Sr–Cl | 16 | 3.128 (3.03 to 3.25) | 3.066 (2.91 to 3.20) |

The surface stress f is the face's pull on the crystal along it. VASP printed these stresses for the slab's lowest point and then for the crystal, where a negative one is tension. x and y are those of the coordinates above, in which the surface cell's edges are (7.562, 0.000) and (0.000, 9.083) Å.

```
  Direction    XX          YY          ZZ          XY          YZ          ZX
  in kB       0.28541    -5.97758    -0.62742    -0.78892    -0.01484     0.07202

  Direction    XX          YY          ZZ          XY          YZ          ZX
  in kB       0.41664    -0.18497    -1.42430     0.00000     0.00000     0.23080
```

With the slab's cell of 2074.9 Å³, and the 1114.4 Å³ that its atoms fill in the crystal, f = −0.01 (σ_slab V_slab − σ_crystal V_crystal)/2A in N/m. So f_xx = −0.01 × (0.285 × 2074.9 − (0.417) × 1114.4)/(2 × 68.69) = −0.01 N/m, and likewise f_yy = 0.89 and f_xy = 0.12. Its principal values are −0.02 and 0.90 N/m. A positive value means that the face would shrink, and each is the mean of the slab's two sides.

At point 1, one step from the lowest, the slab's stress was:

```
  Direction    XX          YY          ZZ          XY          YZ          ZX
  in kB       0.89861    -4.91912     1.04110    -0.76413     0.00841     0.34339
```

That step changes a principal value by at most 0.16 N/m.

At the starting geometry the slab's stress and the crystal's on the finer mesh were:

```
  Direction    XX          YY          ZZ          XY          YZ          ZX
  in kB       0.73688    -4.92171     1.04740    -0.75907     0.00910     0.34160

  Direction    XX          YY          ZZ          XY          YZ          ZX
  in kB       0.32092    -0.05042    -1.38934     0.00000     0.00000     0.23144
```

There f_xx, f_yy and f_xy are −0.10, 0.73 and 0.12 N/m on the usual mesh, and −0.09, 0.74 and 0.11 on the finer. The largest change of a principal value is 0.02 N/m.

The error bar of this face's principal stresses, in N/m, is 0.160 for the last step and 0.017 for the mesh, which combine as √(0.160² + 0.017²) = 0.161. It leaves out the thickness and the held atoms.

By Tersoff and Hamann's rule, an STM's current follows the density of the states between the Fermi level and the bias, at the tip. The tip is set to follow the density that those states have on average 2.5 Å above the outermost atom, or 8 times their largest near 5 Å if that is more. From VASP's partial densities the program returned:

| States | Window on the slab's zero (eV) | Levels in it | Density followed (e/Å³) | Lowest and highest tip (Å) | Corrugation (Å) |
| --- | --- | --- | --- | --- | --- |
| filled | 0.70 to 1.21 | 16 | 3.25e−04 | 1.15 and 3.11 | at least 1.96 |
| empty | 1.43 to 1.94 | 8 | 3.16e−03 | −1.14 and 3.30 | at least 4.44 |

The tip is kept between −2.0 and 5 Å. An image that rests on few levels depends on the k-mesh. A crystal with a gap would have to be doped, or be a thin film on a conductor, to be imaged.

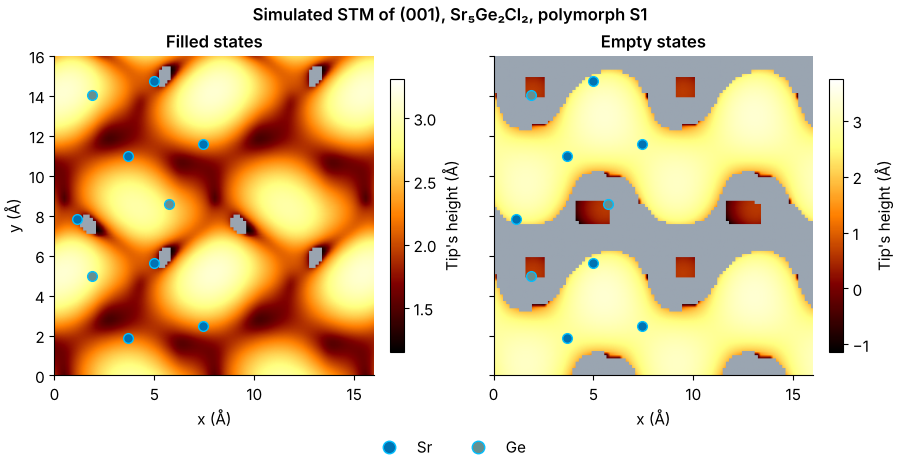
The (001) slab's upper side in a simulated constant-current STM, from its filled and empty states within 0.5 eV of the gap. Heights are from the outermost atom, and the atoms within 1.2 Å of that are marked in the left half. In the grey areas the tip came within 1.5 Å of an atom, or within 0.15 Å of its lowest allowed height, before it reached that current, and gaps of under about 1 Å between such areas are grey too.

#### The (1 1 −1) face

The slab has 72 atoms in 2 repeats of the crystal, and as cut is 10.6 Å thick between its outermost atoms, with 15.4 Å of vacuum. Its surface cell is 11.819 by 17.888 Å at 105.6°, with an area of 203.59 Å², and its k-mesh is 2×2×1. The cut breaks 14 Sr–Ge bonds and 16 Sr–Cl bonds in each surface cell. For speed the projectors are applied in real space, here and in the crystal's run. A symmetry turns one side into the other, so the slab has no dipole. The 30 atoms nearest the middle are held.

The crystal itself is calculated first, in a cell with the same surface vectors and a 2×2×4 mesh, so that errors of the mesh cancel. VASP printed:

```
  FREE ENERGIE OF THE ION-ELECTRON SYSTEM (eV)
  ---------------------------------------------------
  free  energy   TOTEN  =      -594.86727491 eV

  energy  without entropy=     -594.86727491  energy(sigma->0) =     -594.86727491

 POSITION                                       TOTAL-FORCE (eV/Angst)
 -----------------------------------------------------------------------------------
      7.86451      6.28393      2.28375         0.018889     -0.003769     -0.010559
     -0.44822     16.29694      1.77060         0.016319     -0.003701     -0.006684
     -3.56345     16.80195      3.18987        -0.018889      0.003769      0.010559
      4.74928      6.78894      3.70301        -0.016319      0.003701      0.006684
      5.85543     14.73212      1.82643        -0.004458      0.007020      0.015985
      2.36738      7.52053      1.31654        -0.007604      0.006927      0.019408
     -1.55437      8.35375      3.64718         0.004458     -0.007020     -0.015985
      1.93369     15.56534      4.15708         0.007604     -0.006927     -0.019408
     -2.86363      2.25792      4.08022         0.032267      0.046109     -0.015159
      5.46556      3.31984      0.61223         0.026084     -0.033852      0.027696
     -2.08390     12.14829      1.21629        -0.019189     -0.046521     -0.007805
      1.40285     11.08551      4.68185        -0.007046      0.035108     -0.045987
     -5.43408     10.93759      4.25732         0.019189      0.046521      0.007805
      2.89821     12.00037      0.79176         0.007046     -0.035108      0.045987
      0.16617      3.60219      1.39339        -0.032267     -0.046109      0.015159
      3.65603      2.54028      4.86138        -0.026084      0.033852     -0.027696
      3.90292      9.59403      2.90935         0.002584     -0.016131     -0.038878
     -4.41625     14.12960      4.35902         0.001283     -0.009674     -0.035209
      0.39814     13.49185      2.56426        -0.002584      0.016131      0.038878
     -3.10174      8.95627      1.11460        -0.001283      0.009674      0.035209
      0.39909      2.27081      4.51365         0.000497      0.007779      0.004475
      6.31027      4.07608      3.87826        -0.005921      0.015016     -0.010884
      8.72250      3.58930      0.95997        -0.000497     -0.007779     -0.004475
      2.81132      1.78403      1.59535         0.005921     -0.015016      0.010884
     -3.00180     15.05765      0.51870        -0.017787      0.002796      0.013525
      5.31632      6.44430      0.51740        -0.010229      0.004911      0.019452
      1.97875     18.01165      2.35454        -0.035577      0.000077      0.008317
     -1.51562      5.32266      3.80755        -0.040874      0.005416      0.008853
      2.32231      5.07423      3.11908         0.035577     -0.000077     -0.008317
     -6.00237     17.76321      1.66606         0.040874     -0.005416     -0.008853
     -2.00595     11.37707      4.34189        -0.006190     -0.018405      0.001386
      3.89506     13.17950      3.69854         0.006807     -0.005735      0.001252
      6.30701     11.70881      1.13172         0.006190      0.018405     -0.001386
      0.40600      9.90638      1.77508        -0.006807      0.005735     -0.001252
     -4.51618      8.02823      4.95491         0.017787     -0.002796     -0.013525
     -1.01526     16.64157      4.95621         0.010229     -0.004911     -0.019452
 -----------------------------------------------------------------------------------
    total drift:                                0.000048      0.001081      0.000746
```

Its 36 atoms have −594.8673 eV, or −16.52409 eV each, and its largest force is 0.058 eV/Å. Those leftover forces are taken off the slab's, and the work that they do is added back to its energy, so that only the face moves the atoms.

The slab's point 1:

```
       N       E                     dE             d eps       ncg     rms          rms(c)
DAV:   1    -0.117409328636E+04   -0.11741E+04   -0.25235E+01  3952   0.136E+01    0.805E+01
DAV:   2    -0.117383310700E+04    0.26018E+00   -0.21080E+00  5720   0.404E+00    0.644E+01
DAV:   3    -0.117342845268E+04    0.40465E+00   -0.46815E+00  4672   0.700E+00    0.126E+01
DAV:   4    -0.117334365636E+04    0.84796E-01   -0.11232E+00  5136   0.338E+00    0.533E+00
DAV:   5    -0.117332730124E+04    0.16355E-01   -0.94014E-02  5328   0.908E-01    0.201E+00
DAV:   6    -0.117332767053E+04   -0.36929E-03   -0.97695E-03  5376   0.227E-01    0.111E+00
DAV:   7    -0.117333373434E+04   -0.60638E-02   -0.21839E-02  4488   0.354E-01    0.356E-01
DAV:   8    -0.117333660652E+04   -0.28722E-02   -0.56525E-03  5648   0.155E-01    0.211E-01
DAV:   9    -0.117333947596E+04   -0.28694E-02   -0.54781E-04  3896   0.452E-02    0.158E-01
DAV:  10    -0.117334860782E+04   -0.91319E-02   -0.41502E-03  3992   0.652E-02    0.917E-02
DAV:  11    -0.117335547041E+04   -0.68626E-02   -0.41659E-03  4608   0.866E-02    0.140E-01
DAV:  12    -0.117336160815E+04   -0.61377E-02   -0.39367E-03  4064   0.663E-02    0.133E-01
DAV:  13    -0.117336550026E+04   -0.38921E-02   -0.34457E-03  3976   0.650E-02    0.111E-01
DAV:  14    -0.117336727132E+04   -0.17711E-02   -0.14307E-03  3400   0.396E-02    0.560E-02
DAV:  15    -0.117336931697E+04   -0.20456E-02   -0.20378E-03  3536   0.470E-02    0.266E-02
DAV:  16    -0.117336979050E+04   -0.47353E-03   -0.31646E-04  3288   0.291E-02    0.255E-02
DAV:  17    -0.117337034273E+04   -0.55223E-03   -0.64680E-04  3032   0.294E-02    0.226E-02
DAV:  18    -0.117337058926E+04   -0.24653E-03   -0.42735E-04  3144   0.250E-02    0.277E-02
DAV:  19    -0.117337061520E+04   -0.25935E-04   -0.52004E-05  3064   0.156E-02    0.184E-02
DAV:  20    -0.117337074181E+04   -0.12662E-03   -0.12658E-04  2648   0.155E-02    0.271E-02
DAV:  21    -0.117337089409E+04   -0.15228E-03   -0.58343E-05  2864   0.139E-02    0.197E-02
DAV:  22    -0.117337104006E+04   -0.14597E-03   -0.32471E-05  2640   0.120E-02    0.105E-02
DAV:  23    -0.117337126239E+04   -0.22233E-03   -0.49803E-05  2800   0.122E-02    0.754E-03
DAV:  24    -0.117337133695E+04   -0.74564E-04   -0.20195E-05  2872   0.870E-03    0.347E-03
DAV:  25    -0.117337143032E+04   -0.93364E-04   -0.22578E-05  2712   0.842E-03    0.230E-03
DAV:  26    -0.117337147382E+04   -0.43500E-04   -0.10074E-05  2760   0.755E-03    0.202E-03
DAV:  27    -0.117337148563E+04   -0.11810E-04   -0.41689E-06  2472   0.547E-03
   1 F= -.11733715E+04 E0= -.11733697E+04  d E =-.358618E-02

  FREE ENERGIE OF THE ION-ELECTRON SYSTEM (eV)
  ---------------------------------------------------
  free  energy   TOTEN  =     -1173.37148563 eV

  energy  without entropy=    -1173.36789945  energy(sigma->0) =    -1173.36969254

 POSITION                                       TOTAL-FORCE (eV/Angst)
 -----------------------------------------------------------------------------------
     -3.47128     16.48726      7.97343        -0.026689      0.010743     -0.001598
     -1.81052      8.27398      8.47460        -0.029443      0.006530     -0.034749
      4.57564      6.53609      8.24538         0.045418      0.035794      0.013774
      1.85019     15.48049      8.88515        -0.023562      0.017533      0.030333
     -2.47146      9.47390     11.58080         0.039716      0.171084      0.066919
     11.35252      1.02454     12.03486         0.088407     -0.081448      0.148130
      1.01659     16.68549     12.09069        -0.047522     -0.013214     -0.036000
      3.02567      8.23730     12.54801         0.002124     -0.099126     -0.017115
      8.23729      1.52956     13.45413        -0.002124      0.099126      0.017115
      5.42584     10.30712     13.91145         0.047522      0.013214      0.036000
     -0.08956      8.74231     13.96728        -0.088407      0.081448     -0.148130
      1.91538      0.29295     14.42134        -0.039716     -0.171084     -0.066919
      4.59225     11.51213     17.11699         0.023562     -0.017533     -0.030333
      6.68732      3.23077     17.75676        -0.045418     -0.035794     -0.013774
      1.25444      1.49287     17.52753         0.029443     -0.006530      0.034749
     -1.90533     10.50535     18.02871         0.026689     -0.010743      0.001598
      9.11919      2.40231      9.03112        -0.064571     -0.004832     -0.021836
      6.24358     10.98008      9.02944        -0.037997      0.165945      0.077305
      1.53322     10.98959      9.36917         0.105038     -0.011042      0.130248
      3.59364      2.49432      9.72978         0.057321      0.018484      0.166457
      0.59977      5.26357     10.82476         0.118431     -0.114195      0.071402
     -1.94063     13.95374     11.05603        -0.097327     -0.272704      0.030260
      4.89631     14.10166     11.48055        -0.135865      0.110762     -0.044760
      7.14638      5.55556     11.65765        -0.072528      0.027596     -0.293996
      4.11658      4.21129     14.34449         0.072528     -0.027596      0.293996
      1.54613     12.89096     14.52158         0.135865     -0.110762      0.044760
     -3.43598     13.03888     14.94611         0.097327      0.272704     -0.030260
     -1.15585      4.50329     15.17738        -0.118431      0.114195     -0.071402
      7.66933      7.27253     16.27236        -0.057321     -0.018484     -0.166457
      4.90922     16.00303     16.63297        -0.105038      0.011042     -0.130248
      0.19886     16.01253     16.97270         0.037997     -0.165945     -0.077305
      2.14377      7.36454     16.97101         0.064571      0.004832      0.021836
      3.85278      9.42911      7.89988        -0.107040     -0.062973     -0.096846
      2.24929      4.73695      8.22712        -0.060802     -0.013451     -0.020442
      3.70703     13.19530      8.58588         0.010627     -0.059244     -0.064542
     10.03062      5.35365      8.82629        -0.001648      0.023471     -0.048862
      6.40221      3.65791      8.66733        -0.130079      0.099020     -0.096666
     -1.56535     11.42151      9.09105         0.005264     -0.044953     -0.047938
      7.35235     14.06190      9.20009        -0.033828      0.010968     -0.071137
      0.28325      1.67827      9.21748         0.075658     -0.060411      0.027957
      7.32306      8.18220      9.76024         0.061373     -0.048711      0.017531
     -0.91980     16.53455      9.52525         0.013316      0.051315     -0.065706
      0.45735      8.33804     10.64945         0.006839      0.153102      0.029022
      3.82651     16.98857     10.59829        -0.028314     -0.000733      0.009892
      3.88366      5.54267     11.22423         0.274371      0.144415      0.040544
      3.87847     10.90964     11.37886         0.072824     -0.092356      0.208411
      1.46818     13.66218     11.39599        -0.102667      0.122478     -0.189313
      9.79153      3.73740     11.85961         0.186303     -0.399453      0.172066
      5.79837      2.49082     11.93033         0.017850     -0.111503      0.296758
      7.38621     11.85975     12.03934         0.130647     -0.057297     -0.052485
      1.96044      2.73926     12.61880        -0.185533     -0.141302     -0.219404
      7.37835     15.44522     12.82852         0.022782      0.080192     -0.110624
     -0.93592     11.54740     13.17361        -0.022782     -0.080192      0.110624
      9.30253      7.02760     13.38334         0.185533      0.141302      0.219404
     -0.94377     15.13287     13.96280        -0.130647      0.057297      0.052485
      5.46459      7.27603     14.07181        -0.017850      0.111503     -0.296758
      1.47143      6.02945     14.14253        -0.186303      0.399453     -0.172066
      4.97426     13.33044     14.60615         0.102667     -0.122478      0.189313
      2.56397     16.08298     14.62328        -0.072824      0.092356     -0.208411
      7.37930      4.22418     14.77791        -0.274371     -0.144415     -0.040544
      2.61593     10.00404     15.40385         0.028314      0.000733     -0.009892
     10.80561      1.42881     15.35269        -0.006839     -0.153102     -0.029022
      7.36223     10.45806     16.47689        -0.013316     -0.051315      0.065706
      3.93991      1.58465     16.24190        -0.061373      0.048711     -0.017531
     -0.83934      8.08858     16.78466        -0.075658      0.060411     -0.027957
     -0.90991     12.93071     16.80205         0.033828     -0.010968      0.071137
     -3.81126     15.57110     16.91109        -0.005264      0.044953      0.047938
      4.86076      6.10894     17.33481         0.130079     -0.099020      0.096666
      1.23235      4.41321     17.17585         0.001648     -0.023471      0.048862
      2.73541     13.79732     17.41625        -0.010627      0.059244      0.064542
      9.01368      5.02990     17.77502         0.060802      0.013451      0.020442
      7.41018      0.33775     18.10226         0.107040      0.062973      0.096846
 -----------------------------------------------------------------------------------
    total drift:                               -0.000250     -0.001191      0.000102
```

The slab's point 2, which is its lowest:

```
       N       E                     dE             d eps       ncg     rms          rms(c)
DAV:   1    -0.117098042075E+04   -0.11710E+04   -0.55905E+02  4384   0.419E+01    0.907E+00
DAV:   2    -0.117339755453E+04   -0.24171E+01   -0.14801E+01  4920   0.101E+01    0.198E+00
DAV:   3    -0.117345013789E+04   -0.52583E-01   -0.63045E-01  5800   0.148E+00    0.196E+00
DAV:   4    -0.117344846119E+04    0.16767E-02   -0.26774E-02  5848   0.280E-01    0.201E+00
DAV:   5    -0.117344668851E+04    0.17727E-02   -0.27599E-03  4920   0.111E-01    0.164E+00
DAV:   6    -0.117344292238E+04    0.37661E-02   -0.13239E-02  4168   0.282E-01    0.699E-01
DAV:   7    -0.117344396332E+04   -0.10409E-02   -0.93738E-03  5472   0.172E-01    0.560E-01
DAV:   8    -0.117344476370E+04   -0.80038E-03   -0.13795E-03  4416   0.735E-02    0.250E-01
DAV:   9    -0.117344518396E+04   -0.42025E-03   -0.73916E-04  4360   0.493E-02    0.165E-01
DAV:  10    -0.117344523399E+04   -0.50031E-04   -0.12500E-04  3624   0.249E-02    0.182E-01
DAV:  11    -0.117344527218E+04   -0.38193E-04   -0.20383E-04  3256   0.277E-02    0.177E-01
DAV:  12    -0.117344535362E+04   -0.81436E-04   -0.19549E-04  4072   0.257E-02    0.325E-02
DAV:  13    -0.117344539030E+04   -0.36679E-04   -0.21713E-05  2560   0.127E-02    0.171E-02
DAV:  14    -0.117344545963E+04   -0.69334E-04   -0.22825E-05  2696   0.122E-02    0.271E-02
DAV:  15    -0.117344551721E+04   -0.57583E-04   -0.19433E-05  2848   0.110E-02    0.113E-02
DAV:  16    -0.117344556638E+04   -0.49168E-04   -0.14763E-05  2648   0.943E-03    0.732E-03
DAV:  17    -0.117344563512E+04   -0.68742E-04   -0.27376E-05  2816   0.112E-02    0.780E-03
DAV:  18    -0.117344568041E+04   -0.45292E-04   -0.16020E-05  2768   0.823E-03    0.379E-03
DAV:  19    -0.117344571041E+04   -0.29994E-04   -0.84134E-06  2632   0.696E-03    0.380E-03
DAV:  20    -0.117344574727E+04   -0.36859E-04   -0.21242E-05  2712   0.772E-03    0.272E-03
DAV:  21    -0.117344576330E+04   -0.16032E-04   -0.78396E-06  2752   0.632E-03
   1 F= -.11734458E+04 E0= -.11734423E+04  d E =-.696595E-02

  FREE ENERGIE OF THE ION-ELECTRON SYSTEM (eV)
  ---------------------------------------------------
  free  energy   TOTEN  =     -1173.44576330 eV

  energy  without entropy=    -1173.43879734  energy(sigma->0) =    -1173.44228032

 POSITION                                       TOTAL-FORCE (eV/Angst)
 -----------------------------------------------------------------------------------
     -3.48045     16.48826      7.94973        -0.017527      0.004279      0.007612
     -1.83978      8.28585      8.46125         0.005318     -0.017483     -0.012407
      4.59728      6.50787      8.23841        -0.015462     -0.001232      0.001762
      1.82313     15.46906      8.89839         0.013643     -0.009544     -0.016800
     -2.47146      9.47390     11.58080         0.032635      0.178202      0.058966
     11.35252      1.02454     12.03486         0.073760     -0.083879      0.167276
      1.01659     16.68549     12.09069        -0.054801     -0.013163     -0.028320
      3.02567      8.23730     12.54801         0.000555     -0.104294     -0.004552
      8.23729      1.52956     13.45413        -0.000555      0.104294      0.004552
      5.42584     10.30712     13.91145         0.054801      0.013163      0.028320
     -0.08956      8.74231     13.96728        -0.073760      0.083879     -0.167276
      1.91538      0.29295     14.42134        -0.032635     -0.178202     -0.058966
      4.61931     11.52356     17.10374        -0.013643      0.009544      0.016800
      6.66569      3.25899     17.76373         0.015462      0.001232     -0.001762
      1.28369      1.48100     17.54088        -0.005318      0.017483      0.012407
     -1.89616     10.50436     18.05240         0.017527     -0.004279     -0.007612
      9.06655      2.40447      9.03413        -0.008600      0.052261     -0.024246
      6.18495     10.99237      9.04020        -0.005219      0.051455      0.034703
      1.53281     10.96922      9.43419         0.000380      0.061479     -0.022677
      3.59085      2.49445      9.78777        -0.031762      0.049359     -0.032130
      0.61010      5.25934     10.84535         0.022395     -0.020734      0.031115
     -1.94063     13.95374     11.05603        -0.126306     -0.253343     -0.024190
      4.89631     14.10166     11.48055        -0.153265      0.116604     -0.093383
      7.14638      5.55556     11.65765        -0.091357      0.027239     -0.308280
      4.11658      4.21129     14.34449         0.091357     -0.027239      0.308280
      1.54613     12.89096     14.52158         0.153265     -0.116604      0.093383
     -3.43598     13.03888     14.94611         0.126306      0.253343      0.024190
     -1.16619      4.50751     15.15679        -0.022395      0.020734     -0.031115
      7.67211      7.27241     16.21437         0.031762     -0.049359      0.032130
      4.90963     16.02340     16.56795        -0.000380     -0.061479      0.022677
      0.25749     16.00025     16.96194         0.005219     -0.051455     -0.034703
      2.19642      7.36239     16.96800         0.008600     -0.052261      0.024246
      3.78547      9.38694      7.90678        -0.015588     -0.025643     -0.022007
      2.21056      4.71139      8.24286         0.024001     -0.003666     -0.008943
      3.68862     13.16284      8.56116        -0.009562     -0.011572      0.007226
     10.03896      5.35471      8.81104        -0.014496      0.008274     -0.005276
      6.34505      3.71995      8.65026         0.001871      0.006939     -0.015715
     -1.55599     11.41801      9.07443         0.003151     -0.017861     -0.009610
      7.33191     14.06765      9.19244         0.008569     -0.013919     -0.037217
      0.26327      1.64661      9.22608         0.000398     -0.009699     -0.005891
      7.31838      8.17936      9.77050         0.011761      0.012118     -0.017980
     -0.92828     16.55463      9.50880         0.007386     -0.013673     -0.015844
      0.44716      8.36256     10.70232        -0.006596     -0.006430      0.004997
      3.79945     16.97833     10.59242        -0.014847     -0.003347      0.019451
      3.88366      5.54267     11.22423         0.260478      0.170031      0.071052
      3.87847     10.90964     11.37886         0.130188     -0.095764      0.287270
      1.46818     13.66218     11.39599        -0.112036      0.125980     -0.170656
      9.79153      3.73740     11.85961         0.161523     -0.378465      0.144157
      5.79837      2.49082     11.93033         0.098354     -0.111233      0.306861
      7.38621     11.85975     12.03934         0.127798     -0.047608     -0.056779
      1.96044      2.73926     12.61880        -0.179565     -0.127047     -0.188497
      7.37835     15.44522     12.82852         0.021133      0.051817     -0.109086
     -0.93592     11.54740     13.17361        -0.021133     -0.051817      0.109086
      9.30253      7.02760     13.38334         0.179565      0.127047      0.188497
     -0.94377     15.13287     13.96280        -0.127798      0.047608      0.056779
      5.46459      7.27603     14.07181        -0.098354      0.111233     -0.306861
      1.47143      6.02945     14.14253        -0.161523      0.378465     -0.144157
      4.97426     13.33044     14.60615         0.112036     -0.125980      0.170656
      2.56397     16.08298     14.62328        -0.130188      0.095764     -0.287270
      7.37930      4.22418     14.77791        -0.260478     -0.170031     -0.071052
      2.64299     10.01429     15.40972         0.014847      0.003347     -0.019451
     10.81580      1.40430     15.29982         0.006596      0.006430     -0.004997
      7.37072     10.43798     16.49334        -0.007386      0.013673      0.015844
      3.94458      1.58749     16.23163        -0.011761     -0.012118      0.017980
     -0.81935      8.12024     16.77606        -0.000398      0.009699      0.005891
     -0.88947     12.92496     16.80969        -0.008569      0.013919      0.037217
     -3.82062     15.57460     16.92770        -0.003151      0.017861      0.009610
      4.91792      6.04690     17.35188        -0.001871     -0.006939      0.015715
      1.22401      4.41214     17.19109         0.014496     -0.008274      0.005276
      2.75382     13.82978     17.44098         0.009562      0.011572     -0.007226
      9.05240      5.05547     17.75928        -0.024001      0.003666      0.008943
      7.47749      0.37992     18.09536         0.015588      0.025643      0.022007
 -----------------------------------------------------------------------------------
    total drift:                               -0.000422     -0.001049     -0.000115
```

For each point the relaxation's driver returned the following. Its force is the largest on a free atom, after the crystal's are taken off.

| Point | Energy (eV) | Work added back (eV) | Largest force (eV/Å) | Surface energy (J/m²) | Expected further fall (J/m²) | Electronic cycles |
| --- | --- | --- | --- | --- | --- | --- |
| 1 | −1173.3697 | −0.0104 | 0.211 | 0.6435 | 0.0031 | 27 |
| 2 | −1173.4423 | −0.0191 | 0.038 | 0.6403 | 0.0001 | 21 |

At the lowest point, γ = (E_slab + W − N e_crystal)/2A = (−1173.4423 + (−0.0191) − 72 × (−16.52409))/(2 × 203.59) = 0.03997 eV/Å², or 0.640 J/m². PET-MAD gave 0.627. The largest force on a held atom is 0.44 eV/Å. The relaxation ends here, since the forces on free atoms are under 0.04 eV/Å.

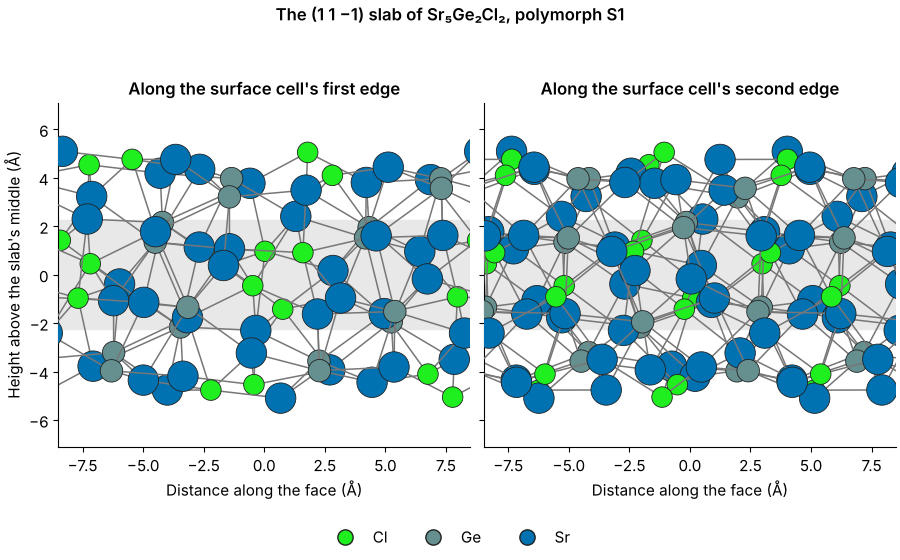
The (1 1 −1) slab at its lowest point in DFT, seen edge on from two directions, with vacuum above and below. The grey band spans the atoms that were held where the crystal has them.

The crystal has a gap of 0.40 eV, but this slab has only 0.03 eV, from 0.251 to 0.283 eV. The face's own states close it.

To test the thickness, the same cut is relaxed in PET-MAD with more repeats and a deeper skin of free atoms, in the cut's own symmetry. It returned:

| Atoms | Thickness (Å) | Energy (eV) | Crystal's energy per atom (eV) | γ (J/m²) |
| --- | --- | --- | --- | --- |
| 72 | 10.60 | −273.8847 | −4.025460 | 0.6275 |
| 108 | 16.08 | −419.1917 | −4.025460 | 0.6122 |

Once relaxed it has Sr and Cl outermost. The atom that moved most is Sr 40, by 0.64 Å. The atoms are numbered in the order of VASP's output. In the table x and y lie in the face and z is the height above the slab's middle, all in Å. The move is from the atom's place in the crystal, and a positive outward move is away from the middle. Neighbours are counted out to the bonds' cutoffs.

| Atom | x | y | z | Move | Outward | Neighbours in the crystal, as cut and relaxed |
| --- | --- | --- | --- | --- | --- | --- |
| Cl 1 | −3.480 | 16.488 | −5.051 | 0.326 | +0.031 | 6, 3, 3 |
| Cl 2 | −1.840 | 8.286 | −4.540 | 0.294 | −0.023 | 6, 4, 4 |
| Cl 3 | 4.597 | 6.508 | −4.763 | 0.409 | +0.255 | 6, 5, 5 |
| Cl 4 | 1.823 | 15.469 | −4.103 | 0.155 | +0.049 | 6, 4, 4 |
| Cl 5 | −2.471 | 9.474 | −1.420 | held |  | 6, 6, 6 |
| Cl 6 | 11.353 | 1.025 | −0.966 | held |  | 6, 6, 6 |
| Cl 7 | 1.017 | 16.685 | −0.910 | held |  | 6, 6, 6 |
| Cl 8 | 3.026 | 8.237 | −0.453 | held |  | 6, 6, 6 |
| Cl 9 | 8.237 | 1.530 | 0.453 | held |  | 6, 6, 6 |
| Cl 10 | 5.426 | 10.307 | 0.910 | held |  | 6, 6, 6 |
| Cl 11 | −0.090 | 8.742 | 0.966 | held |  | 6, 6, 6 |
| Cl 12 | 1.915 | 0.293 | 1.420 | held |  | 6, 6, 6 |
| Cl 13 | 4.619 | 11.524 | 4.103 | 0.155 | +0.049 | 6, 4, 4 |
| Cl 14 | 6.666 | 3.259 | 4.763 | 0.409 | +0.255 | 6, 5, 5 |
| Cl 15 | 1.284 | 1.481 | 4.540 | 0.294 | −0.023 | 6, 4, 4 |
| Cl 16 | −1.896 | 10.504 | 5.051 | 0.326 | +0.031 | 6, 3, 3 |
| Ge 17 | 9.067 | 2.404 | −3.967 | 0.246 | −0.163 | 8, 5, 5 |
| Ge 18 | 6.185 | 10.992 | −3.961 | 0.208 | +0.008 | 8, 7, 6 |
| Ge 19 | 1.533 | 10.969 | −3.567 | 0.179 | +0.038 | 8, 6, 6 |
| Ge 20 | 3.591 | 2.494 | −3.213 | 0.157 | −0.136 | 8, 7, 7 |
| Ge 21 | 0.610 | 5.259 | −2.156 | 0.038 | +0.031 | 8, 8, 8 |
| Ge 22 | −1.941 | 13.954 | −1.945 | held |  | 8, 8, 8 |
| Ge 23 | 4.896 | 14.102 | −1.521 | held |  | 8, 8, 8 |
| Ge 24 | 7.146 | 5.556 | −1.343 | held |  | 8, 8, 8 |
| Ge 25 | 4.117 | 4.211 | 1.343 | held |  | 8, 8, 8 |
| Ge 26 | 1.546 | 12.891 | 1.521 | held |  | 8, 8, 8 |
| Ge 27 | −3.436 | 13.039 | 1.945 | held |  | 8, 8, 8 |
| Ge 28 | −1.166 | 4.508 | 2.156 | 0.038 | +0.031 | 8, 8, 8 |
| Ge 29 | 7.672 | 7.272 | 3.213 | 0.157 | −0.136 | 8, 7, 7 |
| Ge 30 | 4.910 | 16.023 | 3.567 | 0.179 | +0.038 | 8, 6, 6 |
| Ge 31 | 0.257 | 16.000 | 3.961 | 0.208 | +0.008 | 8, 7, 6 |
| Ge 32 | 2.196 | 7.362 | 3.967 | 0.246 | −0.163 | 8, 5, 5 |
| Sr 33 | 3.785 | 9.387 | −5.094 | 0.315 | −0.207 | 5, 3, 3 |
| Sr 34 | 2.211 | 4.711 | −4.758 | 0.505 | −0.333 | 5, 3, 3 |
| Sr 35 | 3.689 | 13.163 | −4.440 | 0.219 | −0.072 | 6, 4, 4 |
| Sr 36 | 10.039 | 5.355 | −4.190 | 0.341 | −0.213 | 5, 3, 3 |
| Sr 37 | 6.345 | 3.720 | −4.351 | 0.358 | +0.019 | 6, 4, 4 |
| Sr 38 | −1.556 | 11.418 | −3.927 | 0.456 | +0.058 | 6, 5, 4 |
| Sr 39 | 7.332 | 14.068 | −3.809 | 0.103 | −0.043 | 5, 4, 4 |
| Sr 40 | 0.263 | 1.647 | −3.775 | 0.644 | +0.078 | 6, 5, 5 |
| Sr 41 | 7.318 | 8.179 | −3.231 | 0.154 | −0.025 | 6, 5, 5 |
| Sr 42 | −0.928 | 16.555 | −3.492 | 0.268 | +0.238 | 6, 5, 5 |
| Sr 43 | 0.447 | 8.363 | −2.299 | 0.092 | +0.079 | 6, 6, 6 |
| Sr 44 | 3.799 | 16.978 | −2.409 | 0.263 | +0.191 | 6, 6, 6 |
| Sr 45 | 3.884 | 5.543 | −1.777 | held |  | 6, 6, 6 |
| Sr 46 | 3.878 | 10.910 | −1.622 | held |  | 5, 5, 5 |
| Sr 47 | 1.468 | 13.662 | −1.605 | held |  | 6, 6, 6 |
| Sr 48 | 9.792 | 3.737 | −1.141 | held |  | 6, 6, 6 |
| Sr 49 | 5.798 | 2.491 | −1.071 | held |  | 5, 5, 5 |
| Sr 50 | 7.386 | 11.860 | −0.962 | held |  | 6, 6, 6 |
| Sr 51 | 1.960 | 2.739 | −0.382 | held |  | 5, 5, 5 |
| Sr 52 | 7.378 | 15.445 | −0.173 | held |  | 5, 5, 5 |
| Sr 53 | −0.936 | 11.547 | 0.173 | held |  | 5, 5, 5 |
| Sr 54 | 9.303 | 7.028 | 0.382 | held |  | 5, 5, 5 |
| Sr 55 | −0.944 | 15.133 | 0.962 | held |  | 6, 6, 6 |
| Sr 56 | 5.465 | 7.276 | 1.071 | held |  | 5, 5, 5 |
| Sr 57 | 1.471 | 6.029 | 1.141 | held |  | 6, 6, 6 |
| Sr 58 | 4.974 | 13.330 | 1.605 | held |  | 6, 6, 6 |
| Sr 59 | 2.564 | 16.083 | 1.622 | held |  | 5, 5, 5 |
| Sr 60 | 7.379 | 4.224 | 1.777 | held |  | 6, 6, 6 |
| Sr 61 | 2.643 | 10.014 | 2.409 | 0.263 | +0.191 | 6, 6, 6 |
| Sr 62 | 10.816 | 1.404 | 2.299 | 0.092 | +0.079 | 6, 6, 6 |
| Sr 63 | 7.371 | 10.438 | 3.492 | 0.268 | +0.238 | 6, 5, 5 |
| Sr 64 | 3.945 | 1.587 | 3.231 | 0.154 | −0.025 | 6, 5, 5 |
| Sr 65 | −0.819 | 8.120 | 3.775 | 0.644 | +0.078 | 6, 5, 5 |
| Sr 66 | −0.889 | 12.925 | 3.809 | 0.103 | −0.043 | 5, 4, 4 |
| Sr 67 | −3.821 | 15.575 | 3.927 | 0.456 | +0.058 | 6, 5, 4 |
| Sr 68 | 4.918 | 6.047 | 4.351 | 0.358 | +0.019 | 6, 4, 4 |
| Sr 69 | 1.224 | 4.412 | 4.190 | 0.341 | −0.213 | 5, 3, 3 |
| Sr 70 | 2.754 | 13.830 | 4.440 | 0.219 | −0.072 | 6, 4, 4 |
| Sr 71 | 9.052 | 5.055 | 4.758 | 0.505 | −0.333 | 5, 3, 3 |
| Sr 72 | 7.477 | 0.380 | 5.094 | 0.315 | −0.207 | 5, 3, 3 |

These are the cut slab's bonds that have an atom within 2 Å of the outermost ones, with the same pairs of atoms after relaxing.

| Bond | Count | Mean and range as cut (Å) | Relaxed (Å) |
| --- | --- | --- | --- |
| Sr–Ge | 70 | 3.285 (3.13 to 3.46) | 3.260 (3.03 to 4.10) |
| Sr–Cl | 40 | 3.114 (3.03 to 3.25) | 3.092 (2.90 to 3.54) |

The surface stress f is the face's pull on the crystal along it. VASP printed these stresses for the slab's lowest point and then for the crystal, where a negative one is tension. x and y are those of the coordinates above, in which the surface cell's edges are (11.819, 0.000) and (−4.821, 17.226) Å.

```
  Direction    XX          YY          ZZ          XY          YZ          ZX
  in kB      -3.88411    -3.07021    -0.20197    -1.42450     0.07623    -0.08366

  Direction    XX          YY          ZZ          XY          YZ          ZX
  in kB       0.08824    -1.37452    -0.18409    -0.18502     0.71896    -0.07335
```

With the slab's cell of 5293.8 Å³, and the 2228.8 Å³ that its atoms fill in the crystal, f = −0.01 (σ_slab V_slab − σ_crystal V_crystal)/2A in N/m. So f_xx = −0.01 × (−3.884 × 5293.8 − (0.088) × 2228.8)/(2 × 203.59) = 0.51 N/m, and likewise f_yy = 0.32 and f_xy = 0.18. Its principal values are 0.22 and 0.62 N/m. A positive value means that the face would shrink, and each is the mean of the slab's two sides.

At point 1, one step from the lowest, the slab's stress was:

```
  Direction    XX          YY          ZZ          XY          YZ          ZX
  in kB      -3.69137    -2.61673    -0.27107    -1.40076    -0.05566     0.23097
```

That step changes a principal value by at most 0.05 N/m.

The error bar of this face's principal stresses, in N/m, is 0.048 for the last step and 0.017 for the mesh, as tested on (001), which combine as √(0.048² + 0.017²) = 0.051. It leaves out the thickness and the held atoms.

By Tersoff and Hamann's rule, an STM's current follows the density of the states between the Fermi level and the bias, at the tip. The tip is set to follow the density that those states have on average 2.5 Å above the outermost atom, or 8 times their largest near 5 Å if that is more. From VASP's partial densities the program returned:

| States | Window on the slab's zero (eV) | Levels in it | Density followed (e/Å³) | Lowest and highest tip (Å) | Corrugation (Å) |
| --- | --- | --- | --- | --- | --- |
| filled | −0.25 to 0.26 | 40 | 2.55e−04 | −0.95 and 3.41 | at least 4.36 |

The tip is kept between −2.0 and 5 Å. An image that rests on few levels depends on the k-mesh. A crystal with a gap would have to be doped, or be a thin film on a conductor, to be imaged.

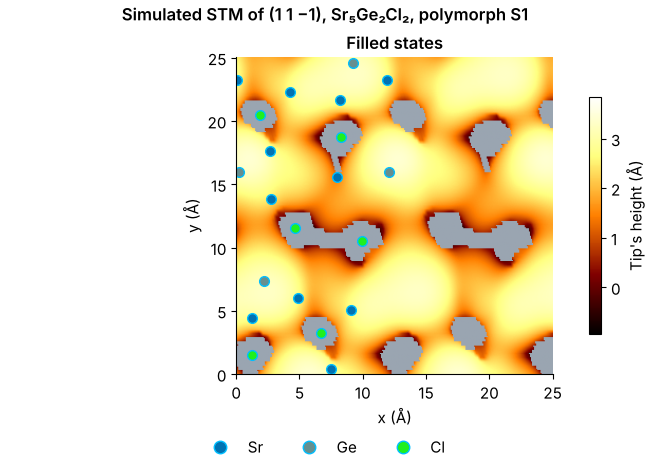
The (1 1 −1) slab's upper side in a simulated constant-current STM, from its filled states within 0.5 eV of its highest filled and lowest empty levels. Heights are from the outermost atom, and the atoms within 1.2 Å of that are marked in the left half. In the grey areas the tip came within 1.5 Å of an atom, or within 0.15 Å of its lowest allowed height, before it reached that current, and gaps of under about 1 Å between such areas are grey too.

#### The (111) face

The slab has 72 atoms in 2 repeats of the crystal, and as cut is 10.6 Å thick between its outermost atoms, with 15.4 Å of vacuum. Its surface cell is 11.819 by 17.912 Å at 74.3°, with an area of 203.77 Å², and its k-mesh is 2×2×1. The cut breaks 14 Sr–Ge bonds and 16 Sr–Cl bonds in each surface cell. For speed the projectors are applied in real space, here and in the crystal's run. A symmetry turns one side into the other, so the slab has no dipole. The 30 atoms nearest the middle are held.

The crystal itself is calculated first, in a cell with the same surface vectors and a 2×2×4 mesh, so that errors of the mesh cancel. VASP printed:

```
  FREE ENERGIE OF THE ION-ELECTRON SYSTEM (eV)
  ---------------------------------------------------
  free  energy   TOTEN  =      -594.86700901 eV

  energy  without entropy=     -594.86700901  energy(sigma->0) =     -594.86700901

 POSITION                                       TOTAL-FORCE (eV/Angst)
 -----------------------------------------------------------------------------------
      0.88430      1.89542      1.77959         0.019545      0.001971     -0.011094
      9.22946     11.92320      2.27220         0.016152      0.002739     -0.006375
      6.11423     11.41215      3.68931        -0.019545     -0.001971      0.011094
      9.58812      1.38437      3.19670        -0.016152     -0.002739      0.006375
      3.71405     10.67887      1.32173        -0.003885     -0.006195      0.015986
      7.20621      3.46489      1.81759        -0.007381     -0.005398      0.020624
      3.28447      2.62869      4.14717         0.003885      0.006195     -0.015986
     11.61136      9.84268      3.65131         0.007381      0.005398     -0.020624
      6.83235     14.88506      0.61106         0.032485      0.043480      0.017432
      5.46556     -1.29962      4.07509         0.026128     -0.042585      0.000573
      2.75493      7.10366      4.67863        -0.019435     -0.029748     -0.035125
     11.08052      6.04862      1.21217        -0.007549      0.054759     -0.013934
      4.24359      6.20391      0.79028         0.019435      0.029748      0.035125
      7.73705      7.25895      4.25674         0.007549     -0.054759      0.013934
      0.16617     -1.57750      4.85785        -0.032485     -0.043480     -0.017432
     13.35201     14.60718      1.39382        -0.026128      0.042585     -0.000573
      8.74176      4.05535      4.36471         0.002799      0.012255     -0.040236
      5.26143      8.60529      2.89567         0.001222      0.014811     -0.033422
     10.07581      9.25221      1.10420        -0.002799     -0.012255      0.040236
      1.73710      4.70227      2.57323        -0.001222     -0.014811      0.033422
     10.09507     14.61981      0.95408         0.000596      0.003062      0.008301
      4.18720     16.41790      1.60951        -0.005990      0.018443      0.001208
     -3.09655     -1.31225      4.51483        -0.000596     -0.003062     -0.008301
      7.66847     14.13026      3.85940         0.005990     -0.018443     -0.001208
      6.67587     11.76071      0.51816        -0.017743     -0.006464      0.012181
     10.15516      3.14088      0.51686        -0.010209     -0.008586      0.018084
     11.65642     12.87710      3.81211        -0.035637     -0.005116      0.006458
      3.32322      0.18523      2.34642        -0.040807     -0.001547      0.010458
      7.16115      0.43047      1.65680         0.035637      0.005116     -0.006458
      3.67531     13.12233      3.12249         0.040807      0.001547     -0.010458
      7.67172      6.48972      1.13467        -0.006105     -0.015036     -0.010684
      1.75369      8.29068      1.78214         0.006771     -0.005137     -0.002529
     -0.67320      6.81784      4.33424         0.006105      0.015036      0.010684
      5.24484      5.01689      3.68677        -0.006771      0.005137      0.002529
      0.32265      1.54685      4.95075         0.017743      0.006464     -0.012181
      8.66241     10.16668      4.95205         0.010209      0.008586     -0.018084
 -----------------------------------------------------------------------------------
    total drift:                                0.000897      0.001350     -0.002463
```

Its 36 atoms have −594.8670 eV, or −16.52408 eV each, and its largest force is 0.057 eV/Å. Those leftover forces are taken off the slab's, and the work that they do is added back to its energy, so that only the face moves the atoms.

The slab's point 1:

```
       N       E                     dE             d eps       ncg     rms          rms(c)
DAV:   1    -0.117383580898E+04   -0.11738E+04   -0.24226E+01  3728   0.129E+01    0.832E+01
DAV:   2    -0.117364397420E+04    0.19183E+00   -0.15798E+00  5968   0.396E+00    0.651E+01
DAV:   3    -0.117360839180E+04    0.35582E-01   -0.47116E+00  5032   0.599E+00    0.101E+01
DAV:   4    -0.117337270432E+04    0.23569E+00   -0.81039E-01  5176   0.286E+00    0.464E+00
DAV:   5    -0.117336124301E+04    0.11461E-01   -0.12377E-01  4824   0.896E-01    0.246E+00
DAV:   6    -0.117335769853E+04    0.35445E-02   -0.43947E-02  5304   0.522E-01    0.668E-01
DAV:   7    -0.117335799641E+04   -0.29788E-03   -0.61043E-03  5712   0.193E-01    0.400E-01
DAV:   8    -0.117335874357E+04   -0.74716E-03   -0.95309E-04  4432   0.904E-02    0.125E-01
DAV:   9    -0.117335993473E+04   -0.11912E-02   -0.50868E-04  3848   0.489E-02    0.849E-02
DAV:  10    -0.117336161223E+04   -0.16775E-02   -0.89523E-04  3616   0.389E-02    0.389E-02
DAV:  11    -0.117336253660E+04   -0.92437E-03   -0.38462E-04  3680   0.447E-02    0.297E-02
DAV:  12    -0.117336394100E+04   -0.14044E-02   -0.63977E-04  3320   0.295E-02    0.284E-02
DAV:  13    -0.117336495830E+04   -0.10173E-02   -0.45025E-04  3176   0.242E-02    0.187E-02
DAV:  14    -0.117336618202E+04   -0.12237E-02   -0.99406E-04  3128   0.287E-02    0.174E-02
DAV:  15    -0.117336668918E+04   -0.50716E-03   -0.34825E-04  3296   0.219E-02    0.119E-02
DAV:  16    -0.117336705757E+04   -0.36839E-03   -0.18037E-04  2856   0.170E-02    0.939E-03
DAV:  17    -0.117336719723E+04   -0.13966E-03   -0.56245E-05  3000   0.145E-02    0.104E-02
DAV:  18    -0.117336742709E+04   -0.22986E-03   -0.17568E-04  2768   0.170E-02    0.640E-03
DAV:  19    -0.117336751547E+04   -0.88372E-04   -0.90074E-05  3048   0.139E-02    0.612E-03
DAV:  20    -0.117336756498E+04   -0.49518E-04   -0.16918E-05  2824   0.885E-03    0.403E-03
DAV:  21    -0.117336764630E+04   -0.81314E-04   -0.39210E-05  2672   0.900E-03    0.392E-03
DAV:  22    -0.117336766344E+04   -0.17139E-04   -0.37084E-06  2760   0.692E-03
   1 F= -.11733677E+04 E0= -.11733662E+04  d E =-.291142E-02

  FREE ENERGIE OF THE ION-ELECTRON SYSTEM (eV)
  ---------------------------------------------------
  free  energy   TOTEN  =     -1173.36766344 eV

  energy  without entropy=    -1173.36475201  energy(sigma->0) =    -1173.36620773

 POSITION                                       TOTAL-FORCE (eV/Angst)
 -----------------------------------------------------------------------------------
      9.67905      1.69714      7.98818        -0.028064     -0.005667     -0.004207
     11.37016      9.91979      8.49657        -0.035149     -0.006868     -0.038992
      5.92588     11.65329      8.25090         0.045823     -0.033692      0.015459
      3.19436      2.71440      8.88299        -0.025464     -0.017691      0.032075
     10.69427      8.71235     11.59496         0.046046     -0.174831      0.070017
     12.72166     17.16949     12.05283         0.092615      0.080626      0.138911
      2.36738      1.49837     12.09083        -0.050241      0.014810     -0.037703
      4.39062      9.95668     12.54544         0.003891      0.097655     -0.018460
      9.60643     16.65845     13.46994        -0.003891     -0.097655      0.018460
      6.77252      7.87616     13.92455         0.050241     -0.014810      0.037703
     13.09444      9.44563     13.96255        -0.092615     -0.080626     -0.138911
     10.26468      0.66218     14.42041        -0.046046      0.174831     -0.070017
      5.94554      6.66013     17.13238         0.025464      0.017691     -0.032075
      8.07117     14.96184     17.76447        -0.045823      0.033692     -0.015459
     14.44593     16.69533     17.51881         0.035149      0.006868      0.038992
     11.27990      7.67739     18.02719         0.028064      0.005667      0.004207
     10.48495     15.78656      9.04658        -0.066418      0.025628     -0.008241
      7.60341      7.21206      9.03920        -0.048593     -0.167667      0.075257
      2.88910      7.20063      9.37384         0.096311      0.001341      0.130882
      4.96303     15.70923      9.73127         0.053082     -0.030224      0.170496
     13.78747     12.92453     10.83925         0.114031      0.123275      0.062419
     11.22380      4.23739     11.06351        -0.081740      0.261955      0.029063
      6.24169      4.08210     11.48540        -0.131575     -0.103948     -0.054480
      8.51317     12.64067     11.66705        -0.064011     -0.033096     -0.299532
      5.48387     13.97446     14.34832         0.064011      0.033096      0.299532
      2.89821      5.29243     14.52997         0.131575      0.103948      0.054480
      9.73514      5.13714     14.95186         0.081740     -0.261955     -0.029063
     12.02862     13.69060     15.17612        -0.114031     -0.123275     -0.062419
      9.03401     10.90590     16.28411        -0.053082      0.030224     -0.170496
      6.25080      2.17390     16.64154        -0.096311     -0.001341     -0.130882
      1.53649      2.16248     16.97618         0.048593      0.167667     -0.075257
      3.51210     10.82857     16.96879         0.066418     -0.025628      0.008241
      5.21057      8.75972      7.90390        -0.101907      0.072169     -0.094238
     15.42229     13.45911      8.24337        -0.045836      0.017195     -0.028305
      5.05920      4.99619      8.58491         0.002073      0.057729     -0.050788
     11.38633     12.84026      8.85115        -0.000526     -0.042652     -0.043348
      7.76268     14.55348      8.65252        -0.127200     -0.105198     -0.082427
     11.60342      6.76764      9.09889         0.004757      0.047062     -0.045435
      8.69593      4.12832      9.21411        -0.022189     -0.012015     -0.074855
     13.46554     16.52235      9.22889         0.083657      0.060047      0.033104
     12.23985      1.65978      9.52554         0.011165     -0.062842     -0.055357
      8.68084     10.01132      9.77787         0.058428      0.042012      0.003137
      5.16382      1.20069     10.58991        -0.028158     -0.007954      0.030643
     13.63958      9.85019     10.66166         0.000489     -0.146158      0.026428
      5.25624     12.65329     11.22731         0.280563     -0.148515      0.042917
      5.23698      7.28569     11.37743         0.073911      0.083238      0.219141
      2.83289      4.52321     11.40790        -0.113294     -0.120225     -0.200392
     11.16741     14.45138     11.88274         0.177335      0.411879      0.163291
      7.17946     15.70454     11.93003         0.015563      0.106803      0.281189
      8.73390      6.32416     12.05537         0.146426      0.058263     -0.055758
     15.16057     15.45931     12.61965        -0.199987      0.143291     -0.219255
      8.71731      2.73576     12.84647         0.027267     -0.079281     -0.133245
     12.24164      6.63877     13.16890        -0.027267      0.079281      0.133245
     10.65552     11.15581     13.39572         0.199987     -0.143291      0.219255
     12.22505      3.05037     13.96000        -0.146426     -0.058263      0.055758
      6.81758     10.91058     14.08534        -0.015563     -0.106803     -0.281189
     14.64868     12.16374     14.13263        -0.177335     -0.411879     -0.163291
      6.30701      4.85132     14.60747         0.113294      0.120225      0.200392
      3.90292      2.08884     14.63794        -0.073911     -0.083238     -0.219141
      8.74081     13.96183     14.78806        -0.280563      0.148515     -0.042917
     12.17651     16.76493     15.35371        -0.000489      0.146158     -0.026428
      3.97608      8.17384     15.42546         0.028158      0.007954     -0.030643
      5.31620     16.60381     16.23750        -0.058428     -0.042012     -0.003137
      8.71910      7.71475     16.48983        -0.011165      0.062842      0.055357
     12.35055     10.09277     16.78649        -0.083657     -0.060047     -0.033104
     12.26302      5.24621     16.80126         0.022189      0.012015      0.074855
      9.35552      2.60689     16.91649        -0.004757     -0.047062      0.045435
      6.23437     12.06165     17.36285         0.127200      0.105198      0.082427
     14.42976     13.77487     17.16423         0.000526      0.042652      0.043348
      4.08070      4.37834     17.43046        -0.002073     -0.057729      0.050788
     10.39380     13.15602     17.77200         0.045836     -0.017195      0.028305
      3.92933      0.61481     18.11147         0.101907     -0.072169      0.094238
 -----------------------------------------------------------------------------------
    total drift:                               -0.000010     -0.000775     -0.000479
```

The slab's point 2, which is its lowest:

```
       N       E                     dE             d eps       ncg     rms          rms(c)
DAV:   1    -0.117110439137E+04   -0.11711E+04   -0.53256E+02  4376   0.402E+01    0.878E+00
DAV:   2    -0.117338971139E+04   -0.22853E+01   -0.14050E+01  4808   0.990E+00    0.186E+00
DAV:   3    -0.117344612569E+04   -0.56414E-01   -0.66498E-01  5872   0.157E+00    0.179E+00
DAV:   4    -0.117344461108E+04    0.15146E-02   -0.34862E-02  5744   0.326E-01    0.200E+00
DAV:   5    -0.117344388964E+04    0.72144E-03   -0.30361E-03  5416   0.103E-01    0.173E+00
DAV:   6    -0.117344037527E+04    0.35144E-02   -0.78291E-03  4344   0.193E-01    0.794E-01
DAV:   7    -0.117344039210E+04   -0.16830E-04   -0.93031E-03  5256   0.178E-01    0.637E-01
DAV:   8    -0.117344115476E+04   -0.76266E-03   -0.15927E-03  4448   0.774E-02    0.463E-01
DAV:   9    -0.117344186477E+04   -0.71001E-03   -0.27863E-03  4136   0.102E-01    0.127E-01
DAV:  10    -0.117344199310E+04   -0.12832E-03   -0.62071E-04  4840   0.508E-02    0.154E-01
DAV:  11    -0.117344201197E+04   -0.18871E-04   -0.57942E-05  3112   0.184E-02
   1 F= -.11734420E+04 E0= -.11734389E+04  d E =-.622994E-02

  FREE ENERGIE OF THE ION-ELECTRON SYSTEM (eV)
  ---------------------------------------------------
  free  energy   TOTEN  =     -1173.44201197 eV

  energy  without entropy=    -1173.43578203  energy(sigma->0) =    -1173.43889700

 POSITION                                       TOTAL-FORCE (eV/Angst)
 -----------------------------------------------------------------------------------
      9.66890      1.69409      7.96513        -0.016218     -0.002784      0.001197
     11.33920      9.90488      8.47996         0.007332      0.018191     -0.018766
      5.95407     11.68444      8.24115        -0.014914      0.007680      0.000546
      3.16880      2.72319      8.90019         0.008435      0.007597     -0.011813
     10.69427      8.71235     11.59496         0.042996     -0.179292      0.061145
     12.72166     17.16949     12.05283         0.078185      0.084364      0.163899
      2.36738      1.49837     12.09083        -0.060933      0.011392     -0.024482
      4.39062      9.95668     12.54544         0.001086      0.100183     -0.006803
      9.60643     16.65845     13.46994        -0.001086     -0.100183      0.006803
      6.77252      7.87616     13.92455         0.060933     -0.011392      0.024482
     13.09444      9.44563     13.96255        -0.078185     -0.084364     -0.163899
     10.26468      0.66218     14.42041        -0.042996      0.179292     -0.061145
      5.97110      6.65134     17.11519        -0.008435     -0.007597      0.011813
      8.04297     14.93069     17.77423         0.014914     -0.007680     -0.000546
     14.47689     16.71025     17.53542        -0.007332     -0.018191      0.018766
     11.29005      7.68044     18.05024         0.016218      0.002784     -0.001197
     10.43259     15.78616      9.05268        -0.015448     -0.044047     -0.006579
      7.54644      7.19899      9.04577        -0.022460     -0.058239      0.038110
      2.89037      7.21688      9.43470        -0.015343     -0.046849     -0.005766
      4.96175     15.70681      9.78903        -0.040876     -0.061552     -0.021194
     13.79701     12.92810     10.85837         0.029447      0.039535      0.018000
     11.22380      4.23739     11.06351        -0.108104      0.239214     -0.022991
      6.24169      4.08210     11.48540        -0.140482     -0.112217     -0.092528
      8.51317     12.64067     11.66705        -0.083146     -0.041780     -0.322083
      5.48387     13.97446     14.34832         0.083146      0.041780      0.322083
      2.89821      5.29243     14.52997         0.140482      0.112217      0.092528
      9.73514      5.13714     14.95186         0.108104     -0.239214      0.022991
     12.01909     13.68702     15.15700        -0.029447     -0.039535     -0.018000
      9.03529     10.90832     16.22634         0.040876      0.061552      0.021194
      6.24952      2.15765     16.58067         0.015343      0.046849      0.005766
      1.59346      2.17554     16.96960         0.022460      0.058239     -0.038110
      3.56445     10.82897     16.96269         0.015448      0.044047      0.006579
      5.14568      8.80409      7.90942        -0.013756      0.019224     -0.016562
     15.38796     13.48529      8.25541         0.023393      0.005262     -0.008320
      5.04505      5.02481      8.56604        -0.015244      0.012020      0.003367
     11.39346     12.83471      8.83924        -0.013986     -0.008180     -0.007573
      7.70701     14.48417      8.64165         0.014115     -0.014450     -0.009189
     11.61183      6.77223      9.08008         0.009485      0.014741     -0.006234
      8.68085      4.12074      9.20674         0.005070      0.015348     -0.042583
     13.44680     16.55221      9.24204         0.003761      0.008352     -0.009888
     12.22959      1.63405      9.51068         0.018976      0.018982     -0.009111
      8.67736     10.00874      9.78440         0.007027     -0.000179     -0.020547
      5.13658      1.20748     10.59599        -0.012958      0.001544      0.020326
     13.63070      9.82535     10.71243        -0.010601     -0.001793      0.001387
      5.25624     12.65329     11.22731         0.263282     -0.172887      0.074456
      5.23698      7.28569     11.37743         0.130121      0.087148      0.286724
      2.83289      4.52321     11.40790        -0.125374     -0.125151     -0.186720
     11.16741     14.45138     11.88274         0.153323      0.386646      0.139434
      7.17946     15.70454     11.93003         0.091697      0.106309      0.293023
      8.73390      6.32416     12.05537         0.141251      0.043710     -0.060694
     15.16057     15.45931     12.61965        -0.190178      0.125727     -0.184692
      8.71731      2.73576     12.84647         0.025826     -0.046392     -0.128977
     12.24164      6.63877     13.16890        -0.025826      0.046392      0.128977
     10.65552     11.15581     13.39572         0.190178     -0.125727      0.184692
     12.22505      3.05037     13.96000        -0.141251     -0.043710      0.060694
      6.81758     10.91058     14.08534        -0.091697     -0.106309     -0.293023
     14.64868     12.16374     14.13263        -0.153323     -0.386646     -0.139434
      6.30701      4.85132     14.60747         0.125374      0.125151      0.186720
      3.90292      2.08884     14.63794        -0.130121     -0.087148     -0.286724
      8.74081     13.96183     14.78806        -0.263282      0.172887     -0.074456
     12.18539     16.78978     15.30295         0.010601      0.001793     -0.001387
      4.00332      8.16705     15.41938         0.012958     -0.001544     -0.020326
      5.31968     16.60638     16.23097        -0.007027      0.000179      0.020547
      8.72936      7.74048     16.50470        -0.018976     -0.018982      0.009111
     12.36930     10.06291     16.77334        -0.003761     -0.008352      0.009888
     12.27809      5.25379     16.80863        -0.005070     -0.015348      0.042583
      9.34712      2.60231     16.93530        -0.009485     -0.014741      0.006234
      6.29003     12.13095     17.37373        -0.014115      0.014450      0.009189
     14.42263     13.78041     17.17613         0.013986      0.008180      0.007573
      4.09485      4.34972     17.44933         0.015244     -0.012020     -0.003367
     10.42813     13.12983     17.75997        -0.023393     -0.005262      0.008320
      3.99422      0.57044     18.10595         0.013756     -0.019224      0.016562
 -----------------------------------------------------------------------------------
    total drift:                                0.001338     -0.006254     -0.000455
```

For each point the relaxation's driver returned the following. Its force is the largest on a free atom, after the crystal's are taken off.

| Point | Energy (eV) | Work added back (eV) | Largest force (eV/Å) | Surface energy (J/m²) | Expected further fall (J/m²) | Electronic cycles |
| --- | --- | --- | --- | --- | --- | --- |
| 1 | −1173.3662 | 0.0011 | 0.206 | 0.6435 | 0.0030 | 22 |
| 2 | −1173.4389 | −0.0047 | 0.040 | 0.6404 | 0.0001 | 11 |

At the lowest point, γ = (E_slab + W − N e_crystal)/2A = (−1173.4389 + (−0.0047) − 72 × (−16.52408))/(2 × 203.77) = 0.03997 eV/Å², or 0.640 J/m². PET-MAD gave 0.627. The largest force on a held atom is 0.44 eV/Å. The relaxation ends here, since a further step is expected to gain under 0.004 J/m².

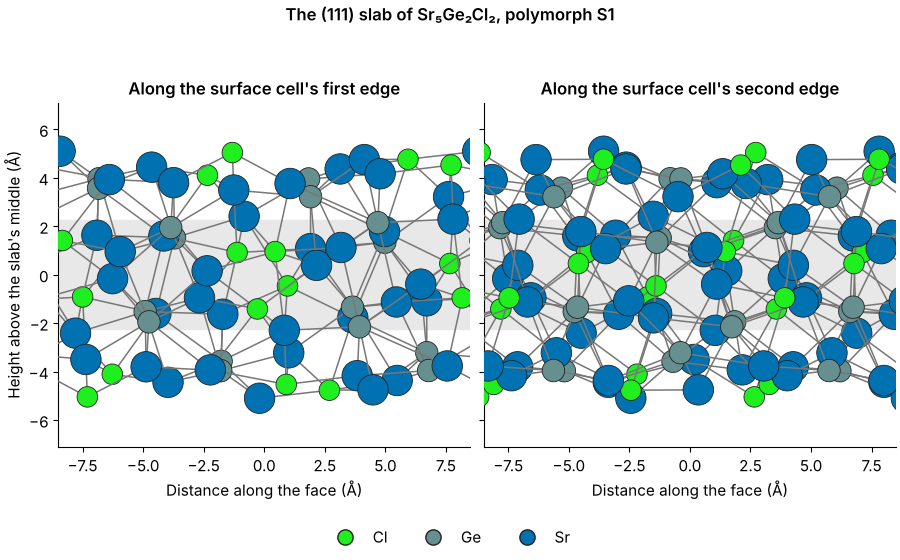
The (111) slab at its lowest point in DFT, seen edge on from two directions, with vacuum above and below. The grey band spans the atoms that were held where the crystal has them.

The crystal has a gap of 0.40 eV, but this slab has only 0.04 eV, from 0.253 to 0.290 eV. The face's own states close it.

To test the thickness, the same cut is relaxed in PET-MAD with more repeats and a deeper skin of free atoms, in the cut's own symmetry. It returned:

| Atoms | Thickness (Å) | Energy (eV) | Crystal's energy per atom (eV) | γ (J/m²) |
| --- | --- | --- | --- | --- |
| 72 | 10.62 | −273.8468 | −4.024992 | 0.6272 |
| 108 | 16.08 | −419.1334 | −4.024992 | 0.6119 |

Once relaxed it has Sr and Cl outermost. The atom that moved most is Sr 65, by 0.64 Å. The atoms are numbered in the order of VASP's output. In the table x and y lie in the face and z is the height above the slab's middle, all in Å. The move is from the atom's place in the crystal, and a positive outward move is away from the middle. Neighbours are counted out to the bonds' cutoffs.

| Atom | x | y | z | Move | Outward | Neighbours in the crystal, as cut and relaxed |
| --- | --- | --- | --- | --- | --- | --- |
| Cl 1 | 9.669 | 1.694 | −5.043 | 0.322 | +0.036 | 6, 3, 3 |
| Cl 2 | 11.339 | 9.905 | −4.528 | 0.280 | −0.024 | 6, 4, 4 |
| Cl 3 | 5.954 | 11.684 | −4.767 | 0.404 | +0.252 | 6, 5, 5 |
| Cl 4 | 3.169 | 2.723 | −4.107 | 0.158 | +0.051 | 6, 4, 4 |
| Cl 5 | 10.694 | 8.712 | −1.413 | held |  | 6, 6, 6 |
| Cl 6 | 12.722 | 17.169 | −0.955 | held |  | 6, 6, 6 |
| Cl 7 | 2.367 | 1.498 | −0.917 | held |  | 6, 6, 6 |
| Cl 8 | 4.391 | 9.957 | −0.462 | held |  | 6, 6, 6 |
| Cl 9 | 9.606 | 16.658 | 0.462 | held |  | 6, 6, 6 |
| Cl 10 | 6.773 | 7.876 | 0.917 | held |  | 6, 6, 6 |
| Cl 11 | 13.094 | 9.446 | 0.955 | held |  | 6, 6, 6 |
| Cl 12 | 10.265 | 0.662 | 1.413 | held |  | 6, 6, 6 |
| Cl 13 | 5.971 | 6.651 | 4.108 | 0.158 | +0.051 | 6, 4, 4 |
| Cl 14 | 8.043 | 14.931 | 4.767 | 0.404 | +0.252 | 6, 5, 5 |
| Cl 15 | 14.477 | 16.710 | 4.528 | 0.280 | −0.024 | 6, 4, 4 |
| Cl 16 | 11.290 | 7.680 | 5.043 | 0.322 | +0.036 | 6, 3, 3 |
| Ge 17 | 10.433 | 15.786 | −3.955 | 0.257 | −0.173 | 8, 5, 5 |
| Ge 18 | 7.546 | 7.199 | −3.962 | 0.200 | +0.015 | 8, 7, 6 |
| Ge 19 | 2.890 | 7.217 | −3.573 | 0.183 | +0.048 | 8, 6, 6 |
| Ge 20 | 4.962 | 15.707 | −3.219 | 0.148 | −0.127 | 8, 7, 7 |
| Ge 21 | 13.797 | 12.928 | −2.149 | 0.032 | +0.026 | 8, 8, 8 |
| Ge 22 | 11.224 | 4.237 | −1.944 | held |  | 8, 8, 8 |
| Ge 23 | 6.242 | 4.082 | −1.522 | held |  | 8, 8, 8 |
| Ge 24 | 8.513 | 12.641 | −1.341 | held |  | 8, 8, 8 |
| Ge 25 | 5.484 | 13.974 | 1.341 | held |  | 8, 8, 8 |
| Ge 26 | 2.898 | 5.292 | 1.522 | held |  | 8, 8, 8 |
| Ge 27 | 9.735 | 5.137 | 1.944 | held |  | 8, 8, 8 |
| Ge 28 | 12.019 | 13.687 | 2.149 | 0.032 | +0.026 | 8, 8, 8 |
| Ge 29 | 9.035 | 10.908 | 3.219 | 0.148 | −0.127 | 8, 7, 7 |
| Ge 30 | 6.250 | 2.158 | 3.573 | 0.183 | +0.048 | 8, 6, 6 |
| Ge 31 | 1.593 | 2.176 | 3.962 | 0.200 | +0.015 | 8, 7, 6 |
| Ge 32 | 3.564 | 10.829 | 3.955 | 0.257 | −0.173 | 8, 5, 5 |
| Sr 33 | 5.146 | 8.804 | −5.098 | 0.311 | −0.209 | 5, 3, 3 |
| Sr 34 | 15.388 | 13.485 | −4.752 | 0.501 | −0.329 | 5, 3, 3 |
| Sr 35 | 5.045 | 5.025 | −4.442 | 0.214 | −0.075 | 6, 4, 4 |
| Sr 36 | 11.393 | 12.835 | −4.168 | 0.347 | −0.223 | 5, 3, 3 |
| Sr 37 | 7.707 | 14.484 | −4.366 | 0.357 | +0.022 | 6, 4, 4 |
| Sr 38 | 11.612 | 6.772 | −3.928 | 0.472 | +0.058 | 6, 5, 4 |
| Sr 39 | 8.681 | 4.121 | −3.801 | 0.097 | −0.038 | 5, 4, 4 |
| Sr 40 | 13.447 | 16.552 | −3.766 | 0.642 | +0.077 | 6, 5, 5 |
| Sr 41 | 12.230 | 1.634 | −3.497 | 0.274 | +0.244 | 6, 5, 5 |
| Sr 42 | 8.677 | 10.009 | −3.223 | 0.161 | −0.028 | 6, 5, 5 |
| Sr 43 | 5.137 | 1.207 | −2.412 | 0.267 | +0.194 | 6, 6, 6 |
| Sr 44 | 13.631 | 9.825 | −2.295 | 0.089 | +0.079 | 6, 6, 6 |
| Sr 45 | 5.256 | 12.653 | −1.780 | held |  | 6, 6, 6 |
| Sr 46 | 5.237 | 7.286 | −1.630 | held |  | 5, 5, 5 |
| Sr 47 | 2.833 | 4.523 | −1.600 | held |  | 6, 6, 6 |
| Sr 48 | 11.167 | 14.451 | −1.125 | held |  | 6, 6, 6 |
| Sr 49 | 7.179 | 15.705 | −1.078 | held |  | 5, 5, 5 |
| Sr 50 | 8.734 | 6.324 | −0.952 | held |  | 6, 6, 6 |
| Sr 51 | 15.161 | 15.459 | −0.388 | held |  | 5, 5, 5 |
| Sr 52 | 8.717 | 2.736 | −0.161 | held |  | 5, 5, 5 |
| Sr 53 | 12.242 | 6.639 | 0.161 | held |  | 5, 5, 5 |
| Sr 54 | 10.656 | 11.156 | 0.388 | held |  | 5, 5, 5 |
| Sr 55 | 12.225 | 3.050 | 0.952 | held |  | 6, 6, 6 |
| Sr 56 | 6.818 | 10.911 | 1.078 | held |  | 5, 5, 5 |
| Sr 57 | 14.649 | 12.164 | 1.125 | held |  | 6, 6, 6 |
| Sr 58 | 6.307 | 4.851 | 1.600 | held |  | 6, 6, 6 |
| Sr 59 | 3.903 | 2.089 | 1.630 | held |  | 5, 5, 5 |
| Sr 60 | 8.741 | 13.962 | 1.780 | held |  | 6, 6, 6 |
| Sr 61 | 12.185 | 16.790 | 2.295 | 0.089 | +0.079 | 6, 6, 6 |
| Sr 62 | 4.003 | 8.167 | 2.412 | 0.267 | +0.194 | 6, 6, 6 |
| Sr 63 | 5.320 | 16.606 | 3.223 | 0.161 | −0.028 | 6, 5, 5 |
| Sr 64 | 8.729 | 7.740 | 3.497 | 0.274 | +0.244 | 6, 5, 5 |
| Sr 65 | 12.369 | 10.063 | 3.766 | 0.643 | +0.077 | 6, 5, 5 |
| Sr 66 | 12.278 | 5.254 | 3.801 | 0.097 | −0.038 | 5, 4, 4 |
| Sr 67 | 9.347 | 2.602 | 3.928 | 0.472 | +0.058 | 6, 5, 4 |
| Sr 68 | 6.290 | 12.131 | 4.366 | 0.357 | +0.022 | 6, 4, 4 |
| Sr 69 | 14.423 | 13.780 | 4.168 | 0.347 | −0.223 | 5, 3, 3 |
| Sr 70 | 4.095 | 4.350 | 4.442 | 0.214 | −0.075 | 6, 4, 4 |
| Sr 71 | 10.428 | 13.130 | 4.752 | 0.501 | −0.329 | 5, 3, 3 |
| Sr 72 | 3.994 | 0.570 | 5.098 | 0.311 | −0.209 | 5, 3, 3 |

These are the cut slab's bonds that have an atom within 2 Å of the outermost ones, with the same pairs of atoms after relaxing.

| Bond | Count | Mean and range as cut (Å) | Relaxed (Å) |
| --- | --- | --- | --- |
| Sr–Ge | 70 | 3.286 (3.13 to 3.46) | 3.261 (3.04 to 4.09) |
| Sr–Cl | 40 | 3.115 (3.03 to 3.25) | 3.093 (2.90 to 3.55) |

The surface stress f is the face's pull on the crystal along it. VASP printed these stresses for the slab's lowest point and then for the crystal, where a negative one is tension. x and y are those of the coordinates above, in which the surface cell's edges are (11.819, 0.000) and (4.857, 17.241) Å.

```
  Direction    XX          YY          ZZ          XY          YZ          ZX
  in kB      -4.01031    -3.19348    -0.26565     1.24418    -0.05602    -0.07519

  Direction    XX          YY          ZZ          XY          YZ          ZX
  in kB       0.13855    -1.46875     0.10202    -0.09611    -0.41589    -0.17438
```

With the slab's cell of 5301.1 Å³, and the 2228.8 Å³ that its atoms fill in the crystal, f = −0.01 (σ_slab V_slab − σ_crystal V_crystal)/2A in N/m. So f_xx = −0.01 × (−4.010 × 5301.1 − (0.139) × 2228.8)/(2 × 203.77) = 0.53 N/m, and likewise f_yy = 0.34 and f_xy = −0.17. Its principal values are 0.24 and 0.63 N/m. A positive value means that the face would shrink, and each is the mean of the slab's two sides.

At point 1, one step from the lowest, the slab's stress was:

```
  Direction    XX          YY          ZZ          XY          YZ          ZX
  in kB      -3.81635    -2.67365    -0.32783     1.21961     0.08332     0.21924
```

That step changes a principal value by at most 0.06 N/m.

The error bar of this face's principal stresses, in N/m, is 0.055 for the last step and 0.017 for the mesh, as tested on (001), which combine as √(0.055² + 0.017²) = 0.058. It leaves out the thickness and the held atoms.

By Tersoff and Hamann's rule, an STM's current follows the density of the states between the Fermi level and the bias, at the tip. The tip is set to follow the density that those states have on average 2.5 Å above the outermost atom, or 8 times their largest near 5 Å if that is more. From VASP's partial densities the program returned:

| States | Window on the slab's zero (eV) | Levels in it | Density followed (e/Å³) | Lowest and highest tip (Å) | Corrugation (Å) |
| --- | --- | --- | --- | --- | --- |
| filled | −0.25 to 0.26 | 40 | 2.49e−04 | −0.79 and 3.40 | at least 4.19 |

The tip is kept between −2.0 and 5 Å. An image that rests on few levels depends on the k-mesh. A crystal with a gap would have to be doped, or be a thin film on a conductor, to be imaged.

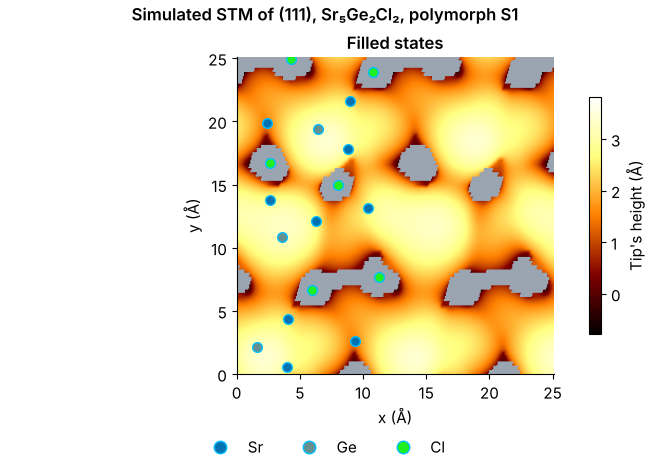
The (111) slab's upper side in a simulated constant-current STM, from its filled states within 0.5 eV of its highest filled and lowest empty levels. Heights are from the outermost atom, and the atoms within 1.2 Å of that are marked in the left half. In the grey areas the tip came within 1.5 Å of an atom, or within 0.15 Å of its lowest allowed height, before it reached that current, and gaps of under about 1 Å between such areas are grey too.

### What the slabs give

| Face | DFT (J/m²) | PET-MAD (J/m²) | Ratio | 2γ in DFT (meV/Å²) |
| --- | --- | --- | --- | --- |
| (001) | 0.568 | 0.559 | 1.02 | 70.9 |
| (1 1 −1) | 0.640 | 0.627 | 1.02 | 79.9 |
| (111) | 0.640 | 0.627 | 1.02 | 79.9 |

The errors of (001) in J/m² are 0.000 for further relaxation, 0.005 for the thickness and 0.000 for the mesh, which combine as √(0.000² + 0.005² + 0.000²) = 0.005. The errors of (1 1 −1) in J/m² are 0.000 for further relaxation, 0.015 for the thickness and 0.000 for the mesh, which combine as √(0.000² + 0.015² + 0.000²) = 0.015. The errors of (111) in J/m² are 0.000 for further relaxation, 0.015 for the thickness and 0.000 for the mesh, which combine as √(0.000² + 0.015² + 0.000²) = 0.015. The mesh's was found on (001), and is taken for every face. The error bars cover further relaxation, the thickness and the mesh. They don't cover the functional's own error.

The least work that parts the crystal along (001) is that of making two faces, 2γ = 1.136 J/m². A real crack takes more.

### Result

Of the 3 faces calculated in r²SCAN+rVV10, the lowest is (001) at 0.57 ± 0.01 J/m², with Sr outermost on top and Cl below. Its cut breaks 8 Sr–Cl bonds and 2 Sr–Ge bonds in each surface cell. Making two such faces takes 2γ = 1.14 J/m², or 71 meV/Å². Next come (1 1 −1) at 0.64 ± 0.01 and (111) at 0.64 ± 0.01 J/m². PET-MAD gives 0.56, 0.63 and 0.63 for these. The error bars cover further relaxation, the thickness and the mesh. They don't cover the functional's own error. In PET-MAD the 13 faces run from 0.56 to 0.76 J/m².

By PET-MAD's energies the equilibrium crystal has the most area on (001) (23% of its area), (1 1 −1) (22%) and (111) (22%), with a mean of 0.63 J/m².

### Limits

The faces are clean, in vacuum and at 0 K, and have the crystal's own composition. A rearrangement that one shake missed, a reconstruction in a larger cell, another termination or adsorbed molecules could lower them. The two sides of (001) differ, so its energy is their mean.

## Band edges against the vacuum of Sr₅Ge₂Cl₂, polymorph S1

### Set-up

The slabs are cut from polymorph S1, in its state S3, as DFT relaxed it. The slabs are those of the surface energies, with the same indices.

A crystal's levels have no zero of their own, so a slab ties them to the vacuum. A thin slab's own levels are moved by its faces and by confinement, so the crystal's edges are carried into it instead, by the potential at the cores of the atoms in its middle. The ionisation energy runs from the valence top to the vacuum, and the electron affinity from the conduction bottom. Both depend on the face, through its dipole.

### The crystal

In r²SCAN+rVV10 on a 3×3×2 mesh, VASP printed the potential at each atom's core, and the levels at the k-points of the two edges:

```
 average (electrostatic) potential at core
       1-152.0740       2-152.0691       3-152.0740       4-152.0691       5-152.0691
       6-152.0740       7-152.0691       8-152.0740       9 -33.6616      10 -33.6625
      11 -33.6625      12 -33.6616      13 -33.6625      14 -33.6616      15 -33.6616
      16 -33.6625      17 -62.6338      18 -62.6377      19 -62.6338      20 -62.6377
      21 -62.5271      22 -62.3337      23 -62.5271      24 -62.3337      25 -62.9633
      26 -62.9633      27 -62.6377      28 -62.6338      29 -62.6377      30 -62.6338
      31 -62.3337      32 -62.5271      33 -62.3337      34 -62.5271      35 -62.9633
      36 -62.9633

 k-point     1 :       0.0000    0.0000    0.0000
  band No.  band energies     occupation 
    182       3.9896      2.00000
    183       4.0166      2.00000
    184       4.2405      2.00000
    185       4.6438      0.00000
    186       4.9097      0.00000
    187       5.0312      0.00000
```

The highest filled level is 4.240 eV and the lowest empty one 4.644, on the crystal's own zero. The band structure of this state, which has more k-points and is given with its DFT results, found its top 0.000 eV above the mesh's, so at 4.240 eV, and a gap of 0.403.

### The (001) face

The slab has 36 atoms in 1 repeat of the crystal, and as cut is 14.8 Å thick. No thicker one was run in DFT.

This is VASP's electrostatic energy of an electron, averaged over planes, on the slab's own zero. Each pair is a height above the slab's middle in Å and the energy in eV.

```
−14.60 3.442; −14.10 3.442; −13.60 3.442; −13.10 3.443; −12.60 3.443; −12.10 3.444; −11.60 3.444; −11.10 3.444; −10.60 3.443; −10.10 3.440; −9.60 3.429; −9.10 3.389; −8.60 3.217; −8.10 2.406; −7.60 −1.349; −7.10 −4.620; −6.60 −3.621; −6.10 −6.229; −5.60 −3.510; −5.10 −1.128; −4.60 −3.032; −4.10 −5.076; −3.60 −3.722; −3.10 −2.003; −2.60 0.259; −2.10 −1.966; −1.60 −3.784; −1.10 −5.073; −0.60 −2.980; −0.10 −0.816; 0.40 −2.959; 0.90 −5.298; 1.40 −3.370; 1.90 −4.897; 2.40 −3.875; 2.90 −0.427; 3.40 −1.837; 3.90 −4.627; 4.40 −4.487; 4.90 −2.964; 5.40 0.091; 5.90 −1.033; 6.40 −3.382; 6.90 −4.578; 7.40 −3.568; 7.90 −0.925; 8.40 1.633; 8.90 2.868; 9.40 3.346; 9.90 3.554; 10.40 3.644; 10.90 3.681; 11.40 3.697; 11.90 3.702; 12.40 3.704; 12.90 3.704; 13.40 3.704; 13.90 3.704; 14.40 3.704
```

The vacuum level, read 1.5 Å from the cell's edge, is 3.442 eV below the slab and 3.704 above it. It changes by 0.001 eV over the next 0.7 Å inward.

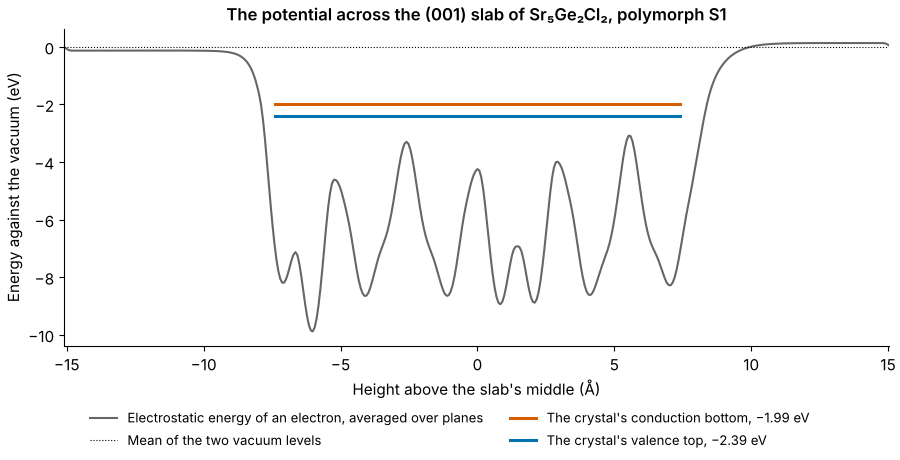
The potential across the (001) slab in r²SCAN+rVV10, with the crystal's band edges placed on it. The step at the cell's edge is the dipole correction.

VASP printed the potential at each atom's core, and the levels at the k-points of the slab's highest filled one and its lowest empty one:

```
 average (electrostatic) potential at core
       1-154.1246       2-154.1290       3-154.7705       4-154.7631       5-155.1345
       6-155.1383       7-155.0807       8-155.0223       9 -36.7531      10 -36.7537
      11 -36.7163      12 -36.7138      13 -36.7647      14 -36.7915      15 -36.7004
      16 -36.6861      17 -66.7076      18 -66.7051      19 -65.6591      20 -65.6625
      21 -65.6434      22 -65.3886      23 -65.3654      24 -65.6072      25 -65.6904
      26 -65.6814      27 -66.1155      28 -66.0749      29 -65.6064      30 -65.6472
      31 -65.5540      32 -65.2317      33 -65.4174      34 -65.5810      35 -66.0279
      36 -65.9563

 k-point     1 :       0.0000    0.0000    0.0000
  band No.  band energies     occupation 
    182       0.9278      2.00000
    183       0.9989      2.00000
    184       1.1988      2.00000
    185       1.4371      0.00000
    186       1.8368      0.00000
    187       1.9669      0.00000
```

The potential at each atom's core, in eV, is compared with that at the same site of the crystal. The atoms marked as inner give the shift between the two zeros, and the others show how far the face's influence reaches.

| Atom | Height (Å) | In the slab | In the crystal | Shift | Inner |
| --- | --- | --- | --- | --- | --- |
| Cl 1 | −7.26 | −154.125 | −152.069 | −2.055 |  |
| Cl 2 | −7.26 | −154.129 | −152.074 | −2.055 |  |
| Sr 18 | −6.46 | −66.705 | −62.963 | −3.742 |  |
| Sr 17 | −6.46 | −66.708 | −62.963 | −3.744 |  |
| Cl 3 | −5.94 | −154.770 | −152.074 | −2.696 |  |
| Cl 4 | −5.94 | −154.763 | −152.069 | −2.694 |  |
| Sr 19 | −4.51 | −65.659 | −62.634 | −3.025 |  |
| Sr 20 | −4.51 | −65.662 | −62.638 | −3.025 |  |
| Sr 21 | −3.85 | −65.643 | −62.527 | −3.116 |  |
| Ge 9 | −3.65 | −36.753 | −33.662 | −3.092 |  |
| Ge 10 | −3.65 | −36.754 | −33.663 | −3.091 |  |
| Sr 22 | −3.30 | −65.389 | −62.334 | −3.055 |  |
| Sr 23 | −1.91 | −65.365 | −62.334 | −3.032 | yes |
| Ge 11 | −1.52 | −36.716 | −33.663 | −3.054 | yes |
| Ge 12 | −1.52 | −36.714 | −33.662 | −3.052 | yes |
| Sr 24 | −1.38 | −65.607 | −62.527 | −3.080 | yes |
| Sr 25 | −0.71 | −65.690 | −62.638 | −3.053 | yes |
| Sr 26 | −0.71 | −65.681 | −62.634 | −3.048 | yes |
| Cl 5 | 0.71 | −155.135 | −152.069 | −3.065 | yes |
| Cl 6 | 0.71 | −155.138 | −152.074 | −3.064 | yes |
| Sr 27 | 1.45 | −66.115 | −62.963 | −3.152 | yes |
| Sr 28 | 1.45 | −66.075 | −62.963 | −3.112 | yes |
| Cl 7 | 2.20 | −155.081 | −152.074 | −3.007 | yes |
| Cl 8 | 2.20 | −155.022 | −152.069 | −2.953 | yes |
| Sr 29 | 3.61 | −65.606 | −62.634 | −2.973 |  |
| Sr 30 | 3.71 | −65.647 | −62.638 | −3.009 |  |
| Ge 13 | 4.46 | −36.765 | −33.662 | −3.103 |  |
| Sr 31 | 4.50 | −65.554 | −62.527 | −3.027 |  |
| Ge 14 | 4.53 | −36.791 | −33.663 | −3.129 |  |
| Sr 32 | 4.71 | −65.232 | −62.334 | −2.898 |  |
| Sr 33 | 6.38 | −65.417 | −62.334 | −3.084 |  |
| Sr 34 | 6.58 | −65.581 | −62.527 | −3.054 |  |
| Ge 16 | 6.60 | −36.686 | −33.662 | −3.025 |  |
| Ge 15 | 6.61 | −36.700 | −33.663 | −3.038 |  |
| Sr 36 | 7.52 | −65.956 | −62.634 | −3.322 |  |
| Sr 35 | 7.52 | −66.028 | −62.638 | −3.390 |  |

The 12 inner atoms' mean shift is −3.056 eV, with a scatter of 0.047 about a slope that, if it went on, would drop 0.02 eV from the middle to a side.

So the crystal's valence top lies at 4.240 + (−3.056) = 1.184 eV on the slab's zero. The ionisation energy is 3.573 − (1.184) = 2.389 eV, as the mean of 2.26 below and 2.52 above. The electron affinity is that less the gap, 2.389 − 0.403 = 1.986 eV.

To test the mesh, the slab's starting geometry is run on 3×3×1 and on 4×4×1. The cores' potentials and the planar averages, on each in turn:

```
 average (electrostatic) potential at core
       1-154.1230       2-154.1254       3-154.7784       4-154.7645       5-155.1028
       6-155.1070       7-155.0908       8-155.0378       9 -36.7430      10 -36.7454
      11 -36.7067      12 -36.7013      13 -36.7418      14 -36.7605      15 -36.6676
      16 -36.6536      17 -66.6732      18 -66.6689      19 -65.6399      20 -65.6484
      21 -65.6182      22 -65.3885      23 -65.3343      24 -65.5746      25 -65.6639
      26 -65.6582      27 -66.0899      28 -66.0471      29 -65.5655      30 -65.6011
      31 -65.5023      32 -65.1702      33 -65.4545      34 -65.5532      35 -66.0174
      36 -65.8782

−13.60 3.411; −12.10 3.424; −10.60 3.444; −9.10 3.420; −7.60 −0.799; −6.10 −6.351; −4.60 −2.947; −3.10 −2.120; −1.60 −3.768; −0.10 −0.801; 1.40 −3.362; 2.90 −0.449; 4.40 −4.466; 5.90 −1.194; 7.40 −3.422; 8.90 2.911; 10.40 3.636; 11.90 3.685; 13.40 3.681

 average (electrostatic) potential at core
       1-154.1344       2-154.1368       3-154.7958       4-154.7819       5-155.1197
       6-155.1241       7-155.1047       8-155.0527       9 -36.7625      10 -36.7649
      11 -36.7261      12 -36.7208      13 -36.7613      14 -36.7814      15 -36.6866
      16 -36.6701      17 -66.6920      18 -66.6878      19 -65.6563      20 -65.6646
      21 -65.6366      22 -65.4057      23 -65.3518      24 -65.5927      25 -65.6801
      26 -65.6744      27 -66.1087      28 -66.0673      29 -65.5802      30 -65.6136
      31 -65.5188      32 -65.1871      33 -65.4704      34 -65.5688      35 -66.0307
      36 -65.8937

−13.60 3.486; −12.10 3.487; −10.60 3.484; −9.10 3.430; −7.60 −0.811; −6.10 −6.367; −4.60 −2.962; −3.10 −2.134; −1.60 −3.782; −0.10 −0.816; 1.40 −3.375; 2.90 −0.461; 4.40 −4.479; 5.90 −1.208; 7.40 −3.434; 8.90 2.901; 10.40 3.619; 11.90 3.664; 13.40 3.662
```

The vacuum level less the inner cores' mean is 3.546 − (−90.676) = 94.222 eV on the first, and 3.574 − (−90.694) = 94.268 on the second.

At each point of the relaxation the driver returned the mean vacuum level and the held cores' mean potential, in eV.

| Point | Vacuum | Cores | Difference |
| --- | --- | --- | --- |
| 1 | 3.545 | −90.676 | 94.221 |
| 2 | 3.573 | −90.695 | 94.268 |

For both energies the error in eV is 0.047 for the inner cores' scatter, 0.020 for the field inside, 0.047 for the last step of the relaxation and 0.046 for the mesh, which combine as √(0.047² + 0.020² + 0.047² + 0.046²) = 0.083. The slab's highest filled level lies 0.01 eV above the crystal's valence top. Within the atoms' spheres it is 58% Ge p, 34% Sr d and 4% Sr p, with 50% on the 33% of the atoms that lie within 2.5 Å of the outermost. The slab's lowest empty level lies 0.15 eV below the crystal's conduction bottom. Within the atoms' spheres it is 30% Sr s, 23% Ge s and 20% Sr d, with 42% on the 33% of the atoms that lie within 2.5 Å of the outermost.

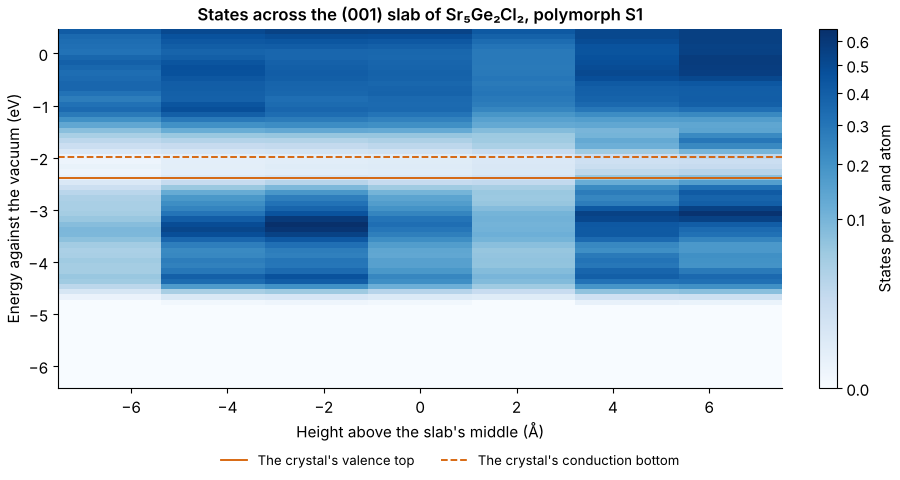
The density of states in slices across the (001) slab in r²SCAN+rVV10, counting only what lies within the atoms' spheres, with each atom shared between its two nearest slices. It comes from a 3×3×1 mesh with each level broadened by a Gaussian of 0.1 eV, so edges are blurred and a wide band can show false dips. The colour scale is stretched at its low end, so that faint states show.

These are the states per eV and atom near the edges, by slices of height in Å. Energies are in eV from the crystal's valence top.

| Energy | −7.5 to −5.4 | −5.4 to −3.2 | −3.2 to −1.1 | −1.1 to 1.1 | 1.1 to 3.2 | 3.2 to 5.4 | 5.4 to 7.5 |
| --- | --- | --- | --- | --- | --- | --- | --- |
| −2.39 | 0.000 | 0.000 | 0.000 | 0.000 | 0.000 | 0.001 | 0.001 |
| −2.19 | 0.007 | 0.046 | 0.055 | 0.032 | 0.019 | 0.070 | 0.076 |
| −1.99 | 0.054 | 0.342 | 0.403 | 0.210 | 0.086 | 0.313 | 0.320 |
| −1.79 | 0.048 | 0.291 | 0.347 | 0.181 | 0.084 | 0.369 | 0.283 |
| −1.59 | 0.053 | 0.273 | 0.301 | 0.155 | 0.070 | 0.309 | 0.200 |
| −1.39 | 0.043 | 0.227 | 0.274 | 0.138 | 0.063 | 0.211 | 0.180 |
| −1.19 | 0.072 | 0.365 | 0.428 | 0.212 | 0.101 | 0.345 | 0.245 |
| −0.99 | 0.092 | 0.523 | 0.616 | 0.298 | 0.105 | 0.421 | 0.347 |
| −0.79 | 0.062 | 0.405 | 0.589 | 0.304 | 0.107 | 0.517 | 0.546 |
| −0.59 | 0.045 | 0.247 | 0.368 | 0.198 | 0.082 | 0.424 | 0.545 |
| −0.39 | 0.041 | 0.183 | 0.269 | 0.143 | 0.058 | 0.239 | 0.374 |
| −0.19 | 0.015 | 0.060 | 0.091 | 0.054 | 0.045 | 0.223 | 0.319 |
| 0.01 | 0.001 | 0.005 | 0.008 | 0.007 | 0.011 | 0.060 | 0.075 |
| 0.21 | 0.001 | 0.002 | 0.003 | 0.004 | 0.006 | 0.016 | 0.020 |
| 0.41 | 0.001 | 0.002 | 0.003 | 0.003 | 0.005 | 0.015 | 0.025 |
| 0.61 | 0.015 | 0.020 | 0.021 | 0.027 | 0.042 | 0.113 | 0.229 |
| 0.81 | 0.045 | 0.060 | 0.063 | 0.063 | 0.057 | 0.100 | 0.225 |
| 1.01 | 0.132 | 0.203 | 0.217 | 0.207 | 0.128 | 0.133 | 0.138 |
| 1.21 | 0.285 | 0.394 | 0.332 | 0.305 | 0.187 | 0.215 | 0.231 |
| 1.41 | 0.318 | 0.445 | 0.342 | 0.347 | 0.273 | 0.351 | 0.389 |
| 1.61 | 0.313 | 0.393 | 0.359 | 0.379 | 0.300 | 0.389 | 0.400 |
| 1.81 | 0.363 | 0.407 | 0.372 | 0.360 | 0.285 | 0.422 | 0.433 |
| 2.01 | 0.334 | 0.467 | 0.406 | 0.382 | 0.290 | 0.508 | 0.564 |
| 2.21 | 0.390 | 0.444 | 0.386 | 0.367 | 0.289 | 0.476 | 0.576 |
| 2.41 | 0.314 | 0.371 | 0.362 | 0.359 | 0.288 | 0.448 | 0.556 |
| 2.61 | 0.334 | 0.429 | 0.441 | 0.429 | 0.337 | 0.492 | 0.559 |
| 2.81 | 0.412 | 0.509 | 0.546 | 0.541 | 0.427 | 0.514 | 0.558 |

### The (1 1 −1) face

The slab has 72 atoms in 2 repeats of the crystal, and as cut is 10.6 Å thick. No thicker one was run in DFT.

This is VASP's electrostatic energy of an electron, averaged over planes, on the slab's own zero. Each pair is a height above the slab's middle in Å and the energy in eV.

```
−12.50 2.862; −12.00 2.862; −11.50 2.862; −11.00 2.862; −10.50 2.862; −10.00 2.862; −9.50 2.862; −9.00 2.860; −8.50 2.855; −8.00 2.842; −7.50 2.811; −7.00 2.734; −6.50 2.545; −6.00 2.007; −5.50 0.346; −5.00 −2.995; −4.50 −5.582; −4.00 −5.470; −3.50 −3.707; −3.00 −1.900; −2.50 −1.784; −2.00 −3.082; −1.50 −4.943; −1.00 −5.574; −0.50 −3.965; 0.00 −2.751; 0.50 −3.955; 1.00 −5.571; 1.50 −4.950; 2.00 −3.090; 2.50 −1.787; 3.00 −1.895; 3.50 −3.698; 4.00 −5.466; 4.50 −5.588; 5.00 −3.010; 5.50 0.335; 6.00 2.003; 6.50 2.544; 7.00 2.734; 7.50 2.810; 8.00 2.842; 8.50 2.855; 9.00 2.860; 9.50 2.862; 10.00 2.862; 10.50 2.862; 11.00 2.862; 11.50 2.862; 12.00 2.862; 12.50 2.862
```

The vacuum level, read 1.5 Å from the cell's edge, is 2.862 eV. It changes by 0.000 eV over the next 0.7 Å inward.

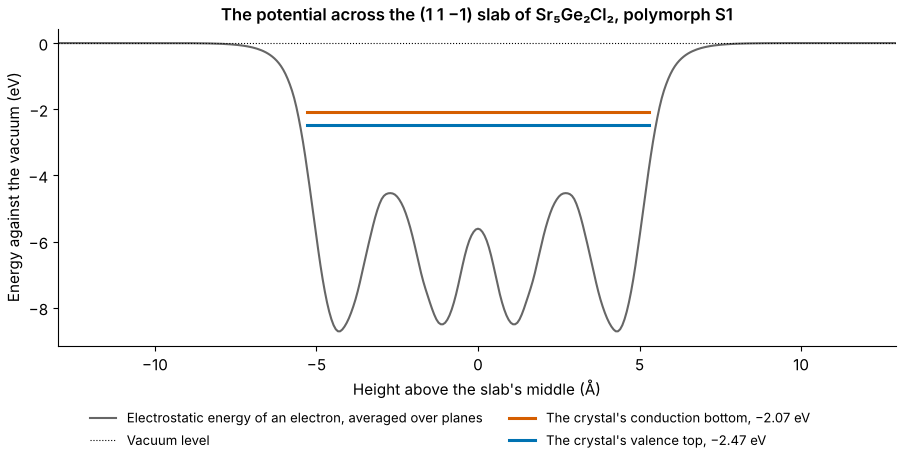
The potential across the (1 1 −1) slab in r²SCAN+rVV10, with the crystal's band edges placed on it.

VASP printed the potential at each atom's core, and the levels at the k-points of the slab's highest filled one and its lowest empty one:

```
 average (electrostatic) potential at core
       1-154.9327       2-155.2076       3-155.8585       4-155.1315       5-155.9607
       6-155.8062       7-155.8107       8-155.7271       9-155.7271      10-155.8107
      11-155.8062      12-155.9607      13-155.1314      14-155.8585      15-155.2077
      16-154.9327      17 -37.4186      18 -37.6150      19 -37.5564      20 -37.6126
      21 -37.7685      22 -37.4867      23 -37.6194      24 -37.7087      25 -37.7087
      26 -37.6194      27 -37.4867      28 -37.7685      29 -37.6126      30 -37.5564
      31 -37.6151      32 -37.4186      33 -67.2220      34 -67.2582      35 -66.8465
      36 -66.7291      37 -66.8283      38 -67.1185      39 -66.5623      40 -66.8555
      41 -66.9054      42 -66.9101      43 -66.8539      44 -66.7944      45 -66.5112
      46 -66.2612      47 -66.2785      48 -66.1050      49 -66.5252      50 -66.4439
      51 -66.5003      52 -66.5348      53 -66.5348      54 -66.5003      55 -66.4439
      56 -66.5252      57 -66.1050      58 -66.2785      59 -66.2612      60 -66.5112
      61 -66.7944      62 -66.8539      63 -66.9101      64 -66.9054      65 -66.8555
      66 -66.5623      67 -67.1185      68 -66.8283      69 -66.7292      70 -66.8465
      71 -67.2582      72 -67.2220

 k-point     4 :       0.5000    0.5000    0.0000
  band No.  band energies     occupation 
    366       0.1227      2.00000
    367       0.2035      1.99742
    368       0.2505      1.57465
    369       0.5674      0.00000
    370       0.6853      0.00000
    371       0.9140      0.00000

 k-point     1 :       0.0000    0.0000    0.0000
  band No.  band energies     occupation 
    366       0.0951      2.00000
    367       0.1536      2.00000
    368       0.1619      2.00000
    369       0.2827      0.47306
    370       0.7598      0.00000
    371       0.8510      0.00000
```

The potential at each atom's core, in eV, is compared with that at the same site of the crystal. The atoms marked as inner give the shift between the two zeros, and the others show how far the face's influence reaches.

| Atom | Height (Å) | In the slab | In the crystal | Shift | Inner |
| --- | --- | --- | --- | --- | --- |
| Sr 33 | −5.09 | −67.222 | −62.634 | −4.588 |  |
| Cl 1 | −5.05 | −154.933 | −152.074 | −2.859 |  |
| Cl 3 | −4.76 | −155.858 | −152.069 | −3.789 |  |
| Sr 34 | −4.76 | −67.258 | −62.638 | −4.620 |  |
| Cl 2 | −4.54 | −155.208 | −152.069 | −3.139 |  |
| Sr 35 | −4.44 | −66.847 | −62.527 | −4.319 |  |
| Sr 37 | −4.35 | −66.828 | −62.334 | −4.495 |  |
| Sr 36 | −4.19 | −66.729 | −62.634 | −4.095 |  |
| Cl 4 | −4.10 | −155.131 | −152.074 | −3.057 |  |
| Ge 17 | −3.97 | −37.419 | −33.662 | −3.757 |  |
| Ge 18 | −3.96 | −37.615 | −33.663 | −3.953 |  |
| Sr 38 | −3.93 | −67.118 | −62.334 | −4.785 |  |
| Sr 39 | −3.81 | −66.562 | −62.638 | −3.925 |  |
| Sr 40 | −3.77 | −66.856 | −62.527 | −4.328 |  |
| Ge 19 | −3.57 | −37.556 | −33.662 | −3.895 |  |
| Sr 42 | −3.49 | −66.910 | −62.963 | −3.947 |  |
| Sr 41 | −3.23 | −66.905 | −62.963 | −3.942 |  |
| Ge 20 | −3.21 | −37.613 | −33.663 | −3.950 |  |
| Sr 44 | −2.41 | −66.794 | −62.963 | −3.831 |  |
| Sr 43 | −2.30 | −66.854 | −62.963 | −3.891 |  |
| Ge 21 | −2.16 | −37.769 | −33.663 | −4.106 |  |
| Ge 22 | −1.95 | −37.487 | −33.662 | −3.825 | yes |
| Sr 45 | −1.78 | −66.511 | −62.527 | −3.984 | yes |
| Sr 46 | −1.62 | −66.261 | −62.638 | −3.623 | yes |
| Sr 47 | −1.61 | −66.278 | −62.334 | −3.945 | yes |
| Ge 23 | −1.52 | −37.619 | −33.663 | −3.957 | yes |
| Cl 5 | −1.42 | −155.961 | −152.074 | −3.887 | yes |
| Ge 24 | −1.34 | −37.709 | −33.662 | −4.047 | yes |
| Sr 48 | −1.14 | −66.105 | −62.334 | −3.771 | yes |
| Sr 49 | −1.07 | −66.525 | −62.634 | −3.891 | yes |
| Cl 6 | −0.97 | −155.806 | −152.069 | −3.737 | yes |
| Sr 50 | −0.96 | −66.444 | −62.527 | −3.917 | yes |
| Cl 7 | −0.91 | −155.811 | −152.069 | −3.742 | yes |
| Cl 8 | −0.45 | −155.727 | −152.074 | −3.653 | yes |
| Sr 51 | −0.38 | −66.500 | −62.638 | −3.863 | yes |
| Sr 52 | −0.17 | −66.535 | −62.634 | −3.901 | yes |
| Sr 53 | 0.17 | −66.535 | −62.634 | −3.901 | yes |
| Sr 54 | 0.38 | −66.500 | −62.638 | −3.863 | yes |
| Cl 9 | 0.45 | −155.727 | −152.074 | −3.653 | yes |
| Cl 10 | 0.91 | −155.811 | −152.069 | −3.742 | yes |
| Sr 55 | 0.96 | −66.444 | −62.527 | −3.917 | yes |
| Cl 11 | 0.97 | −155.806 | −152.069 | −3.737 | yes |
| Sr 56 | 1.07 | −66.525 | −62.634 | −3.891 | yes |
| Sr 57 | 1.14 | −66.105 | −62.334 | −3.771 | yes |
| Ge 25 | 1.34 | −37.709 | −33.662 | −4.047 | yes |
| Cl 12 | 1.42 | −155.961 | −152.074 | −3.887 | yes |
| Ge 26 | 1.52 | −37.619 | −33.663 | −3.957 | yes |
| Sr 58 | 1.61 | −66.278 | −62.334 | −3.945 | yes |
| Sr 59 | 1.62 | −66.261 | −62.638 | −3.623 | yes |
| Sr 60 | 1.78 | −66.511 | −62.527 | −3.984 | yes |
| Ge 27 | 1.95 | −37.487 | −33.662 | −3.825 | yes |
| Ge 28 | 2.16 | −37.769 | −33.663 | −4.106 |  |
| Sr 62 | 2.30 | −66.854 | −62.963 | −3.891 |  |
| Sr 61 | 2.41 | −66.794 | −62.963 | −3.831 |  |
| Ge 29 | 3.21 | −37.613 | −33.663 | −3.950 |  |
| Sr 64 | 3.23 | −66.905 | −62.963 | −3.942 |  |
| Sr 63 | 3.49 | −66.910 | −62.963 | −3.947 |  |
| Ge 30 | 3.57 | −37.556 | −33.662 | −3.895 |  |
| Sr 65 | 3.77 | −66.856 | −62.527 | −4.328 |  |
| Sr 66 | 3.81 | −66.562 | −62.638 | −3.925 |  |
| Sr 67 | 3.93 | −67.118 | −62.334 | −4.785 |  |
| Ge 31 | 3.96 | −37.615 | −33.663 | −3.953 |  |
| Ge 32 | 3.97 | −37.419 | −33.662 | −3.757 |  |
| Cl 13 | 4.10 | −155.131 | −152.074 | −3.057 |  |
| Sr 69 | 4.19 | −66.729 | −62.634 | −4.095 |  |
| Sr 68 | 4.35 | −66.828 | −62.334 | −4.495 |  |
| Sr 70 | 4.44 | −66.847 | −62.527 | −4.319 |  |
| Cl 15 | 4.54 | −155.208 | −152.069 | −3.139 |  |
| Sr 71 | 4.76 | −67.258 | −62.638 | −4.620 |  |
| Cl 14 | 4.76 | −155.858 | −152.069 | −3.789 |  |
| Cl 16 | 5.05 | −154.933 | −152.074 | −2.859 |  |
| Sr 72 | 5.09 | −67.222 | −62.634 | −4.588 |  |

The 30 inner atoms' mean shift is −3.850 eV, with a scatter of 0.118.

So the crystal's valence top lies at 4.240 + (−3.850) = 0.390 eV on the slab's zero. The ionisation energy is 2.862 − (0.390) = 2.472 eV. The electron affinity is that less the gap, 2.472 − 0.403 = 2.069 eV.

At each point of the relaxation the driver returned the mean vacuum level and the held cores' mean potential, in eV.

| Point | Vacuum | Cores | Difference |
| --- | --- | --- | --- |
| 1 | 2.859 | −84.500 | 87.359 |
| 2 | 2.862 | −84.485 | 87.347 |

For both energies the error in eV is 0.118 for the inner cores' scatter, 0.012 for the last step of the relaxation and 0.046 for the mesh, which combine as √(0.118² + 0.012² + 0.046²) = 0.127, with the mesh's taken from (001). The slab's highest filled level lies 0.14 eV below the crystal's valence top. Within the atoms' spheres it is 61% Ge p, 30% Sr d and 5% Sr p, with 55% on the 50% of the atoms that lie within 2.5 Å of the outermost. The slab's lowest empty level lies 0.51 eV below the crystal's conduction bottom. Within the atoms' spheres it is 30% Sr s, 28% Sr d and 16% Ge s, with 60% on the 50% of the atoms that lie within 2.5 Å of the outermost.

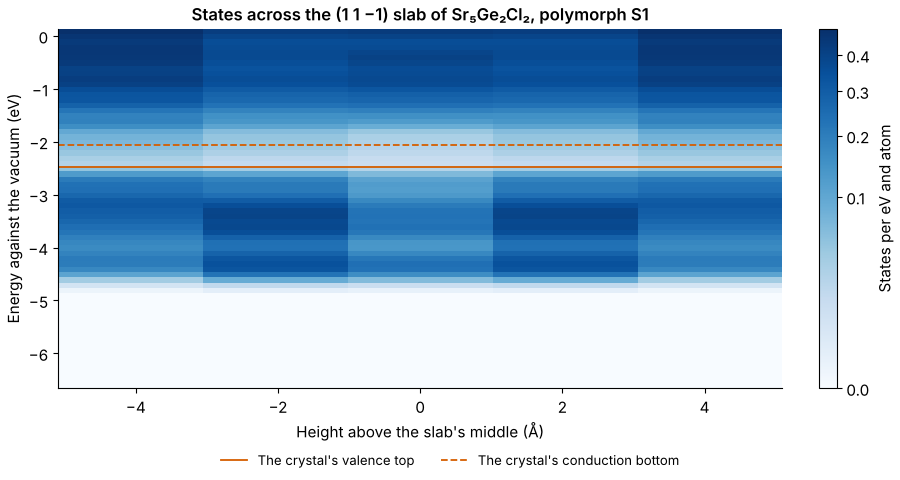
The density of states in slices across the (1 1 −1) slab in r²SCAN+rVV10, counting only what lies within the atoms' spheres, with each atom shared between its two nearest slices. It comes from a 2×2×1 mesh with each level broadened by a Gaussian of 0.1 eV, so edges are blurred and a wide band can show false dips. The colour scale is stretched at its low end, so that faint states show.

These are the states per eV and atom near the edges, by slices of height in Å, for the upper half of the slab. Energies are in eV from the crystal's valence top.

| Energy | −1.0 to 1.0 | 1.0 to 3.1 | 3.1 to 5.1 |
| --- | --- | --- | --- |
| −2.34 | 0.001 | 0.001 | 0.000 |
| −2.14 | 0.063 | 0.092 | 0.038 |
| −1.94 | 0.230 | 0.329 | 0.173 |
| −1.74 | 0.216 | 0.325 | 0.207 |
| −1.54 | 0.137 | 0.235 | 0.165 |
| −1.34 | 0.170 | 0.287 | 0.195 |
| −1.14 | 0.233 | 0.380 | 0.245 |
| −0.94 | 0.231 | 0.398 | 0.290 |
| −0.74 | 0.209 | 0.358 | 0.318 |
| −0.54 | 0.131 | 0.240 | 0.266 |
| −0.34 | 0.124 | 0.212 | 0.234 |
| −0.14 | 0.066 | 0.105 | 0.126 |
| 0.06 | 0.012 | 0.017 | 0.027 |
| 0.26 | 0.019 | 0.031 | 0.046 |
| 0.46 | 0.028 | 0.045 | 0.069 |
| 0.66 | 0.045 | 0.060 | 0.096 |
| 0.86 | 0.127 | 0.139 | 0.192 |
| 1.06 | 0.195 | 0.185 | 0.223 |
| 1.26 | 0.272 | 0.262 | 0.324 |
| 1.46 | 0.328 | 0.308 | 0.362 |
| 1.66 | 0.375 | 0.361 | 0.421 |
| 1.86 | 0.365 | 0.337 | 0.407 |
| 2.06 | 0.405 | 0.371 | 0.447 |
| 2.26 | 0.369 | 0.368 | 0.450 |
| 2.46 | 0.401 | 0.392 | 0.460 |

### The (111) face

The slab has 72 atoms in 2 repeats of the crystal, and as cut is 10.6 Å thick. No thicker one was run in DFT.

This is VASP's electrostatic energy of an electron, averaged over planes, on the slab's own zero. Each pair is a height above the slab's middle in Å and the energy in eV.

```
−12.51 2.849; −12.01 2.849; −11.51 2.849; −11.01 2.849; −10.51 2.850; −10.01 2.850; −9.51 2.850; −9.01 2.849; −8.51 2.845; −8.01 2.833; −7.51 2.804; −7.01 2.731; −6.51 2.547; −6.01 2.023; −5.51 0.403; −5.01 −2.917; −4.51 −5.551; −4.01 −5.483; −3.51 −3.735; −3.01 −1.921; −2.51 −1.773; −2.01 −3.030; −1.51 −4.895; −1.01 −5.596; −0.51 −4.011; −0.01 −2.736; 0.49 −3.942; 0.99 −5.576; 1.49 −4.941; 1.99 −3.091; 2.49 −1.792; 2.99 −1.887; 3.49 −3.669; 3.99 −5.449; 4.49 −5.593; 4.99 −3.025; 5.49 0.325; 5.99 1.995; 6.49 2.537; 6.99 2.727; 7.49 2.803; 7.99 2.833; 8.49 2.845; 8.99 2.849; 9.49 2.850; 9.99 2.850; 10.49 2.850; 10.99 2.849; 11.49 2.849; 11.99 2.849; 12.49 2.849
```

The vacuum level, read 1.5 Å from the cell's edge, is 2.849 eV. It changes by 0.001 eV over the next 0.7 Å inward.

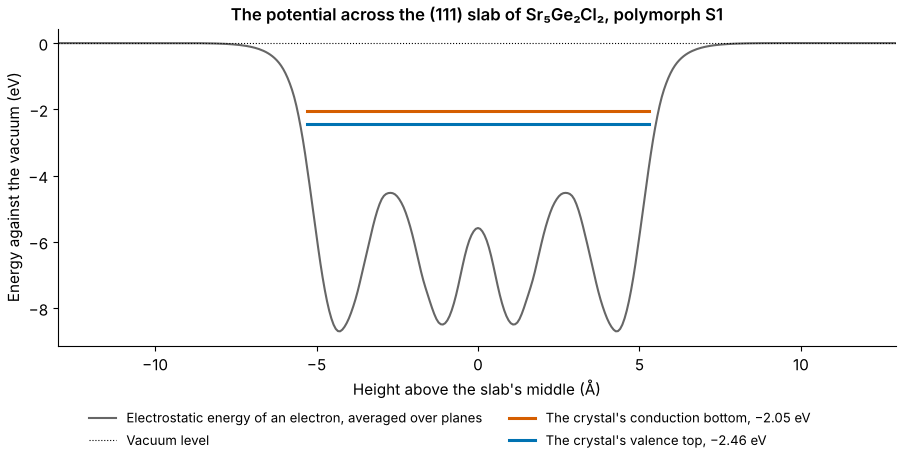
The potential across the (111) slab in r²SCAN+rVV10, with the crystal's band edges placed on it.

VASP printed the potential at each atom's core, and the levels at the k-points of the slab's highest filled one and its lowest empty one:

```
 average (electrostatic) potential at core
       1-154.9319       2-155.2084       3-155.8510       4-155.1185       5-155.9530
       6-155.8069       7-155.8104       8-155.7199       9-155.7200      10-155.8105
      11-155.8070      12-155.9528      13-155.1185      14-155.8511      15-155.2083
      16-154.9319      17 -37.4156      18 -37.6110      19 -37.5518      20 -37.6103
      21 -37.7632      22 -37.4851      23 -37.6150      24 -37.7053      25 -37.7051
      26 -37.6150      27 -37.4851      28 -37.7632      29 -37.6104      30 -37.5517
      31 -37.6109      32 -37.4155      33 -67.2243      34 -67.2614      35 -66.8422
      36 -66.7197      37 -66.8383      38 -67.1196      39 -66.5440      40 -66.8635
      41 -66.9184      42 -66.8985      43 -66.7916      44 -66.8493      45 -66.5049
      46 -66.2549      47 -66.2751      48 -66.0993      49 -66.5265      50 -66.4412
      51 -66.4929      52 -66.5374      53 -66.5375      54 -66.4930      55 -66.4410
      56 -66.5264      57 -66.0991      58 -66.2751      59 -66.2548      60 -66.5051
      61 -66.8493      62 -66.7917      63 -66.8985      64 -66.9185      65 -66.8636
      66 -66.5440      67 -67.1195      68 -66.8382      69 -66.7196      70 -66.8422
      71 -67.2615      72 -67.2243

 k-point     4 :       0.5000    0.5000    0.0000
  band No.  band energies     occupation 
    366       0.1203      2.00000
    367       0.2056      1.99837
    368       0.2531      1.63732
    369       0.5788      0.00000
    370       0.6974      0.00000
    371       0.9195      0.00000

 k-point     1 :       0.0000    0.0000    0.0000
  band No.  band energies     occupation 
    366       0.0990      2.00000
    367       0.1546      2.00000
    368       0.1600      2.00000
    369       0.2904      0.39795
    370       0.7714      0.00000
    371       0.8567      0.00000
```

The potential at each atom's core, in eV, is compared with that at the same site of the crystal. The atoms marked as inner give the shift between the two zeros, and the others show how far the face's influence reaches.

| Atom | Height (Å) | In the slab | In the crystal | Shift | Inner |
| --- | --- | --- | --- | --- | --- |
| Sr 33 | −5.10 | −67.224 | −62.638 | −4.587 |  |
| Cl 1 | −5.04 | −154.932 | −152.069 | −2.863 |  |
| Cl 3 | −4.77 | −155.851 | −152.074 | −3.777 |  |
| Sr 34 | −4.75 | −67.261 | −62.634 | −4.628 |  |
| Cl 2 | −4.53 | −155.208 | −152.074 | −3.134 |  |
| Sr 35 | −4.44 | −66.842 | −62.527 | −4.315 |  |
| Sr 37 | −4.37 | −66.838 | −62.334 | −4.505 |  |
| Sr 36 | −4.17 | −66.720 | −62.638 | −4.082 |  |
| Cl 4 | −4.11 | −155.119 | −152.069 | −3.049 |  |
| Ge 18 | −3.96 | −37.611 | −33.662 | −3.949 |  |
| Ge 17 | −3.96 | −37.416 | −33.663 | −3.753 |  |
| Sr 38 | −3.93 | −67.120 | −62.334 | −4.786 |  |
| Sr 39 | −3.80 | −66.544 | −62.634 | −3.910 |  |
| Sr 40 | −3.77 | −66.864 | −62.527 | −4.336 |  |
| Ge 19 | −3.57 | −37.552 | −33.663 | −3.889 |  |
| Sr 41 | −3.50 | −66.918 | −62.963 | −3.955 |  |
| Sr 42 | −3.22 | −66.898 | −62.963 | −3.935 |  |
| Ge 20 | −3.22 | −37.610 | −33.662 | −3.949 |  |
| Sr 43 | −2.41 | −66.792 | −62.963 | −3.828 |  |
| Sr 44 | −2.30 | −66.849 | −62.963 | −3.886 |  |
| Ge 21 | −2.15 | −37.763 | −33.662 | −4.102 |  |
| Ge 22 | −1.94 | −37.485 | −33.663 | −3.823 | yes |
| Sr 45 | −1.78 | −66.505 | −62.527 | −3.978 | yes |
| Sr 46 | −1.63 | −66.255 | −62.634 | −3.621 | yes |
| Sr 47 | −1.60 | −66.275 | −62.334 | −3.941 | yes |
| Ge 23 | −1.52 | −37.615 | −33.662 | −3.953 | yes |
| Cl 5 | −1.41 | −155.953 | −152.069 | −3.884 | yes |
| Ge 24 | −1.34 | −37.705 | −33.663 | −4.043 | yes |
| Sr 48 | −1.12 | −66.099 | −62.334 | −3.766 | yes |
| Sr 49 | −1.08 | −66.526 | −62.638 | −3.889 | yes |
| Cl 6 | −0.95 | −155.807 | −152.074 | −3.733 | yes |
| Sr 50 | −0.95 | −66.441 | −62.527 | −3.914 | yes |
| Cl 7 | −0.92 | −155.810 | −152.074 | −3.736 | yes |
| Cl 8 | −0.46 | −155.720 | −152.069 | −3.651 | yes |
| Sr 51 | −0.39 | −66.493 | −62.634 | −3.859 | yes |
| Sr 52 | −0.16 | −66.537 | −62.638 | −3.900 | yes |
| Sr 53 | 0.16 | −66.537 | −62.638 | −3.900 | yes |
| Sr 54 | 0.39 | −66.493 | −62.634 | −3.859 | yes |
| Cl 9 | 0.46 | −155.720 | −152.069 | −3.651 | yes |
| Cl 10 | 0.92 | −155.810 | −152.074 | −3.736 | yes |
| Sr 55 | 0.95 | −66.441 | −62.527 | −3.914 | yes |
| Cl 11 | 0.95 | −155.807 | −152.074 | −3.733 | yes |
| Sr 56 | 1.08 | −66.526 | −62.638 | −3.889 | yes |
| Sr 57 | 1.12 | −66.099 | −62.334 | −3.765 | yes |
| Ge 25 | 1.34 | −37.705 | −33.663 | −4.043 | yes |
| Cl 12 | 1.41 | −155.953 | −152.069 | −3.884 | yes |
| Ge 26 | 1.52 | −37.615 | −33.662 | −3.953 | yes |
| Sr 58 | 1.60 | −66.275 | −62.334 | −3.941 | yes |
| Sr 59 | 1.63 | −66.255 | −62.634 | −3.621 | yes |
| Sr 60 | 1.78 | −66.505 | −62.527 | −3.978 | yes |
| Ge 27 | 1.94 | −37.485 | −33.663 | −3.823 | yes |
| Ge 28 | 2.15 | −37.763 | −33.662 | −4.102 |  |
| Sr 61 | 2.30 | −66.849 | −62.963 | −3.886 |  |
| Sr 62 | 2.41 | −66.792 | −62.963 | −3.828 |  |
| Ge 29 | 3.22 | −37.610 | −33.662 | −3.949 |  |
| Sr 63 | 3.22 | −66.898 | −62.963 | −3.935 |  |
| Sr 64 | 3.50 | −66.918 | −62.963 | −3.955 |  |
| Ge 30 | 3.57 | −37.552 | −33.663 | −3.889 |  |
| Sr 65 | 3.77 | −66.864 | −62.527 | −4.337 |  |
| Sr 66 | 3.80 | −66.544 | −62.634 | −3.910 |  |
| Sr 67 | 3.93 | −67.120 | −62.334 | −4.786 |  |
| Ge 32 | 3.96 | −37.416 | −33.663 | −3.753 |  |
| Ge 31 | 3.96 | −37.611 | −33.662 | −3.949 |  |
| Cl 13 | 4.11 | −155.119 | −152.069 | −3.049 |  |
| Sr 69 | 4.17 | −66.720 | −62.638 | −4.082 |  |
| Sr 68 | 4.37 | −66.838 | −62.334 | −4.505 |  |
| Sr 70 | 4.44 | −66.842 | −62.527 | −4.315 |  |
| Cl 15 | 4.53 | −155.208 | −152.074 | −3.134 |  |
| Sr 71 | 4.75 | −67.261 | −62.634 | −4.628 |  |
| Cl 14 | 4.77 | −155.851 | −152.074 | −3.777 |  |
| Cl 16 | 5.04 | −154.932 | −152.069 | −2.863 |  |
| Sr 72 | 5.10 | −67.224 | −62.638 | −4.587 |  |

The 30 inner atoms' mean shift is −3.846 eV, with a scatter of 0.118.

So the crystal's valence top lies at 4.240 + (−3.846) = 0.394 eV on the slab's zero. The ionisation energy is 2.849 − (0.394) = 2.455 eV. The electron affinity is that less the gap, 2.455 − 0.403 = 2.052 eV.

At each point of the relaxation the driver returned the mean vacuum level and the held cores' mean potential, in eV.

| Point | Vacuum | Cores | Difference |
| --- | --- | --- | --- |
| 1 | 2.851 | −84.498 | 87.349 |
| 2 | 2.849 | −84.482 | 87.331 |

For both energies the error in eV is 0.118 for the inner cores' scatter, 0.018 for the last step of the relaxation and 0.046 for the mesh, which combine as √(0.118² + 0.018² + 0.046²) = 0.128, with the mesh's taken from (001). The slab's highest filled level lies 0.14 eV below the crystal's valence top. Within the atoms' spheres it is 61% Ge p, 30% Sr d and 5% Sr p, with 56% on the 50% of the atoms that lie within 2.5 Å of the outermost. The slab's lowest empty level lies 0.51 eV below the crystal's conduction bottom. Within the atoms' spheres it is 30% Sr s, 28% Sr d and 16% Ge s, with 60% on the 50% of the atoms that lie within 2.5 Å of the outermost.

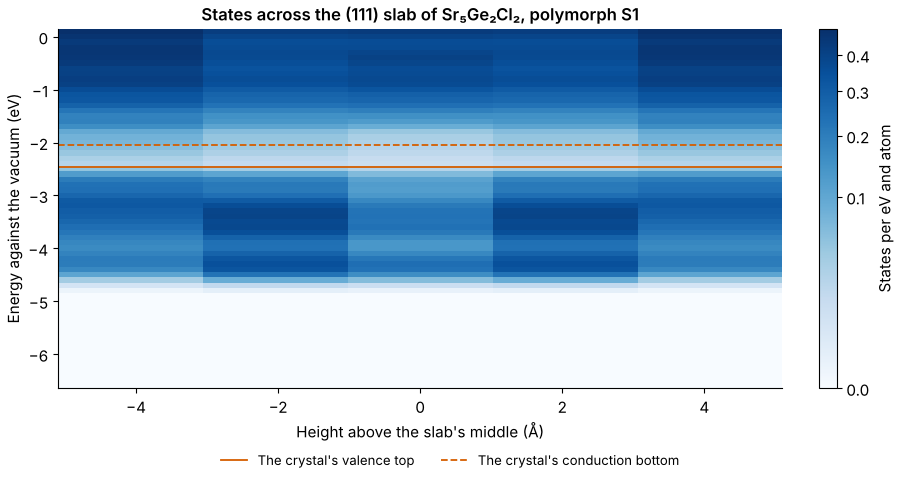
The density of states in slices across the (111) slab in r²SCAN+rVV10, counting only what lies within the atoms' spheres, with each atom shared between its two nearest slices. It comes from a 2×2×1 mesh with each level broadened by a Gaussian of 0.1 eV, so edges are blurred and a wide band can show false dips. The colour scale is stretched at its low end, so that faint states show.

These are the states per eV and atom near the edges, by slices of height in Å, for the upper half of the slab. Energies are in eV from the crystal's valence top.

| Energy | −1.0 to 1.0 | 1.0 to 3.1 | 3.1 to 5.1 |
| --- | --- | --- | --- |
| −2.34 | 0.001 | 0.001 | 0.000 |
| −2.14 | 0.062 | 0.090 | 0.037 |
| −1.94 | 0.230 | 0.328 | 0.172 |
| −1.74 | 0.217 | 0.326 | 0.208 |
| −1.54 | 0.136 | 0.234 | 0.165 |
| −1.34 | 0.168 | 0.284 | 0.194 |
| −1.14 | 0.233 | 0.381 | 0.245 |
| −0.94 | 0.230 | 0.398 | 0.288 |
| −0.74 | 0.210 | 0.361 | 0.319 |
| −0.54 | 0.133 | 0.242 | 0.268 |
| −0.34 | 0.124 | 0.213 | 0.235 |
| −0.14 | 0.065 | 0.104 | 0.125 |
| 0.06 | 0.012 | 0.016 | 0.026 |
| 0.26 | 0.019 | 0.030 | 0.045 |
| 0.46 | 0.029 | 0.046 | 0.070 |
| 0.66 | 0.045 | 0.060 | 0.096 |
| 0.86 | 0.126 | 0.139 | 0.191 |
| 1.06 | 0.195 | 0.186 | 0.223 |
| 1.26 | 0.271 | 0.261 | 0.323 |
| 1.46 | 0.328 | 0.309 | 0.362 |
| 1.66 | 0.375 | 0.361 | 0.420 |
| 1.86 | 0.364 | 0.336 | 0.406 |
| 2.06 | 0.406 | 0.372 | 0.451 |
| 2.26 | 0.370 | 0.369 | 0.453 |
| 2.46 | 0.403 | 0.394 | 0.463 |

### The hybrid's correction

A semilocal functional usually puts a crystal's filled levels too high and its gap too narrow. The effect of the hybrid HSE06 is found on a thin slab of 36 atoms cut on (100) and relaxed in PET-MAD, and on the crystal. Each is run in both functionals at one geometry, cutoff (500 eV) and mesh, so that those errors cancel. The slab gives the move of the valence top against the vacuum, and the crystal the change of the gap.

The thin slab in r²SCAN+rVV10, with its cycles, its levels at the two edges and its planar average:

```
       N       E                     dE             d eps       ncg     rms          rms(c)
DAV:   1    -0.584016482910E+03   -0.58402E+03   -0.12445E+01  1035   0.945E+00    0.517E+01
DAV:   2    -0.583955987071E+03    0.60496E-01   -0.59780E-01  1530   0.284E+00    0.443E+01
DAV:   3    -0.584123880383E+03   -0.16789E+00   -0.33406E+00  1140   0.446E+00    0.267E+01
DAV:   4    -0.583885406193E+03    0.23847E+00   -0.92911E-01  1230   0.333E+00    0.500E+00
DAV:   5    -0.583887275884E+03   -0.18697E-02   -0.64795E-02  1245   0.657E-01    0.117E+00
DAV:   6    -0.583886311906E+03    0.96398E-03   -0.37493E-02  1230   0.490E-01    0.653E-01
DAV:   7    -0.583887245839E+03   -0.93393E-03   -0.61683E-03  1380   0.189E-01    0.196E-01
DAV:   8    -0.583887123565E+03    0.12227E-03   -0.18523E-03  1245   0.169E-01    0.105E-01
DAV:   9    -0.583887787729E+03   -0.66416E-03   -0.40128E-04   960   0.524E-02    0.173E-01
DAV:  10    -0.583888443815E+03   -0.65609E-03   -0.28071E-04   990   0.512E-02    0.163E-01
DAV:  11    -0.583889153645E+03   -0.70983E-03   -0.39876E-04   885   0.289E-02    0.427E-02
DAV:  12    -0.583889670105E+03   -0.51646E-03   -0.26031E-04   825   0.313E-02    0.656E-02
DAV:  13    -0.583890163279E+03   -0.49317E-03   -0.58737E-04   840   0.319E-02    0.727E-02
DAV:  14    -0.583890414954E+03   -0.25167E-03   -0.28960E-04   975   0.345E-02    0.123E-02
DAV:  15    -0.583890451779E+03   -0.36826E-04   -0.13463E-04   765   0.174E-02    0.125E-02
DAV:  16    -0.583890552373E+03   -0.10059E-03   -0.39669E-05   795   0.149E-02    0.552E-03
DAV:  17    -0.583890607179E+03   -0.54806E-04   -0.15624E-04   735   0.180E-02    0.111E-02
DAV:  18    -0.583890659074E+03   -0.51895E-04   -0.87949E-06   765   0.146E-02    0.219E-02
DAV:  19    -0.583890729588E+03   -0.70514E-04   -0.20332E-05   690   0.108E-02    0.672E-03
DAV:  20    -0.583890782746E+03   -0.53158E-04   -0.47957E-06   720   0.787E-03    0.969E-03
DAV:  21    -0.583890832662E+03   -0.49916E-04   -0.60233E-06   660   0.643E-03    0.606E-03
DAV:  22    -0.583890880957E+03   -0.48295E-04   -0.85372E-06   675   0.715E-03    0.361E-03
DAV:  23    -0.583890901420E+03   -0.20463E-04   -0.35053E-06   720   0.563E-03    0.612E-03
DAV:  24    -0.583890924990E+03   -0.23570E-04   -0.35943E-06   645   0.526E-03    0.327E-03
DAV:  25    -0.583890934567E+03   -0.95770E-05   -0.16099E-06   735   0.499E-03
   1 F= -.58389093E+03 E0= -.58389093E+03  d E =-.386145E-06

 k-point     1 :       0.0000    0.0000    0.0000
  band No.  band energies     occupation 
    182      -0.3467      2.00000
    183      -0.2759      2.00000
    184      -0.1488      2.00000
    185       0.0473      0.00000
    186       0.6473      0.00000
    187       0.7433      0.00000

−10.98 2.042; −10.48 2.042; −9.98 2.042; −9.48 2.042; −8.98 2.042; −8.48 2.042; −7.98 2.041; −7.48 2.039; −6.98 2.033; −6.48 2.018; −5.98 1.986; −5.48 1.912; −4.98 1.746; −4.48 1.312; −3.98 0.313; −3.48 −0.621; −2.98 −2.308; −2.48 −6.344; −1.98 −7.610; −1.48 −5.284; −0.98 −3.142; −0.48 −2.216; 0.02 −2.462; 0.52 −2.200; 1.02 −3.352; 1.52 −5.497; 2.02 −7.759; 2.52 −5.936; 3.02 −2.036; 3.52 −0.540; 4.02 0.411; 4.52 1.377; 5.02 1.768; 5.52 1.921; 6.02 1.990; 6.52 2.020; 7.02 2.033; 7.52 2.039; 8.02 2.041; 8.52 2.042; 9.02 2.042; 9.52 2.042; 10.02 2.042; 10.52 2.042; 11.02 2.042
```

The crystal in r²SCAN+rVV10:

```
       N       E                     dE             d eps       ncg     rms          rms(c)
DAV:   1    -0.594862708092E+03   -0.59486E+03   -0.10694E+01  1800   0.115E+01    0.533E+01
DAV:   2    -0.594775274137E+03    0.87434E-01   -0.62586E-01  2655   0.385E+00    0.298E+01
DAV:   3    -0.594777506204E+03   -0.22321E-02   -0.40433E-01  2340   0.188E+00    0.185E+00
DAV:   4    -0.594768052840E+03    0.94534E-02   -0.10168E-01  2520   0.136E+00    0.264E+00
DAV:   5    -0.594769310419E+03   -0.12576E-02   -0.10537E-02  2805   0.247E-01    0.649E-01
DAV:   6    -0.594769076794E+03    0.23362E-03   -0.11309E-03  2235   0.154E-01    0.174E-01
DAV:   7    -0.594769028395E+03    0.48399E-04   -0.13021E-04  2160   0.411E-02    0.101E-01
DAV:   8    -0.594769012425E+03    0.15970E-04   -0.56902E-06  1305   0.110E-02    0.379E-02
DAV:   9    -0.594769012789E+03   -0.36388E-06   -0.35767E-06  1215   0.100E-02
   1 F= -.59476901E+03 E0= -.59476901E+03  d E =-.318714E-20

 k-point     1 :       0.0000    0.0000    0.0000
  band No.  band energies     occupation 
    182       3.9922      2.00000
    183       4.0204      2.00000
    184       4.2435      2.00000
    185       4.6442      0.00000
    186       4.9095      0.00000
    187       5.0315      0.00000
```

The thin slab in HSE06, with its cycles, its levels at the two edges and its planar average:

```
       N       E                     dE             d eps       ncg     rms          rms(c)
DAV:   1    -0.237424299500E+03   -0.23742E+03   -0.19427E-02  1080   0.323E-01    0.653E-01
DAV:   2    -0.237423640680E+03    0.65882E-03   -0.26725E-03  1185   0.165E-01    0.436E-01
DAV:   3    -0.237421990389E+03    0.16503E-02   -0.93451E-03  1140   0.236E-01    0.385E-01
DAV:   4    -0.237422360673E+03   -0.37028E-03   -0.13375E-03  1215   0.157E-01    0.143E-01
DAV:   5    -0.237422396105E+03   -0.35432E-04   -0.83248E-05  1035   0.182E-02    0.842E-02
DAV:   6    -0.237422318563E+03    0.77542E-04   -0.46125E-04  1095   0.534E-02    0.257E-01
DAV:   7    -0.237422401417E+03   -0.82854E-04   -0.27412E-04  1155   0.241E-02    0.378E-01
DAV:   8    -0.237422318575E+03    0.82842E-04   -0.12869E-04  1110   0.367E-02    0.191E-01
DAV:   9    -0.237422385536E+03   -0.66961E-04   -0.63813E-04  1155   0.507E-02    0.144E-01
DAV:  10    -0.237422312257E+03    0.73279E-04   -0.19032E-04  1110   0.440E-02    0.857E-02
DAV:  11    -0.237422746357E+03   -0.43410E-03   -0.21131E-03  1140   0.912E-02    0.578E-01
DAV:  12    -0.237422645256E+03    0.10110E-03   -0.24757E-04  1230   0.437E-02    0.445E-01
DAV:  13    -0.237422425138E+03    0.22012E-03   -0.13957E-04  1125   0.280E-02    0.285E-01
DAV:  14    -0.237422338527E+03    0.86611E-04   -0.22760E-04  1170   0.243E-02    0.159E-01
DAV:  15    -0.237422323486E+03    0.15041E-04   -0.18256E-04   960   0.210E-02    0.722E-02
DAV:  16    -0.237422358317E+03   -0.34831E-04   -0.21062E-04  1050   0.247E-02    0.374E-02
DAV:  17    -0.237422383648E+03   -0.25331E-04   -0.52348E-05   930   0.106E-02    0.714E-02
DAV:  18    -0.237422382802E+03    0.84599E-06   -0.65345E-06   810   0.729E-03
   1 F= -.23742238E+03 E0= -.23742238E+03  d E =-.210215E-15

 k-point     1 :       0.0000    0.0000    0.0000
  band No.  band energies     occupation 
    182      -0.4592      2.00000
    183      -0.3681      2.00000
    184      -0.2218      2.00000
    185       0.1337      0.00000
    186       0.7490      0.00000
    187       0.8077      0.00000

−10.98 2.002; −10.48 2.002; −9.98 2.002; −9.48 2.002; −8.98 2.002; −8.48 2.002; −7.98 2.001; −7.48 1.999; −6.98 1.994; −6.48 1.981; −5.98 1.953; −5.48 1.886; −4.98 1.732; −4.48 1.315; −3.98 0.337; −3.48 −0.574; −2.98 −2.244; −2.48 −6.276; −1.98 −7.544; −1.48 −5.224; −0.98 −3.085; −0.48 −2.147; 0.02 −2.387; 0.52 −2.133; 1.02 −3.295; 1.52 −5.436; 2.02 −7.692; 2.52 −5.868; 3.02 −1.973; 3.52 −0.495; 4.02 0.434; 4.52 1.378; 5.02 1.752; 5.52 1.895; 6.02 1.956; 6.52 1.983; 7.02 1.994; 7.52 1.999; 8.02 2.001; 8.52 2.002; 9.02 2.002; 9.52 2.002; 10.02 2.002; 10.52 2.002; 11.02 2.002
```

The crystal in HSE06:

```
       N       E                     dE             d eps       ncg     rms          rms(c)
DAV:   1    -0.245651657378E+03   -0.24565E+03   -0.78876E+00  2220   0.115E+01    0.122E+01
DAV:   2    -0.245708286186E+03   -0.56629E-01   -0.67924E-01  2780   0.290E+00    0.522E+00
DAV:   3    -0.245638578946E+03    0.69707E-01   -0.20248E-01  2520   0.200E+00    0.204E+00
DAV:   4    -0.245634263304E+03    0.43156E-02   -0.55235E-02  2260   0.682E-01    0.182E+00
DAV:   5    -0.245635551083E+03   -0.12878E-02   -0.21688E-02  2540   0.686E-01    0.628E-01
DAV:   6    -0.245633925126E+03    0.16260E-02   -0.49491E-03  2560   0.365E-01    0.423E-01
DAV:   7    -0.245633851701E+03    0.73424E-04   -0.11002E-03  2320   0.142E-01    0.361E-01
DAV:   8    -0.245633802894E+03    0.48807E-04   -0.13423E-04  2500   0.332E-02    0.302E-01
DAV:   9    -0.245633850155E+03   -0.47261E-04   -0.77120E-04  1960   0.663E-02    0.942E-02
DAV:  10    -0.245633802166E+03    0.47990E-04   -0.99551E-05  1940   0.461E-02    0.395E-02
DAV:  11    -0.245633793258E+03    0.89071E-05   -0.17703E-05  1560   0.122E-02    0.481E-02
DAV:  12    -0.245633794351E+03   -0.10924E-05   -0.23857E-06  1120   0.975E-03
   1 F= -.24563379E+03 E0= -.24563379E+03  d E =-.543527E-20

 k-point     1 :       0.0000    0.0000    0.0000
  band No.  band energies     occupation 
    182       3.8647      2.00000
    183       3.8847      2.00000
    184       4.1547      2.00000
    185       4.6916      0.00000
    186       5.0644      0.00000
    187       5.1784      0.00000
```

| eV | r²SCAN+rVV10 | HSE06 |
| --- | --- | --- |
| Slab (2×1×1): vacuum level | 2.042 | 2.002 |
| Slab: highest filled level | −0.149 | −0.222 |
| Slab: their difference | 2.191 | 2.224 |
| Crystal (3×2×1): highest filled level | 4.244 | 4.155 |
| Crystal: lowest empty level | 4.644 | 4.692 |
| Crystal: gap on that mesh | 0.400 | 0.537 |

HSE06 changes the ionisation energy by 2.224 − 2.191 = +0.033 eV, and the gap by +0.137 eV, to 0.54. The electron affinity therefore changes by −0.104 eV. These changes are applied to every face, which assumes that the thin slab's levels respond as the crystal's do. As a test, the thin slab's own gap goes from 0.196 to 0.356 eV, a change that differs from the crystal's by 0.023 eV. That is taken as the error of the shift, though it tests the gap and not the valence top alone.

### The alignment

| Face | Ionisation energy, r²SCAN+rVV10 (eV) | Electron affinity (eV) | Ionisation energy, shifted by HSE06 (eV) | Electron affinity (eV) |
| --- | --- | --- | --- | --- |
| (001) | 2.39 | 1.99 | 2.42 | 1.88 |
| (1 1 −1) | 2.47 | 2.07 | 2.50 | 1.97 |
| (111) | 2.46 | 2.05 | 2.49 | 1.95 |

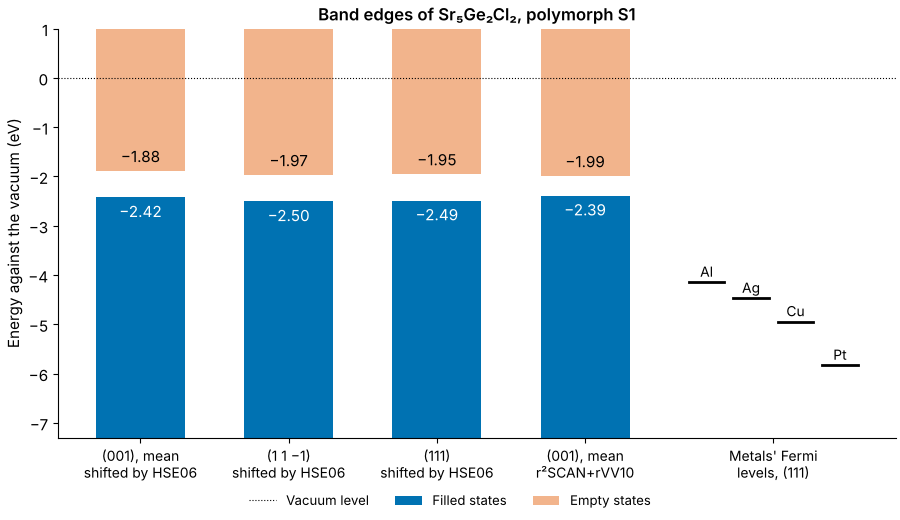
The band edges against the vacuum, face by face, beside the Fermi levels of metals as calculated in r²SCAN+rVV10. A mean is that of a slab's two unlike sides.

In r²SCAN+rVV10 the (001) slab has an empty level 0.15 eV below the conduction bottom, with 42% of it on the outer 33% of the atoms.

By the Schottky–Mott rule a metal of work function Φ has a barrier of Φ less the affinity for electrons, and of the ionisation energy less Φ for holes. A negative barrier means that carriers spill in. Real interfaces have states of their own, which draw the barriers toward a common value. The metals' work functions come from (111) slabs, calculated in r²SCAN+rVV10 by the same method. For each, the Fermi level and the planar average were:

```
Al, 9 layers, 20×20×1 mesh

 E-fermi :   4.0038     XC(G=0):  -7.6679     alpha+bet : -9.9940

−14.64 8.146; −13.14 8.146; −11.64 8.032; −10.14 3.371; −8.64 −3.695; −7.14 −11.490; −5.64 3.044; −4.14 −6.661; −2.64 −9.401; −1.14 3.188; 0.36 −9.142; 1.86 −6.858; 3.36 3.047; 4.86 −11.383; 6.36 −4.547; 7.86 2.814; 9.36 −13.411; 10.86 7.278; 12.36 8.130; 13.86 8.147; 15.36 8.145
```

So Al has 8.146 − (4.004) = 4.14 eV.

```
Ag, 9 layers, 20×20×1 mesh

 E-fermi :   3.0705     XC(G=0):  -8.9833     alpha+bet : -6.3007

−15.12 7.538; −13.62 7.537; −12.12 7.489; −10.62 5.384; −9.12 −10.134; −7.62 −4.396; −6.12 2.654; −4.62 −13.264; −3.12 0.235; −1.62 −0.237; −0.12 −13.071; 1.38 2.918; 2.88 −5.026; 4.38 −9.917; 5.88 3.656; 7.38 −9.875; 8.88 −4.741; 10.38 3.585; 11.88 7.450; 13.38 7.536; 14.88 7.538
```

So Ag has 7.538 − (3.070) = 4.47 eV.

```
Cu, 10 layers, 22×22×1 mesh

 E-fermi :   1.7365     XC(G=0):  -9.4817     alpha+bet : -7.3724

−14.81 6.679; −13.31 6.674; −11.81 6.627; −10.31 4.255; −8.81 −5.879; −7.31 −8.695; −5.81 −1.137; −4.31 0.255; −2.81 −7.567; −1.31 −7.301; 0.19 0.661; 1.69 −1.623; 3.19 −9.003; 4.69 −5.147; 6.19 1.355; 7.69 −3.765; 9.19 −9.046; 10.69 5.743; 12.19 6.656; 13.69 6.675; 15.19 6.680
```

So Cu has 6.679 − (1.736) = 4.94 eV.

```
Pt, 9 layers, 20×20×1 mesh

 E-fermi :   4.3449     XC(G=0): -10.1580     alpha+bet : -9.2344

−14.69 10.172; −13.19 10.170; −11.69 10.127; −10.19 6.765; −8.69 −10.223; −7.19 −10.721; −5.69 3.965; −4.19 −12.144; −2.69 −10.215; −1.19 3.995; 0.31 −12.902; 1.81 −9.117; 3.31 3.831; 4.81 −13.684; 6.31 −8.427; 7.81 4.113; 9.31 −14.334; 10.81 9.616; 12.31 10.164; 13.81 10.171; 15.31 10.172
```

So Pt has 10.172 − (4.345) = 5.83 eV.

The barriers are those on (001), as the mean of its two sides, in the HSE06-shifted levels, whose ionisation energy is 2.42 eV and affinity 1.88 eV. Another face's differ as its edges do.

| Metal | Φ on (111) (eV) | Barrier for electrons (eV) | Barrier for holes (eV) |
| --- | --- | --- | --- |
| Al | 4.14 | 2.26 | −1.72 |
| Ag | 4.47 | 2.59 | −2.05 |
| Cu | 4.94 | 3.06 | −2.52 |
| Pt | 5.83 | 3.95 | −3.41 |

### Result

On (001), the lowest of the faces that give band edges in DFT, the ionisation energy is 2.42 ± 0.09 eV and the electron affinity 1.88 ± 0.09 eV in the HSE06-shifted levels, with a gap of 0.54 eV. These are the means of its two unlike sides. The error in eV is 0.047 for the inner cores' scatter, 0.020 for the field inside, 0.047 for the last step of the relaxation, 0.046 for the mesh and 0.023 for the hybrid's shift, which combine as √(0.047² + 0.020² + 0.047² + 0.046² + 0.023²) = 0.086, and leaves out the functional's own. In r²SCAN+rVV10 they are 2.39 and 1.99 eV, which shows how much the functional matters. In the HSE06-shifted levels they are 2.50 and 1.97 eV on (1 1 −1) and 2.49 and 1.95 eV on (111).

By the Schottky–Mott rule, which ignores the interface's own states, the barrier for electrons from Al is 2.26 eV, and that for holes from Pt is none. Water's redox levels weren't simulated, so nothing is claimed about splitting it.

### Limits

The faces are clean and in vacuum. Water, adsorbates or another termination add dipoles, which would move these levels. Spin–orbit coupling is left out, and would move an edge that lies on a heavy element.

## Adsorption of small molecules on Sr₅Ge₂Cl₂, polymorph S1

### Set-up

The slabs are cut from polymorph S1, in its state S3, as DFT relaxed it. Its indices are those of the surface energies.

The adsorption energy is E = E_both − E_slab − E_molecule, which is negative where the molecule binds. It bears on how the crystal takes to air, and on its use as a sensor or a catalyst.

The face is (001), on its best cut. It is the upper side of the (001) slab, whose other side differs and isn't searched. It is in a slab of 36 atoms whose surface cell is 7.56 by 9.08 Å at 90.0°, with one molecule in it. The sites are searched in PET-MAD, an open machine-learned potential trained on r²SCAN, with the D3 dispersion correction added. In each try the molecule is turned at random, lowered at a random place until it touches, and relaxed together with 12 of the slab's atoms. Those over 4 Å under the top are held. Water is also started split, as OH and H. A molecule counts as split if its own bonds have changed. After each try the molecule is taken away and the face relaxed again. If that lies over 0.05 eV under the clean face, the molecule has also set off a change of the face, and E_slab is the changed face's energy. A try doesn't count if it gains over 6 eV, if it only swaps an H with the slab, or if the molecule or a piece of it ends over 4.5 Å from the slab.

### The search

PET-MAD returned −140.1178 eV for the clean slab, and the following for the molecules alone.

| Molecule | Energy (eV) | Bonds (Å) |
| --- | --- | --- |
| H₂O | −15.3019 | O–H 0.96, O–H 0.96 |
| CO₂ | −24.7570 | C–O 1.16, C–O 1.16 |
| CO | −16.0395 | O–C 1.13 |
| NH₃ | −20.7768 | N–H 1.01, N–H 1.01, N–H 1.01 |

#### H₂O

The contacts are the shortest distance from each of the molecule's elements to the slab, and name the molecule's atom first. The height is its mean above the face's outermost atom.

| Started | Ended | Energy (eV) | E_slab (eV) | Adsorption energy (eV) | Its bonds (Å) | Closest contacts (Å) | Height (Å) | Face's largest move (Å) | Counts |
| --- | --- | --- | --- | --- | --- | --- | --- | --- | --- |
| split | split | −158.8824 | −140.1178 | −3.463 | O–H 0.96 | H–Sr 2.39, O–Sr 2.43 | 1.02 | 0.51 | yes |
| split | split | −158.8818 | −140.1178 | −3.462 | O–H 0.96 | H–Sr 2.39, O–Sr 2.43 | 1.01 | 0.49 | yes |
| split | split | −158.8812 | −140.1178 | −3.462 | O–H 0.96 | H–Sr 2.39, O–Sr 2.43 | 1.01 | 0.51 | yes |
| whole | split | −158.6521 | −140.1178 | −3.232 | O–H 0.96 | H–Ge 1.69, O–Sr 2.43 | 0.56 | 0.34 | yes |
| whole | split | −158.6427 | −140.1178 | −3.223 | O–H 0.96 | H–Ge 1.71, O–Sr 2.43 | 0.49 | 0.28 | yes |
| split | split | −158.6421 | −140.1178 | −3.222 | O–H 0.96 | H–Ge 1.71, O–Sr 2.43 | 0.50 | 0.27 | yes |
| whole | split | −158.6414 | −140.1178 | −3.222 | O–H 0.96 | H–Ge 1.71, O–Sr 2.43 | 0.49 | 0.29 | yes |
| whole | split | −158.5158 | −140.1178 | −3.096 | O–H 0.96 | H–Ge 1.63, O–Sr 2.41 | 0.25 | 0.27 | yes |
| whole | split | −158.4520 | −140.1178 | −3.032 | O–H 0.96 | H–Ge 1.62, O–Sr 2.41 | 0.66 | 0.29 | yes |
| whole | split | −158.4518 | −140.1178 | −3.032 | O–H 0.96 | H–Ge 1.62, O–Sr 2.41 | 0.66 | 0.29 | yes |
| split | split | −158.4505 | −140.1178 | −3.031 | O–H 0.96 | H–Ge 1.62, O–Sr 2.41 | 0.64 | 0.29 | yes |
| split | split | −158.4504 | −140.1178 | −3.031 | O–H 0.96 | H–Ge 1.63, O–Sr 2.41 | 0.66 | 0.27 | yes |
| split | split | −158.3794 | −140.1178 | −2.960 | O–H 0.96 | H–Ge 1.64, O–Sr 2.43 | 0.32 | 0.28 | yes |
| split | split | −158.3423 | −140.1178 | −2.923 | O–H 0.97 | O–Sr 2.39, H–Ge 2.41 | 0.10 | 0.97 | yes |
| whole | split | −158.2810 | −140.1178 | −2.861 | O–H 0.96 | H–Ge 1.61, O–Sr 2.43 | 0.78 | 0.31 | yes |
| split | split | −158.0795 | −140.1178 | −2.660 | O–H 0.98 | H–Ge 2.36, O–Sr 2.43 | −0.03 | 0.91 | yes |
| split | split | −158.0100 | −140.1178 | −2.590 | O–H 0.96 | H–Sr 2.39, O–Sr 2.39 | 0.60 | 0.70 | yes |
| split | split | −158.0094 | −140.1178 | −2.590 | O–H 0.96 | O–Sr 2.35, H–Sr 2.40 | 1.14 | 0.83 | yes |
| split | split | −158.0046 | −140.1178 | −2.585 | O–H 0.96 | O–Sr 2.36, H–Sr 2.39 | 0.69 | 1.50 | yes |
| split | split | −157.9614 | −140.1178 | −2.542 | O–H 0.96 | O–Sr 2.41, H–Sr 2.49 | 0.57 | 1.03 | yes |
| whole | split | −157.8439 | −140.1178 | −2.424 | O–H 0.96 | H–Ge 1.67, O–Sr 2.37 | 0.62 | 0.78 | yes, though still falling |
| split | split | −157.7864 | −140.1178 | −2.367 | O–H 0.96 | H–Sr 2.33, O–Sr 2.52 | 0.94 | 1.12 | yes |
| whole | whole | −156.6093 | −140.1178 | −1.190 | O–H 0.97, O–H 1.16 | H–Ge 2.08, O–Sr 2.50 | 0.99 | 0.21 | yes, though still falling |
| whole | whole | −156.5574 | −140.1178 | −1.138 | O–H 0.96, O–H 1.12 | H–Ge 2.13, O–Sr 2.53 | 0.93 | 0.15 | yes, though still falling |
| whole | whole | −156.4449 | −140.1178 | −1.025 | O–H 0.97, O–H 1.19 | H–Ge 1.98, O–Sr 2.52 | 0.75 | 0.24 | yes, though still falling |
| whole | whole | −156.2198 | −140.1178 | −0.800 | O–H 0.96, O–H 1.00 | O–Sr 2.50, H–Ge 2.61 | 2.18 | 0.11 | yes |
| whole | whole | −156.2152 | −140.1178 | −0.795 | O–H 0.96, O–H 1.00 | O–Sr 2.50, H–Ge 2.62 | 2.10 | 0.24 | yes |
| whole | whole | −156.2032 | −140.1178 | −0.783 | O–H 0.96, O–H 1.00 | O–Sr 2.49, H–Ge 2.64 | 2.12 | 0.21 | yes |

#### CO₂

| Started | Ended | Energy (eV) | E_slab (eV) | Adsorption energy (eV) | Its bonds (Å) | Closest contacts (Å) | Height (Å) | Face's largest move (Å) | Counts |
| --- | --- | --- | --- | --- | --- | --- | --- | --- | --- |
| whole | whole | −167.9451 | −140.1178 | −3.070 | C–O 1.30, C–O 1.30 | C–Ge 2.07, O–Sr 2.36 | 0.48 | 0.45 | yes |
| whole | whole | −167.9443 | −140.1178 | −3.070 | C–O 1.29, C–O 1.30 | C–Ge 2.07, O–Sr 2.36 | 0.48 | 0.48 | yes |
| whole | whole | −167.9430 | −140.1178 | −3.068 | C–O 1.30, C–O 1.30 | C–Ge 2.06, O–Sr 2.37 | 0.52 | 1.39 | yes |
| whole | whole | −167.8933 | −140.1178 | −3.018 | C–O 1.30, C–O 1.30 | C–Ge 2.06, O–Sr 2.38 | 0.28 | 0.55 | yes |
| whole | whole | −167.8930 | −140.1178 | −3.018 | C–O 1.30, C–O 1.30 | C–Ge 2.06, O–Sr 2.39 | 0.29 | 0.55 | yes |
| whole | whole | −167.8924 | −140.1178 | −3.018 | C–O 1.30, C–O 1.30 | C–Ge 2.06, O–Sr 2.39 | 0.28 | 0.59 | yes |
| whole | whole | −167.5721 | −140.1178 | −2.697 | C–O 1.30, C–O 1.31 | C–Ge 2.02, O–Sr 2.43 | 0.47 | 0.34 | yes |
| whole | whole | −166.9250 | −140.1178 | −2.050 | C–O 1.24, C–O 1.39 | O–Sr 2.36, C–Sr 2.61 | 1.17 | 0.49 | yes |
| whole | whole | −166.9223 | −140.1178 | −2.048 | C–O 1.28, C–O 1.34 | O–Sr 2.49, C–Sr 2.71 | 0.75 | 0.80 | yes |
| whole | whole | −166.9047 | −140.1178 | −2.030 | C–O 1.24, C–O 1.39 | O–Sr 2.37, C–Sr 2.61 | 1.09 | 0.45 | yes |
| whole | whole | −166.5519 | −140.1178 | −1.677 | C–O 1.25, C–O 1.30 | O–Sr 2.47, C–Sr 2.55 | 1.28 | 0.45 | yes, though still falling |
| whole | whole | −165.1755 | −140.1178 | −0.301 | C–O 1.16, C–O 1.17 | O–Sr 2.84, C–Sr 3.50 | 2.43 | 0.06 | yes |
| whole | whole | −165.1506 | −140.1178 | −0.276 | C–O 1.16, C–O 1.17 | O–Sr 2.75, C–Sr 3.61 | 3.20 | 0.08 | yes |
| whole | whole | −165.0983 | −140.1178 | −0.224 | C–O 1.16, C–O 1.17 | O–Sr 2.71, C–Sr 3.74 | 3.56 | 0.08 | yes |

#### CO

| Started | Ended | Energy (eV) | E_slab (eV) | Adsorption energy (eV) | Its bonds (Å) | Closest contacts (Å) | Height (Å) | Face's largest move (Å) | Counts |
| --- | --- | --- | --- | --- | --- | --- | --- | --- | --- |
| whole | whole | −157.8416 | −140.1178 | −1.684 | O–C 1.31 | C–Ge 2.03, O–Sr 2.38 | 0.26 | 0.21 | yes |
| whole | whole | −157.7320 | −140.1178 | −1.575 | O–C 1.30 | C–Ge 2.04, O–Sr 2.36 | 0.40 | 0.37 | yes, though still falling |
| whole | whole | −157.7119 | −140.1178 | −1.555 | O–C 1.31 | C–Ge 2.04, O–Sr 2.36 | 0.34 | 0.39 | yes |
| whole | whole | −157.7115 | −140.1178 | −1.554 | O–C 1.32 | C–Ge 2.04, O–Sr 2.36 | 0.34 | 0.38 | yes |
| whole | whole | −157.3301 | −140.1178 | −1.173 | O–C 1.31 | C–Ge 2.01, O–Sr 2.40 | 0.21 | 0.37 | yes |
| whole | whole | −157.0056 | −140.1178 | −0.848 | O–C 1.19 | C–Sr 2.62, O–Sr 2.82 | 1.11 | 0.12 | yes |
| whole | whole | −156.9857 | −140.1178 | −0.828 | O–C 1.19 | C–Sr 2.64, O–Sr 2.83 | 1.18 | 0.12 | yes |
| whole | whole | −156.9057 | −140.1178 | −0.748 | O–C 1.17 | C–Sr 2.63, O–Sr 2.91 | 1.30 | 0.19 | yes |
| whole | whole | −156.9026 | −140.1178 | −0.745 | O–C 1.18 | C–Sr 2.66, O–Sr 2.82 | 1.27 | 0.12 | yes |
| whole | whole | −156.9018 | −140.1178 | −0.745 | O–C 1.17 | C–Sr 2.67, O–Sr 2.83 | 1.29 | 0.13 | yes |
| whole | whole | −156.9012 | −140.1178 | −0.744 | O–C 1.18 | C–Sr 2.65, O–Sr 2.81 | 1.22 | 0.12 | yes |
| whole | whole | −156.8993 | −140.1178 | −0.742 | O–C 1.18 | C–Sr 2.63, O–Sr 2.80 | 1.15 | 0.14 | yes |
| whole | whole | −156.7483 | −140.1178 | −0.591 | O–C 1.19 | O–Sr 2.53, C–Sr 2.59 | 1.68 | 0.14 | yes |
| whole | whole | −156.7419 | −140.1178 | −0.585 | O–C 1.18 | O–Sr 2.57, C–Sr 2.61 | 1.82 | 0.12 | yes |

#### NH₃

| Started | Ended | Energy (eV) | E_slab (eV) | Adsorption energy (eV) | Its bonds (Å) | Closest contacts (Å) | Height (Å) | Face's largest move (Å) | Counts |
| --- | --- | --- | --- | --- | --- | --- | --- | --- | --- |
| whole | whole | −161.7216 | −140.1178 | −0.827 | N–H 1.01, N–H 1.01, N–H 1.03 | N–Sr 2.72, H–Sr 3.08 | 2.16 | 0.12 | yes |
| whole | whole | −161.7209 | −140.1178 | −0.826 | N–H 1.01, N–H 1.02, N–H 1.03 | N–Sr 2.72, H–Sr 3.08 | 2.08 | 0.09 | yes |
| whole | whole | −161.7145 | −140.1178 | −0.820 | N–H 1.01, N–H 1.01, N–H 1.03 | N–Sr 2.72, H–Sr 3.07 | 2.18 | 0.14 | yes |
| whole | whole | −161.7135 | −140.1178 | −0.819 | N–H 1.01, N–H 1.01, N–H 1.03 | N–Sr 2.71, H–Sr 3.06 | 2.11 | 0.11 | yes |
| whole | whole | −161.6625 | −140.1178 | −0.768 | N–H 1.01, N–H 1.01, N–H 1.02 | N–Sr 2.69, H–Sr 2.96 | 2.72 | 0.17 | yes |
| whole | whole | −161.6602 | −140.1178 | −0.766 | N–H 1.01, N–H 1.01, N–H 1.02 | N–Sr 2.69, H–Sr 2.96 | 2.70 | 0.18 | yes |
| whole | whole | −161.6466 | −140.1178 | −0.752 | N–H 1.01, N–H 1.01, N–H 1.02 | N–Sr 2.79, H–Sr 3.30 | 2.10 | 0.12 | yes |
| whole | whole | −161.6455 | −140.1178 | −0.751 | N–H 1.01, N–H 1.02, N–H 1.03 | N–Sr 2.90, H–Sr 3.05 | 1.77 | 0.15 | yes |
| whole | whole | −161.6430 | −140.1178 | −0.748 | N–H 1.01, N–H 1.01, N–H 1.02 | N–Sr 2.69, H–Sr 2.95 | 2.69 | 0.22 | yes |
| whole | whole | −161.6403 | −140.1178 | −0.746 | N–H 1.01, N–H 1.02, N–H 1.03 | N–Sr 2.92, H–Sr 3.02 | 1.73 | 0.20 | yes |
| whole | whole | −161.6389 | −140.1178 | −0.744 | N–H 1.01, N–H 1.02, N–H 1.02 | N–Sr 2.75, H–Sr 3.13 | 2.30 | 0.09 | yes |
| whole | whole | −161.6384 | −140.1178 | −0.744 | N–H 1.01, N–H 1.01, N–H 1.02 | N–Sr 2.69, H–Sr 2.97 | 2.71 | 0.20 | yes |
| whole | whole | −161.5546 | −140.1178 | −0.660 | N–H 1.01, N–H 1.01, N–H 1.02 | N–Sr 2.76, H–Sr 3.16 | 2.15 | 0.14 | yes |
| whole | whole | −161.5478 | −140.1178 | −0.653 | N–H 1.01, N–H 1.01, N–H 1.02 | N–Sr 2.76, H–Sr 3.01 | 2.03 | 0.10 | yes |

For the most strongly bound try, H₂O, split, E = −158.8824 − (−140.1178) − (−15.3019) = −3.463 eV.

### The check in DFT

These lowest tries are run as they are in r²SCAN+rVV10, with a dipole correction, a 600 eV cutoff and a 3×2×1 mesh. Forces remain, since DFT relaxes nothing here and the held atoms never moved. For the clean slab VASP printed:

```
       N       E                     dE             d eps       ncg     rms          rms(c)
DAV:   1    -0.589999959962E+03   -0.59000E+03   -0.10546E+01  1832   0.125E+01    0.534E+01
DAV:   2    -0.589946227154E+03    0.53733E-01   -0.70198E-01  2944   0.430E+00    0.315E+01
DAV:   3    -0.589948833855E+03   -0.26067E-02   -0.34690E-01  2264   0.215E+00    0.389E+00
DAV:   4    -0.589943485975E+03    0.53479E-02   -0.75073E-02  2496   0.137E+00    0.253E+00
DAV:   5    -0.589944241418E+03   -0.75544E-03   -0.80836E-03  2784   0.250E-01    0.684E-01
DAV:   6    -0.589944784303E+03   -0.54289E-03   -0.97882E-04  2256   0.120E-01    0.348E-01
DAV:   7    -0.589945401317E+03   -0.61701E-03   -0.48483E-04  1728   0.616E-02    0.758E-02
DAV:   8    -0.589945698920E+03   -0.29760E-03   -0.13932E-04  1600   0.378E-02    0.456E-02
DAV:   9    -0.589946246669E+03   -0.54775E-03   -0.13088E-04  1360   0.278E-02    0.252E-02
DAV:  10    -0.589946638578E+03   -0.39191E-03   -0.99265E-05  1528   0.276E-02    0.130E-02
DAV:  11    -0.589947040008E+03   -0.40143E-03   -0.11931E-04  1376   0.230E-02    0.984E-03
DAV:  12    -0.589947368700E+03   -0.32869E-03   -0.13693E-04  1456   0.255E-02    0.100E-02
DAV:  13    -0.589947484882E+03   -0.11618E-03   -0.50516E-05  1440   0.200E-02    0.475E-03
DAV:  14    -0.589947577691E+03   -0.92809E-04   -0.43178E-05  1384   0.177E-02    0.672E-03
DAV:  15    -0.589947606540E+03   -0.28849E-04   -0.88995E-06  1304   0.144E-02
   1 F= -.58994761E+03 E0= -.58994761E+03  d E =-.126849E-09

  FREE ENERGIE OF THE ION-ELECTRON SYSTEM (eV)
  ---------------------------------------------------
  free  energy   TOTEN  =      -589.94760654 eV

  energy  without entropy=     -589.94760654  energy(sigma->0) =     -589.94760654

 dipolmoment           0.000000      0.000000      0.088528 electrons x Angstroem
```

With H₂O, split:

```
       N       E                     dE             d eps       ncg     rms          rms(c)
DAV:   1    -0.610350993886E+03   -0.61035E+03   -0.23425E+01  2008   0.164E+01    0.490E+01
DAV:   2    -0.624427212607E+03   -0.14076E+02   -0.14656E+01  2600   0.127E+01    0.311E+01
DAV:   3    -0.994628593351E+03   -0.37020E+03   -0.22636E+03  2552   0.320E+01    0.614E+01
DAV:   4    -0.594720597104E+03    0.39991E+03   -0.85590E+02  2792   0.678E+01    0.224E+01
DAV:   5    -0.612537147686E+03   -0.17817E+02   -0.23532E+02  2472   0.235E+01    0.211E+01
DAV:   6    -0.616278348047E+03   -0.37412E+01   -0.25758E+01  2680   0.937E+00    0.169E+01
DAV:   7    -0.615196387944E+03    0.10820E+01   -0.90422E+00  2536   0.413E+00    0.142E+01
DAV:   8    -0.613770767504E+03    0.14256E+01   -0.27547E+00  2688   0.251E+00    0.124E+01
DAV:   9    -0.613076835160E+03    0.69393E+00   -0.55109E-01  2552   0.191E+00    0.109E+01
DAV:  10    -0.611612625781E+03    0.14642E+01   -0.71399E-01  2448   0.220E+00    0.807E+00
DAV:  11    -0.610222650210E+03    0.13900E+01   -0.43792E+00  2400   0.322E+00    0.556E+00
DAV:  12    -0.609951000012E+03    0.27165E+00   -0.10353E+00  2392   0.170E+00    0.519E+00
DAV:  13    -0.609846442306E+03    0.10456E+00   -0.44722E-01  2800   0.785E-01    0.481E+00
DAV:  14    -0.609594013221E+03    0.25243E+00   -0.84426E-02  2240   0.626E-01    0.419E+00
DAV:  15    -0.609267686559E+03    0.32633E+00   -0.55329E-01  2440   0.132E+00    0.380E+00
DAV:  16    -0.608963138112E+03    0.30455E+00   -0.25572E-01  2192   0.871E-01    0.335E+00
DAV:  17    -0.608756929825E+03    0.20621E+00   -0.12972E-01  2440   0.757E-01    0.321E+00
DAV:  18    -0.608650496682E+03    0.10643E+00   -0.60984E-02  2456   0.673E-01    0.283E+00
DAV:  19    -0.608587613248E+03    0.62883E-01   -0.14505E-01  2456   0.766E-01    0.237E+00
DAV:  20    -0.608455447364E+03    0.13217E+00   -0.17958E-01  2328   0.758E-01    0.145E+00
DAV:  21    -0.608400884270E+03    0.54563E-01   -0.96194E-02  2648   0.579E-01    0.116E+00
DAV:  22    -0.608363516945E+03    0.37367E-01   -0.18534E-02  2480   0.336E-01    0.109E+00
DAV:  23    -0.608325795496E+03    0.37721E-01   -0.20390E-02  2328   0.395E-01    0.924E-01
DAV:  24    -0.608321677242E+03    0.41183E-02   -0.20391E-01  2480   0.872E-01    0.112E+00
DAV:  25    -0.608305005051E+03    0.16672E-01   -0.42744E-02  2392   0.432E-01    0.939E-01
DAV:  26    -0.608288551165E+03    0.16454E-01   -0.12840E-02  2384   0.241E-01    0.756E-01
DAV:  27    -0.608278095079E+03    0.10456E-01   -0.89115E-03  2128   0.191E-01    0.532E-01
DAV:  28    -0.608270345990E+03    0.77491E-02   -0.12773E-02  2256   0.191E-01    0.274E-01
DAV:  29    -0.608270234636E+03    0.11135E-03   -0.50186E-03  2360   0.160E-01    0.208E-01
DAV:  30    -0.608271174118E+03   -0.93948E-03   -0.35130E-03  2120   0.102E-01    0.112E-01
DAV:  31    -0.608273185802E+03   -0.20117E-02   -0.22103E-03  2312   0.108E-01    0.683E-02
DAV:  32    -0.608275369992E+03   -0.21842E-02   -0.20305E-03  1952   0.800E-02    0.867E-02
DAV:  33    -0.608276132177E+03   -0.76218E-03   -0.56359E-04  1952   0.609E-02    0.100E-01
DAV:  34    -0.608276283733E+03   -0.15156E-03   -0.16086E-04  1568   0.440E-02    0.991E-02
DAV:  35    -0.608276305305E+03   -0.21572E-04   -0.50296E-04  1656   0.516E-02    0.777E-02
DAV:  36    -0.608276338435E+03   -0.33130E-04   -0.25364E-04  1728   0.419E-02
   1 F= -.60827634E+03 E0= -.60827043E+03  d E =-.118122E-01

  FREE ENERGIE OF THE ION-ELECTRON SYSTEM (eV)
  ---------------------------------------------------
  free  energy   TOTEN  =      -608.27633844 eV

  energy  without entropy=     -608.26452628  energy(sigma->0) =     -608.27043236

 dipolmoment           0.000000      0.000000      0.065969 electrons x Angstroem

 POSITION                                       TOTAL-FORCE (eV/Angst)
 -----------------------------------------------------------------------------------
      1.80703      1.43835     24.38557         0.021213      0.052347      0.091422
      5.53926      3.22122     23.36595         0.008370     -0.083121      0.030016
      1.76696      1.17478     23.46298         0.034799     -0.027819     -0.099884
      5.38536      2.87509      8.00000        -0.036108      0.034809     -0.047715
      2.14714      1.66554      8.00104         0.033596     -0.027941     -0.047738
      5.36246      6.19384      9.28433        -0.048011     -0.032936      0.000546
      2.14312      7.43190      9.28277         0.058083      0.034183      0.003756
      5.32808      1.55700     15.92110         0.041188     -0.011647      0.070476
      2.17710      2.98716     15.92250         0.033259     -0.023622      0.085936
      5.31380      7.52862     17.41225         0.124182      0.131366     -0.082727
      2.16282      6.09846     17.41364        -0.095083     -0.161292     -0.075003
      1.73523      4.03181     11.58996        -0.003068      0.008581      0.037133
      5.76967      0.51441     11.59580         0.016818     -0.027474      0.019148
      1.73662      8.58174     13.69266        -0.040982      0.025337      0.002965
      5.76577      5.04063     13.69603         0.049119      0.012884     -0.059641
      1.58669      0.39567     19.67760        -0.151804      0.018590      0.273479
      5.31312      4.03614     19.73272        -0.025126     -0.073511      0.291819
      2.03772      5.00061     21.71914         0.045409      0.044889     -0.019843
      5.87731      8.50386     21.67089         0.038551     -0.009322     -0.065990
      2.84945      4.35890      8.80927        -0.004055      0.017279     -0.106924
      4.67576      0.18637      8.80763        -0.011515     -0.029943     -0.101305
      6.11186      3.54829     10.72604         0.039104      0.026457      0.009239
      1.40640      0.99094     10.72373        -0.032602     -0.005586      0.012427
      7.53141      6.81437     11.37666         0.004540     -0.002842      0.009126
      3.75011      6.80863     11.92340         0.009507     -0.007132     -0.018837
      3.75539      2.27881     13.30717        -0.005250      0.003218      0.044184
      7.53639      2.26927     13.82957        -0.006563      0.000736      0.137191
      6.01542      8.05414     14.50241        -0.005981      0.004884      0.114788
      1.47117      5.57302     14.50499         0.016597     -0.019720      0.133776
      2.57052      9.08184     16.66723        -0.094807     -0.079248     -0.152232
      4.92038      4.54038     16.66752         0.030269      0.157977     -0.277875
      6.08672      1.08391     18.91863         0.051147     -0.043238     -0.037671
      2.15287      3.38640     19.02539        -0.087974      0.107667     -0.014612
      7.43790      6.46701     19.64853        -0.004516     -0.002813     -0.072485
      3.66011      7.07886     19.88143         0.002598     -0.084792     -0.059189
      3.78679      1.86628     22.12203        -0.047055      0.083428      0.039442
      0.01131      2.47115     22.16725        -0.040351      0.020709      0.062315
      5.07001      5.46617     22.70944         0.039131     -0.049898     -0.086803
      1.22957      8.00641     22.71659         0.043371      0.018552     -0.042712
 -----------------------------------------------------------------------------------
    total drift:                               -0.032285      0.000594      0.015789
```

For H₂O alone:

```
  FREE ENERGIE OF THE ION-ELECTRON SYSTEM (eV)
  ---------------------------------------------------
  free  energy   TOTEN  =       -15.06444121 eV

  energy  without entropy=      -15.06444121  energy(sigma->0) =      -15.06444121
```

So E = −608.2704 − (−589.9476) − (−15.0644) = −3.258 eV, against PET-MAD's −3.463. The largest force on the molecule's atoms is 0.11 eV/Å.

With CO₂:

```
       N       E                     dE             d eps       ncg     rms          rms(c)
DAV:   1    -0.618343003660E+03   -0.61834E+03   -0.11081E+01  2024   0.133E+01    0.515E+01
DAV:   2    -0.618262052037E+03    0.80952E-01   -0.79547E-01  2712   0.453E+00    0.298E+01
DAV:   3    -0.618263502589E+03   -0.14506E-02   -0.42454E-01  2528   0.239E+00    0.275E+00
DAV:   4    -0.618256692230E+03    0.68104E-02   -0.80814E-02  2744   0.150E+00    0.219E+00
DAV:   5    -0.618257568248E+03   -0.87602E-03   -0.11228E-02  2848   0.339E-01    0.654E-01
DAV:   6    -0.618258274882E+03   -0.70663E-03   -0.17054E-03  2680   0.181E-01    0.218E-01
DAV:   7    -0.618258821622E+03   -0.54674E-03   -0.41614E-04  1880   0.685E-02    0.488E-02
DAV:   8    -0.618259348851E+03   -0.52723E-03   -0.21389E-04  1736   0.466E-02    0.308E-02
DAV:   9    -0.618259741902E+03   -0.39305E-03   -0.88087E-05  1544   0.328E-02    0.215E-02
DAV:  10    -0.618260342783E+03   -0.60088E-03   -0.19082E-04  1496   0.311E-02    0.902E-03
DAV:  11    -0.618260618926E+03   -0.27614E-03   -0.86447E-05  1592   0.269E-02    0.640E-03
DAV:  12    -0.618260940093E+03   -0.32117E-03   -0.10455E-04  1552   0.240E-02    0.526E-03
DAV:  13    -0.618261116322E+03   -0.17623E-03   -0.69491E-05  1544   0.216E-02    0.315E-03
DAV:  14    -0.618261225803E+03   -0.10948E-03   -0.38208E-05  1472   0.168E-02    0.231E-03
DAV:  15    -0.618261267318E+03   -0.41515E-04   -0.18912E-05  1408   0.155E-02    0.144E-03
DAV:  16    -0.618261291284E+03   -0.23965E-04   -0.68295E-06  1320   0.123E-02
   1 F= -.61826129E+03 E0= -.61826129E+03  d E =-.230937E-26

  FREE ENERGIE OF THE ION-ELECTRON SYSTEM (eV)
  ---------------------------------------------------
  free  energy   TOTEN  =      -618.26129128 eV

  energy  without entropy=     -618.26129128  energy(sigma->0) =     -618.26129128

 dipolmoment           0.000000      0.000000      0.145908 electrons x Angstroem

 POSITION                                       TOTAL-FORCE (eV/Angst)
 -----------------------------------------------------------------------------------
      0.35958      5.04132     23.25661        -0.034038      0.080128     -0.202530
      7.02835      4.09959     23.35908         0.102474      0.074631      0.249283
      0.07588      6.13600     23.88885        -0.005884     -0.231996      0.141882
      5.38536      2.87509      8.00000        -0.035975      0.036520     -0.049520
      2.14714      1.66554      8.00104         0.031942     -0.026955     -0.050179
      5.36246      6.19384      9.28433        -0.048146     -0.033040      0.002562
      2.14312      7.43190      9.28277         0.055933      0.031772      0.003873
      5.32808      1.55700     15.92110        -0.000132      0.016588     -0.064205
      2.17710      2.98716     15.92250         0.024629     -0.015782      0.026012
      5.31380      7.52862     17.41225         0.052860     -0.009715     -0.018950
      2.16282      6.09846     17.41364        -0.130569     -0.052418      0.040027
      1.73523      4.03181     11.58996        -0.000393      0.011089      0.042549
      5.76967      0.51441     11.59580         0.005709     -0.021418      0.017721
      1.73662      8.58174     13.69266        -0.028347      0.016871     -0.011790
      5.76577      5.04063     13.69603         0.046338      0.001097     -0.030814
      1.64572      0.44642     19.61225        -0.091409      0.011562      0.142726
      5.36463      4.04640     19.70356        -0.036831     -0.129986      0.104883
      1.96809      4.89508     21.95870         0.125192      0.015677     -0.017716
      5.72109      8.61402     21.69946         0.106171     -0.001273     -0.048539
      2.84945      4.35890      8.80927        -0.002745      0.015929     -0.108897
      4.67576      0.18637      8.80763        -0.014759     -0.027886     -0.101126
      6.11186      3.54829     10.72604         0.035284      0.021718      0.006503
      1.40640      0.99094     10.72373        -0.032901     -0.009129      0.013315
      7.53141      6.81437     11.37666         0.005936      0.002809      0.005889
      3.75011      6.80863     11.92340        -0.001142      0.002615     -0.006326
      3.75539      2.27881     13.30717        -0.008695     -0.005000      0.011435
      7.53639      2.26927     13.82957        -0.003606     -0.006073      0.101902
      6.01542      8.05414     14.50241        -0.001018     -0.009275      0.070669
      1.47117      5.57302     14.50499         0.009200     -0.000961      0.085363
      2.57052      9.08184     16.66723        -0.077131     -0.073121     -0.109335
      4.92038      4.54038     16.66752         0.062672      0.146818     -0.178647
      6.06936      1.03904     18.76917        -0.013363      0.065134      0.048697
      1.99090      3.46075     18.90513        -0.046088      0.018437      0.078779
      7.34766      6.59515     19.63624        -0.020241      0.011065     -0.029806
      3.62330      7.03097     19.97523        -0.014456     -0.088349      0.104981
      3.69795      1.89709     21.60546         0.035893      0.090023     -0.077530
      7.37921      2.41267     21.72598        -0.061845      0.062214     -0.058961
      5.20824      5.78682     23.02573        -0.097135     -0.036446     -0.056664
      1.10009      7.94727     22.76649         0.106616      0.046127     -0.077514
 -----------------------------------------------------------------------------------
    total drift:                                0.002463     -0.007904     -0.022684
```

For CO₂ alone:

```
  FREE ENERGIE OF THE ION-ELECTRON SYSTEM (eV)
  ---------------------------------------------------
  free  energy   TOTEN  =       -25.19075556 eV

  energy  without entropy=      -25.19075556  energy(sigma->0) =      -25.19075556
```

So E = −618.2613 − (−589.9476) − (−25.1908) = −3.123 eV, against PET-MAD's −3.070. The largest force on the molecule's atoms is 0.28 eV/Å.

With CO:

```
       N       E                     dE             d eps       ncg     rms          rms(c)
DAV:   1    -0.608284265409E+03   -0.60828E+03   -0.12179E+01  1984   0.141E+01    0.510E+01
DAV:   2    -0.609136601121E+03   -0.85234E+00   -0.18745E+01  2608   0.939E+00    0.290E+01
DAV:   3    -0.765110989162E+03   -0.15597E+03   -0.27999E+02  2752   0.267E+01    0.516E+01
DAV:   4    -0.604795581460E+03    0.16032E+03   -0.53775E+02  2712   0.301E+01    0.212E+01
DAV:   5    -0.610440274656E+03   -0.56447E+01   -0.11509E+02  2600   0.168E+01    0.124E+01
DAV:   6    -0.611962172111E+03   -0.15219E+01   -0.12493E+01  2704   0.617E+00    0.106E+01
DAV:   7    -0.610135727208E+03    0.18264E+01   -0.23849E+01  2704   0.356E+00    0.109E+01
DAV:   8    -0.609862150727E+03    0.27358E+00   -0.11564E+00  2424   0.244E+00    0.782E+00
DAV:   9    -0.609358484152E+03    0.50367E+00   -0.54853E-01  2504   0.156E+00    0.430E+00
DAV:  10    -0.608679931902E+03    0.67855E+00   -0.61852E-01  2496   0.157E+00    0.315E+00
DAV:  11    -0.608333458120E+03    0.34647E+00   -0.36451E-01  2576   0.128E+00    0.225E+00
DAV:  12    -0.608248792352E+03    0.84666E-01   -0.97456E-02  2640   0.696E-01    0.218E+00
DAV:  13    -0.608221384938E+03    0.27407E-01   -0.15660E-02  2704   0.359E-01    0.201E+00
DAV:  14    -0.608206512972E+03    0.14872E-01   -0.35778E-03  2504   0.180E-01    0.186E+00
DAV:  15    -0.608078560894E+03    0.12795E+00   -0.64009E-02  2160   0.782E-01    0.141E+00
DAV:  16    -0.608050331390E+03    0.28230E-01   -0.45524E-02  2768   0.434E-01    0.124E+00
DAV:  17    -0.608050086853E+03    0.24454E-03   -0.32539E-03  2256   0.141E-01    0.122E+00
DAV:  18    -0.608045645050E+03    0.44418E-02   -0.54186E-04  1896   0.581E-02    0.122E+00
DAV:  19    -0.608046692817E+03   -0.10478E-02   -0.15700E-04  1768   0.491E-02    0.122E+00
DAV:  20    -0.608038545005E+03    0.81478E-02   -0.23438E-03  2248   0.152E-01    0.116E+00
DAV:  21    -0.608018926379E+03    0.19619E-01   -0.12850E-02  2472   0.240E-01    0.163E+00
DAV:  22    -0.608013851385E+03    0.50750E-02   -0.30703E-03  2288   0.121E-01    0.195E+00
DAV:  23    -0.608013994127E+03   -0.14274E-03   -0.32082E-04  1984   0.496E-02    0.203E+00
DAV:  24    -0.608012023673E+03    0.19705E-02   -0.16340E-04  1608   0.421E-02    0.231E+00
DAV:  25    -0.608007312109E+03    0.47116E-02   -0.53610E-04  2360   0.578E-02    0.264E+00
DAV:  26    -0.608005769246E+03    0.15429E-02   -0.10694E-04  1640   0.273E-02    0.270E+00
DAV:  27    -0.608007826685E+03   -0.20574E-02   -0.57117E-05  1344   0.298E-02    0.265E+00
DAV:  28    -0.607990330395E+03    0.17496E-01   -0.46517E-03  2152   0.158E-01    0.329E+00
DAV:  29    -0.607987862014E+03    0.24684E-02   -0.12667E-03  2344   0.814E-02    0.335E+00
DAV:  30    -0.607987811051E+03    0.50963E-04   -0.70128E-05  1504   0.315E-02    0.327E+00
DAV:  31    -0.607988410423E+03   -0.59937E-03   -0.17018E-05  1240   0.210E-02    0.326E+00
DAV:  32    -0.607987189520E+03    0.12209E-02   -0.29242E-04  1800   0.691E-02    0.314E+00
DAV:  33    -0.607981678042E+03    0.55115E-02   -0.75959E-04  1888   0.104E-01    0.293E+00
DAV:  34    -0.607980499467E+03    0.11786E-02   -0.52829E-04  1968   0.473E-02    0.286E+00
DAV:  35    -0.607983038188E+03   -0.25387E-02   -0.32421E-04  1656   0.478E-02    0.269E+00
DAV:  36    -0.607977368708E+03    0.56695E-02   -0.48730E-04  1696   0.889E-02    0.266E+00
DAV:  37    -0.607958726655E+03    0.18642E-01   -0.79816E-03  2120   0.283E-01    0.256E+00
DAV:  38    -0.607957542680E+03    0.11840E-02   -0.52762E-03  2520   0.164E-01    0.217E+00
DAV:  39    -0.607958992514E+03   -0.14498E-02   -0.62917E-04  1880   0.681E-02    0.202E+00
DAV:  40    -0.607946841325E+03    0.12151E-01   -0.45320E-03  2128   0.287E-01    0.143E+00
DAV:  41    -0.607941781168E+03    0.50602E-02   -0.73643E-03  2544   0.236E-01    0.961E-01
DAV:  42    -0.607940741745E+03    0.10394E-02   -0.22439E-03  2184   0.105E-01    0.770E-01
DAV:  43    -0.607938351127E+03    0.23906E-02   -0.57116E-04  1976   0.915E-02    0.684E-01
DAV:  44    -0.607932471022E+03    0.58801E-02   -0.31917E-03  2072   0.229E-01    0.448E-01
DAV:  45    -0.607926991815E+03    0.54792E-02   -0.10746E-02  2472   0.343E-01    0.316E-01
DAV:  46    -0.607926537084E+03    0.45473E-03   -0.65893E-03  2272   0.198E-01    0.272E-01
DAV:  47    -0.607925300265E+03    0.12368E-02   -0.56764E-03  2112   0.323E-01    0.128E-01
DAV:  48    -0.607926088316E+03   -0.78805E-03   -0.38473E-03  2096   0.125E-01    0.152E-01
DAV:  49    -0.607926367903E+03   -0.27959E-03   -0.34861E-04  1936   0.543E-02    0.212E-01
DAV:  50    -0.607926484985E+03   -0.11708E-03   -0.22406E-05  1352   0.289E-02    0.203E-01
DAV:  51    -0.607927233239E+03   -0.74825E-03   -0.24706E-04  1456   0.616E-02    0.155E-01
DAV:  52    -0.607927252482E+03   -0.19243E-04   -0.94763E-05  1512   0.447E-02
   1 F= -.60792725E+03 E0= -.60792725E+03  d E =-.153159E-24

  FREE ENERGIE OF THE ION-ELECTRON SYSTEM (eV)
  ---------------------------------------------------
  free  energy   TOTEN  =      -607.92725248 eV

  energy  without entropy=     -607.92725248  energy(sigma->0) =     -607.92725248

 dipolmoment           0.000000      0.000000      0.043748 electrons x Angstroem

 POSITION                                       TOTAL-FORCE (eV/Angst)
 -----------------------------------------------------------------------------------
      0.18197      5.31774     22.85323        -0.013172     -0.124761     -0.137216
      6.95583      4.38300     23.32981         0.119880     -0.033281      0.262008
      5.38536      2.87509      8.00000        -0.032699      0.035922     -0.052338
      2.14714      1.66554      8.00104         0.029115     -0.028167     -0.052490
      5.36246      6.19384      9.28433        -0.048265     -0.032049     -0.004952
      2.14312      7.43190      9.28277         0.056876      0.030176     -0.003588
      5.32808      1.55700     15.92110         0.004611      0.006106     -0.001507
      2.17710      2.98716     15.92250         0.033342     -0.024102      0.011085
      5.31380      7.52862     17.41225         0.034043     -0.012171      0.023917
      2.16282      6.09846     17.41364        -0.180874     -0.081041     -0.040483
      1.73523      4.03181     11.58996         0.000327      0.013323      0.041481
      5.76967      0.51441     11.59580         0.008462     -0.024163      0.013706
      1.73662      8.58174     13.69266        -0.022923      0.015796     -0.000028
      5.76577      5.04063     13.69603         0.043541     -0.001594     -0.023330
      1.54266      0.43743     19.61070        -0.086657     -0.005403      0.164837
      5.25231      4.01405     19.73273         0.029864     -0.047916      0.113232
      1.89016      4.90421     21.84256         0.017270     -0.021094      0.097420
      5.61608      8.60239     21.73937         0.154479      0.006619     -0.014963
      2.84945      4.35890      8.80927        -0.002298      0.016735     -0.102943
      4.67576      0.18637      8.80763        -0.013432     -0.030157     -0.095833
      6.11186      3.54829     10.72604         0.034581      0.019509      0.003999
      1.40640      0.99094     10.72373        -0.031111     -0.010990      0.010267
      7.53141      6.81437     11.37666         0.006173      0.004313      0.002334
      3.75011      6.80863     11.92340        -0.000082      0.003007     -0.009522
      3.75539      2.27881     13.30717        -0.001830     -0.009161      0.009068
      7.53639      2.26927     13.82957        -0.012122     -0.010604      0.108986
      6.01542      8.05414     14.50241         0.006003      0.002367      0.082221
      1.47117      5.57302     14.50499         0.007454      0.003823      0.085255
      2.57052      9.08184     16.66723        -0.143024     -0.055457     -0.135089
      4.92038      4.54038     16.66752         0.062249      0.121736     -0.152544
      6.05095      1.04013     18.82495         0.009742      0.075902      0.035430
      1.98552      3.44520     18.88813        -0.074322      0.009024      0.137840
      7.25872      6.52744     19.69317        -0.031232      0.065271     -0.045949
      3.52656      7.05515     19.91482         0.063209      0.029733      0.096432
      3.58840      1.80225     21.61240        -0.020803      0.089001     -0.083643
      7.31064      2.53916     21.86974        -0.032445     -0.118136     -0.185243
      5.02497      5.70668     22.83122        -0.028400      0.093299     -0.051236
      0.91138      7.78431     22.78227         0.054470      0.028586     -0.106617
 -----------------------------------------------------------------------------------
    total drift:                               -0.006813      0.011257     -0.071366
```

For CO alone:

```
  FREE ENERGIE OF THE ION-ELECTRON SYSTEM (eV)
  ---------------------------------------------------
  free  energy   TOTEN  =       -16.20059487 eV

  energy  without entropy=      -16.20059487  energy(sigma->0) =      -16.20059487
```

So E = −607.9273 − (−589.9476) − (−16.2006) = −1.779 eV, against PET-MAD's −1.684. The largest force on the molecule's atoms is 0.29 eV/Å.

With H₂O:

```
       N       E                     dE             d eps       ncg     rms          rms(c)
DAV:   1    -0.606315465892E+03   -0.60632E+03   -0.10863E+01  1920   0.129E+01    0.532E+01
DAV:   2    -0.606273213822E+03    0.42252E-01   -0.73584E-01  2736   0.453E+00    0.304E+01
DAV:   3    -0.606274581607E+03   -0.13678E-02   -0.36813E-01  2496   0.218E+00    0.260E+00
DAV:   4    -0.606268470938E+03    0.61107E-02   -0.76069E-02  2568   0.145E+00    0.267E+00
DAV:   5    -0.606269072529E+03   -0.60159E-03   -0.66884E-03  3024   0.259E-01    0.591E-01
DAV:   6    -0.606269599692E+03   -0.52716E-03   -0.86321E-04  2096   0.128E-01    0.453E-01
DAV:   7    -0.606269845758E+03   -0.24607E-03   -0.18198E-04  1712   0.506E-02    0.716E-02
DAV:   8    -0.606270266414E+03   -0.42066E-03   -0.14021E-04  1448   0.350E-02    0.482E-02
DAV:   9    -0.606270572000E+03   -0.30559E-03   -0.88050E-05  1552   0.308E-02    0.111E-02
DAV:  10    -0.606270873122E+03   -0.30112E-03   -0.73130E-05  1448   0.227E-02    0.591E-03
DAV:  11    -0.606271161729E+03   -0.28861E-03   -0.11326E-04  1560   0.244E-02    0.840E-03
DAV:  12    -0.606271322879E+03   -0.16115E-03   -0.62482E-05  1488   0.191E-02    0.449E-03
DAV:  13    -0.606271431637E+03   -0.10876E-03   -0.52554E-05  1456   0.175E-02    0.512E-03
DAV:  14    -0.606271465862E+03   -0.34226E-04   -0.13470E-05  1408   0.140E-02
   1 F= -.60627147E+03 E0= -.60627147E+03  d E =-.218535E-13

  FREE ENERGIE OF THE ION-ELECTRON SYSTEM (eV)
  ---------------------------------------------------
  free  energy   TOTEN  =      -606.27146586 eV

  energy  without entropy=     -606.27146586  energy(sigma->0) =     -606.27146586

 dipolmoment           0.000000      0.000000     -0.025049 electrons x Angstroem

 POSITION                                       TOTAL-FORCE (eV/Angst)
 -----------------------------------------------------------------------------------
      0.17456      4.85385     23.11934         0.070872      0.036273     -0.027127
      7.23209      4.32411     24.60999        -0.099431     -0.005453     -0.183242
      6.84607      4.42186     23.72583         0.147426     -0.042945      0.248084
      5.38536      2.87509      8.00000        -0.035649      0.036428     -0.048095
      2.14714      1.66554      8.00104         0.032075     -0.027342     -0.048865
      5.36246      6.19384      9.28433        -0.047415     -0.034093      0.004406
      2.14312      7.43190      9.28277         0.055716      0.032366      0.005779
      5.32808      1.55700     15.92110         0.023906     -0.003166      0.040990
      2.17710      2.98716     15.92250         0.023055     -0.002497      0.052712
      5.31380      7.52862     17.41225         0.064322      0.038391      0.020316
      2.16282      6.09846     17.41364        -0.132998     -0.007254     -0.042841
      1.73523      4.03181     11.58996        -0.001353      0.012356      0.039154
      5.76967      0.51441     11.59580         0.006842     -0.023326      0.014546
      1.73662      8.58174     13.69266        -0.026012      0.017162      0.000828
      5.76577      5.04063     13.69603         0.043824      0.004222     -0.024900
      1.61300      0.46960     19.63181        -0.104063      0.032024      0.137599
      5.43522      4.03715     19.69934        -0.190239     -0.104828      0.156608
      1.83249      5.06583     21.87845         0.125403     -0.037424     -0.129563
      5.64966      8.62536     21.85042         0.097787      0.065503     -0.116518
      2.84945      4.35890      8.80927        -0.003222      0.014734     -0.108973
      4.67576      0.18637      8.80763        -0.013811     -0.027312     -0.100770
      6.11186      3.54829     10.72604         0.035750      0.020888      0.007675
      1.40640      0.99094     10.72373        -0.033144     -0.007991      0.013604
      7.53141      6.81437     11.37666         0.005686      0.002904      0.008169
      3.75011      6.80863     11.92340         0.000316      0.001828     -0.005845
      3.75539      2.27881     13.30717        -0.005615     -0.005227      0.025919
      7.53639      2.26927     13.82957        -0.006975     -0.005872      0.118910
      6.01542      8.05414     14.50241        -0.000563      0.004765      0.077929
      1.47117      5.57302     14.50499         0.008065     -0.011621      0.085140
      2.57052      9.08184     16.66723        -0.092949      0.006877     -0.090592
      4.92038      4.54038     16.66752         0.063184      0.080316     -0.133391
      6.08812      1.04053     18.84572         0.009562      0.043246      0.033043
      1.91221      3.50175     18.92419        -0.024564      0.001095      0.028295
      7.32009      6.56318     19.68969         0.060875      0.023522     -0.000055
      3.58398      7.04509     19.91231         0.016564     -0.029290      0.062225
      3.65424      1.95150     21.57440         0.031206      0.090220     -0.055492
      7.33925      2.61672     21.89124        -0.051816     -0.048064     -0.070063
      4.92215      5.74518     22.82808        -0.092268     -0.064333     -0.033329
      1.11079      8.02138     22.62030         0.039651     -0.077082      0.037729
 -----------------------------------------------------------------------------------
    total drift:                               -0.004498      0.003067     -0.048009
```

So E = −606.2715 − (−589.9476) − (−15.0644) = −1.259 eV, against PET-MAD's −1.190. The largest force on the molecule's atoms is 0.29 eV/Å.

### Result

| Molecule | PET-MAD (eV) | DFT at that geometry, where checked (eV) | Closest contacts (Å) |
| --- | --- | --- | --- |
| H₂O, split | −3.46 | −3.26 | H–Sr 2.39, O–Sr 2.43 |
| CO₂ | −3.07 | −3.12 | C–Ge 2.07, O–Sr 2.36 |
| CO | −1.68 | −1.78 | C–Ge 2.03, O–Sr 2.38 |
| H₂O | −1.19 or lower | −1.26 | H–Ge 2.08, O–Sr 2.50 |
| NH₃ | −0.83 |  | N–Sr 2.72, H–Sr 3.08 |

DFT differs from PET-MAD by +0.20, −0.05, −0.09 and −0.07 eV. The largest in size, 0.20 eV, is taken as PET-MAD's error bar for the molecules that were checked.

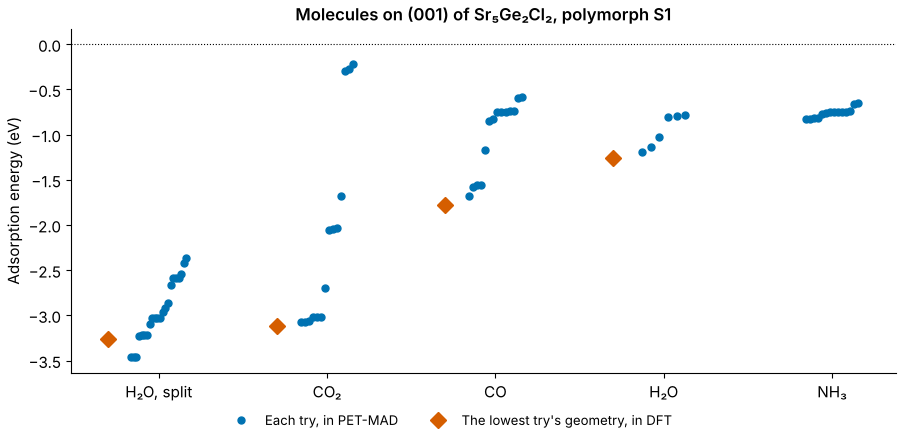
The adsorption energy at the end of each try that counts. Below zero the molecule is bound.

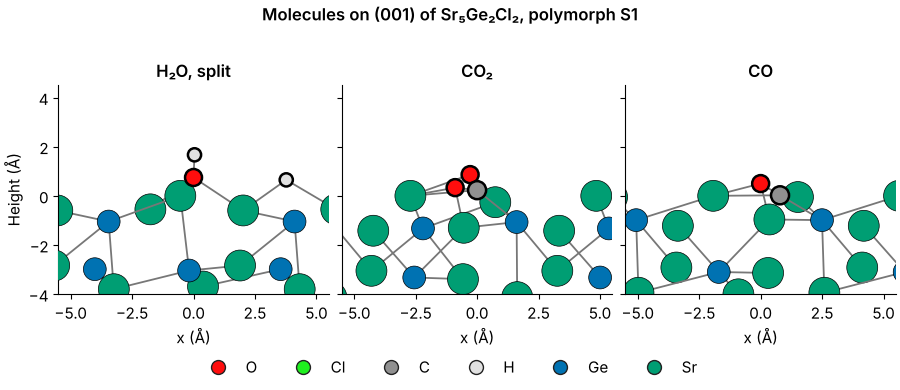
The geometries of the most strongly bound molecules in PET-MAD, seen along y, with a slice of the slab 7.2 Å deep. The molecule's atoms have heavy outlines and are drawn in front, and heights are from the face's outermost atom, which can lie outside the slice.

### Limits

These are static energies at 0 K for one molecule in each cell, with no zero-point energy or entropy. No barrier to splitting was calculated, and a search from random starts can miss the lowest site. Molecules with a spin, such as O₂, were left out, as PET-MAD has none. The lowest try of H₂O hadn't finished relaxing, so its energy is an upper bound in PET-MAD.

